# Simulated properties of Rb3SrCaCdCl9, polymorph F4 (part 1 of 7)

The nominal charges in Rb3SrCaCdCl9 are Rb +1, Sr +2, Ca +2, Cd +2 and Cl -1. A structure search gave the polymorphs and their orderings their names. “The learned potential” is the interatomic potential of that search. PET-MAD and PET-OMat are open learned potentials, and are named wherever they're used. These logs supplement a report on the compound, whose other calculations supply the inputs that aren't derived here.

F4-294, an ordering of polymorph F4, as relaxed in r²SCAN+rVV10 with no U, in fractional coordinates:
P1; a 10.451, b 12.120, c 16.546, α 82.1, β 71.6, γ 64.5
Rb 0.828 0.007 0.337
Rb 0.009 0.998 0.999
Rb 0.626 0.000 0.668
Rb 0.913 0.506 0.669
Rb 0.250 0.508 0.998
Rb 0.081 0.502 0.333
Rb 0.341 0.003 0.337
Rb 0.502 0.995 0.999
Rb 0.164 0.999 0.668
Rb 0.419 0.509 0.664
Rb 0.733 0.507 0.004
Rb 0.575 0.502 0.330
Sr 0.124 0.754 0.496
Sr 0.784 0.759 0.172
Sr 0.703 0.254 0.837
Sr 0.044 0.246 0.165
Ca 0.208 0.253 0.831
Ca 0.957 0.749 0.834
Ca 0.375 0.248 0.499
Ca 0.870 0.259 0.502
Cd 0.292 0.747 0.162
Cd 0.534 0.258 0.170
Cd 0.622 0.752 0.505
Cd 0.453 0.756 0.834
Cl 0.835 0.996 0.841
Cl 0.006 0.011 0.493
Cl 0.170 0.989 0.163
Cl 0.430 0.752 0.999
Cl 0.715 0.757 0.797
Cl 0.073 0.750 0.120
Cl 0.143 0.749 0.322
Cl 0.838 0.756 0.547
Cl 0.102 0.752 0.670
Cl 0.415 0.504 0.167
Cl 0.084 0.502 0.828
Cl 0.253 0.495 0.500
Cl 0.143 0.256 0.456
Cl 0.937 0.256 0.885
Cl 0.520 0.253 0.331
Cl 0.545 0.258 0.011
Cl 0.229 0.244 0.665
Cl 0.277 0.253 0.215
Cl 0.328 0.999 0.836
Cl 0.495 0.998 0.500
Cl 0.657 0.016 0.169
Cl 0.813 0.745 0.998
Cl 0.193 0.752 0.870
Cl 0.503 0.754 0.208
Cl 0.767 0.755 0.346
Cl 0.411 0.748 0.459
Cl 0.478 0.761 0.669
Cl 0.912 0.503 0.170
Cl 0.575 0.516 0.832
Cl 0.743 0.509 0.508
Cl 0.603 0.248 0.542
Cl 0.476 0.253 0.782
Cl 0.881 0.260 0.338
Cl 0.204 0.252 0.993
Cl 0.865 0.254 0.665
Cl 0.797 0.254 0.124
Rb has 8 Cl at 3.27–3.94 Å; Sr has 6 Cl at 2.80–2.86 Å; Ca has 6 Cl at 2.66–2.78 Å; Cd has 6 Cl at 2.58–2.70 Å.
By those neighbours, the Rb polyhedra share corners, edges and faces with one another and form a three-dimensional network; the Sr polyhedra share corners with one another and form isolated groups; the Ca polyhedra share corners with one another and form chains; the Cd polyhedra share corners with one another and form isolated groups. All the bonds between cations and anions together form a three-dimensional network.

A calculation below may use another cell or other axes, or relax the structure again.

## Charges and bonding of Rb3SrCaCdCl9 in polymorph F4

Values are weighted means over 3 orderings of this polymorph, ordering F4-294 (P1) (46%), ordering F4-1518 (P1) (21%) and ordering F4-916 (P1) (17%), which together stand for 84% of its weight at 300 K. Each one's share includes the orderings that it stands for, which have no DFT of their own.

Bader's analysis divides space at the surfaces across which the electron density has no gradient, so that each nucleus has a basin. The basins were found in the density of all electrons, rebuilt from the projector-augmented waves, with the weights of Yu and Trinkle in critic2. The smooth valence density was then added up in them, since a grid can't resolve the cusps at the nuclei.

### Ordering F4-294 (P1)

The cell has 60 atoms, and these vectors in Å, which fix the axes x, y and z and all fractional coordinates: a₁ = (10.4508, -0.0005, 0.0013); a₂ = (5.2183, 10.9393, -0.0009); a₃ = (5.2220, 0.0249, 15.7004). The density is that of r²SCAN+rVV10 in VASP at 600 eV, on a 2×2×1 mesh of k-points, and is tabulated on a grid of 150×180×240 points.

```
       N       E                     dE             d eps       ncg     rms          rms(c)
DAV:   1    -0.741781491078E+03   -0.74178E+03   -0.13765E+01  2616   0.102E+01    0.170E+01
DAV:   2    -0.741848841993E+03   -0.67351E-01   -0.27228E+00  3952   0.443E+00    0.255E+01
DAV:   3    -0.741839588365E+03    0.92536E-02   -0.24880E-01  4648   0.140E+00    0.193E+01
DAV:   4    -0.741795434610E+03    0.44154E-01   -0.75450E-02  4336   0.731E-01    0.103E+01
DAV:   5    -0.741757694740E+03    0.37740E-01   -0.26409E-01  3216   0.138E+00    0.533E+00
DAV:   6    -0.741768745097E+03   -0.11050E-01   -0.15439E-01  3568   0.806E-01    0.440E+00
DAV:   7    -0.741765259827E+03    0.34853E-02   -0.12970E-02  4392   0.327E-01    0.446E+00
DAV:   8    -0.741763858882E+03    0.14009E-02   -0.58706E-03  3984   0.174E-01    0.321E+00
DAV:   9    -0.741763396262E+03    0.46262E-03   -0.11937E-03  3720   0.119E-01    0.228E+00
DAV:  10    -0.741763082108E+03    0.31415E-03   -0.54841E-04  3960   0.636E-02    0.143E+00
DAV:  11    -0.741762980273E+03    0.10183E-03   -0.39170E-04  3688   0.451E-02    0.110E+00
DAV:  12    -0.741762891125E+03    0.89148E-04   -0.51399E-05  2192   0.318E-02    0.761E-01
DAV:  13    -0.741762763045E+03    0.12808E-03   -0.12619E-04  2808   0.479E-02    0.282E-01
DAV:  14    -0.741762735585E+03    0.27460E-04   -0.15824E-04  2832   0.311E-02    0.109E-01
DAV:  15    -0.741762738914E+03   -0.33287E-05   -0.63844E-05  2328   0.218E-02
   1 F= -.74176274E+03 E0= -.74176274E+03  d E =-.196050E-18
```

This is critic2's table, with the atoms in order of atomic number. Volumes are in bohr³, each of 0.14818 Å³. The last column has the valence electrons in each basin, and the columns cp, ncp and mult, which label the sites, aren't used. Nor are Pop and Lap, the sums of the whole density and its Laplacian, which the cusps spoil.

```
* Integrated atomic properties
# Integrable properties 1 to 4
# Id   cp   ncp   Name  Z   mult     Volume            Pop             Lap          electrons
  1    1    1      Cl   17  --   2.57141997E+02  1.78729574E+01 -2.61833040E-01  7.83023696E+00
  2    2    2      Cl   17  --   2.57033539E+02  1.84394891E+01 -1.73963362E+00  7.83030258E+00
  3    3    3      Cl   17  --   2.44918820E+02  1.76229772E+01 -8.15259871E-01  7.77802829E+00
  4    4    4      Cl   17  --   2.12562962E+02  1.72645639E+01 -1.74469050E+00  7.70792460E+00
  5    5    5      Cl   17  --   2.26430715E+02  1.74321115E+01  5.06431958E+00  7.75937105E+00
  6    6    6      Cl   17  --   2.23439631E+02  1.91874325E+01 -1.06249341E+00  7.75415708E+00
  7    7    7      Cl   17  --   2.27169608E+02  1.73857659E+01 -1.58869377E+00  7.76189695E+00
  8    8    8      Cl   17  --   2.26437158E+02  1.80731026E+01  1.16004809E+00  7.75392632E+00
  9    9    9      Cl   17  --   2.37200115E+02  1.74335814E+01  4.65189786E-01  7.81957394E+00
  10   10   10     Cl   17  --   2.28046802E+02  1.82132538E+01  5.15711099E-01  7.72973123E+00
  11   11   11     Cl   17  --   2.51580918E+02  1.75209630E+01  1.11386003E+00  7.82994042E+00
  12   12   12     Cl   17  --   2.50737396E+02  1.99683031E+01  1.61836136E+00  7.83026569E+00
  13   13   13     Cl   17  --   2.29619529E+02  1.73998718E+01  1.60775544E+00  7.81926986E+00
  14   14   14     Cl   17  --   2.35650465E+02  1.77418646E+01  2.04794671E+00  7.82066984E+00
  15   15   15     Cl   17  --   2.21312916E+02  1.73018135E+01  4.28563691E+00  7.76105191E+00
  16   16   16     Cl   17  --   2.25996408E+02  1.73262983E+01 -3.12218991E+00  7.75894982E+00
  17   17   17     Cl   17  --   2.30655599E+02  1.80003244E+01  2.71459444E+00  7.81998842E+00
  18   18   18     Cl   17  --   2.25053326E+02  1.72715317E+01  2.10488006E+00  7.75434937E+00
  19   19   19     Cl   17  --   2.32498630E+02  1.82438140E+01  1.09135612E+00  7.77482356E+00
  20   20   20     Cl   17  --   2.32015949E+02  1.81765249E+01 -1.15018588E-01  7.78428912E+00
  21   21   21     Cl   17  --   2.44104373E+02  1.73763357E+01 -2.33795085E-01  7.78093483E+00
  22   22   22     Cl   17  --   2.34847825E+02  1.76481394E+01 -1.16792324E+01  7.81997869E+00
  23   23   23     Cl   17  --   2.22711252E+02  1.77484365E+01  4.10925743E+00  7.75783022E+00
  24   24   24     Cl   17  --   2.28289990E+02  1.79610457E+01 -8.72398686E-01  7.75702216E+00
  25   25   25     Cl   17  --   2.27205089E+02  2.06992452E+01  1.25992561E+00  7.76080430E+00
  26   26   26     Cl   17  --   2.27175656E+02  1.74783202E+01  1.09375253E+00  7.75467405E+00
  27   27   27     Cl   17  --   2.11622667E+02  1.73663378E+01  2.42437244E-02  7.70880405E+00
  28   28   28     Cl   17  --   2.51959038E+02  1.75641792E+01  2.35719900E+00  7.82976911E+00
  29   29   29     Cl   17  --   2.40396996E+02  1.79394566E+01  3.81362905E+00  7.77282990E+00
  30   30   30     Cl   17  --   2.41351884E+02  1.75687959E+01  1.77542047E+00  7.77836990E+00
  31   31   31     Cl   17  --   2.37085207E+02  1.75725850E+01  3.44733235E+00  7.82226033E+00
  32   32   32     Cl   17  --   2.36971280E+02  1.73341662E+01  3.25396294E-01  7.82044377E+00
  33   33   33     Cl   17  --   2.34112906E+02  1.85978956E+01 -3.15162519E+00  7.82064544E+00
  34   34   34     Cl   17  --   2.36998159E+02  1.74357854E+01 -9.17799530E-01  7.82107532E+00
  35   35   35     Cl   17  --   2.37706553E+02  1.73551641E+01  1.46541070E-01  7.81989543E+00
  36   36   36     Cl   17  --   2.26871290E+02  1.74878790E+01  4.54816792E+00  7.75596573E+00
  37   37   37     Ca   20  --   8.68101297E+01  1.77218435E+01 -1.99767622E+00  8.41667397E+00
  38   38   38     Ca   20  --   8.71863693E+01  1.81725264E+01 -7.12991347E-01  8.41473019E+00
  39   39   39     Ca   20  --   8.75140276E+01  1.86180506E+01 -4.35896716E+00  8.41476550E+00
  40   40   40     Ca   20  --   8.71456600E+01  1.76866447E+01 -2.58252438E+00  8.41496793E+00
  41   41   41     Rb   37  --   2.04464436E+02  3.50257371E+01  8.62590899E+00  8.11641556E+00
  42   42   42     Rb   37  --   2.01706578E+02  3.54165649E+01  3.34231776E-01  8.11719538E+00
  43   43   43     Rb   37  --   2.02824621E+02  3.75589910E+01  3.99701846E-01  8.11914058E+00
  44   44   44     Rb   37  --   2.03141197E+02  3.49014593E+01 -2.42681278E+00  8.11608588E+00
  45   45   45     Rb   37  --   2.03079478E+02  3.45315862E+01  8.04594901E-01  8.11779832E+00
  46   46   46     Rb   37  --   2.02628044E+02  3.59506588E+01  5.91154430E-01  8.11810079E+00
  47   47   47     Rb   37  --   2.02891286E+02  3.60971743E+01 -2.96484588E-01  8.11742352E+00
  48   48   48     Rb   37  --   2.04254877E+02  3.50892709E+01  2.57878506E+00  8.11555480E+00
  49   49   49     Rb   37  --   2.02085706E+02  3.47046661E+01 -4.11980641E-01  8.11797683E+00
  50   50   50     Rb   37  --   2.02952633E+02  3.46972687E+01  2.56431986E-02  8.11566878E+00
  51   51   51     Rb   37  --   2.02882415E+02  4.45534073E+01  1.00797811E+01  8.11768660E+00
  52   52   52     Rb   37  --   2.03224016E+02  3.46665712E+01 -2.88954597E+00  8.11729294E+00
  53   53   53     Sr   38  --   1.21801113E+02  3.49940632E+01 -4.35434400E+00  8.39759570E+00
  54   54   54     Sr   38  --   1.21290966E+02  3.48977001E+01 -4.54461040E+00  8.40096350E+00
  55   55   55     Sr   38  --   1.22007486E+02  3.55705820E+01 -3.37664823E+00  8.39653026E+00
  56   56   56     Sr   38  --   1.21698983E+02  3.48979117E+01 -3.67108845E+00  8.39859253E+00
  57   57   57     Cd   48  --   1.06085091E+02  4.53390703E+01  3.08104264E+00  1.07715264E+01
  58   58   58     Cd   48  --   1.06082477E+02  4.50992890E+01 -4.82704647E+00  1.07688467E+01
  59   59   59     Cd   48  --   1.06475438E+02  4.50569933E+01  2.34245960E-01  1.07700846E+01
  60   60   60     Cd   48  --   1.07479426E+02  5.01691990E+01 -9.69023065E+00  1.07683332E+01
------------------------------------------------------------------------------------------------
  Sum                            1.21126251E+04  1.47442754E+03 -4.68762806E-11  4.88000001E+02
```

critic2 took 25.6 s, reading the grids included, with 16 threads (Intel(R) Xeon(R) Processor).

The basins hold 488.000 of the cell's 488 valence electrons, and fill 1794.91 of its 1794.91 Å³. An atom's charge is the valence count that the calculation gives it, less the electrons N in its basin. Its radius is that of a sphere of the basin's volume.

| Site | Atoms | Fractional position | Valence | N | Charge (e) | Volume (Å³) | Radius (Å) |
| --- | --- | --- | --- | --- | --- | --- | --- |
| Rb1 | 1 | 0.828 0.007 0.337 | 9 | 8.116 | +0.884 | 30.30 | 1.93 |
| Rb2 | 1 | 0.009 0.998 0.999 | 9 | 8.117 | +0.883 | 29.89 | 1.93 |
| Rb3 | 1 | 0.626 0.000 0.668 | 9 | 8.119 | +0.881 | 30.06 | 1.93 |
| Rb4 | 1 | 0.913 0.506 0.669 | 9 | 8.116 | +0.884 | 30.10 | 1.93 |
| Rb5 | 1 | 0.250 0.508 0.998 | 9 | 8.118 | +0.882 | 30.09 | 1.93 |
| Rb6 | 1 | 0.081 0.502 0.333 | 9 | 8.118 | +0.882 | 30.03 | 1.93 |
| Rb7 | 1 | 0.341 0.003 0.337 | 9 | 8.117 | +0.883 | 30.07 | 1.93 |
| Rb8 | 1 | 0.502 0.995 0.999 | 9 | 8.116 | +0.884 | 30.27 | 1.93 |
| Rb9 | 1 | 0.164 0.999 0.668 | 9 | 8.118 | +0.882 | 29.95 | 1.93 |
| Rb10 | 1 | 0.419 0.509 0.664 | 9 | 8.116 | +0.884 | 30.07 | 1.93 |
| Rb11 | 1 | 0.733 0.507 0.004 | 9 | 8.118 | +0.882 | 30.06 | 1.93 |
| Rb12 | 1 | 0.575 0.502 0.330 | 9 | 8.117 | +0.883 | 30.11 | 1.93 |
| Sr1 | 1 | 0.124 0.754 0.496 | 10 | 8.398 | +1.602 | 18.05 | 1.63 |
| Sr2 | 1 | 0.784 0.759 0.172 | 10 | 8.401 | +1.599 | 17.97 | 1.62 |
| Sr3 | 1 | 0.703 0.254 0.837 | 10 | 8.396 | +1.604 | 18.08 | 1.63 |
| Sr4 | 1 | 0.044 0.246 0.165 | 10 | 8.399 | +1.601 | 18.03 | 1.63 |
| Ca1 | 1 | 0.208 0.253 0.831 | 10 | 8.417 | +1.583 | 12.86 | 1.45 |
| Ca2 | 1 | 0.957 0.749 0.834 | 10 | 8.415 | +1.585 | 12.92 | 1.46 |
| Ca3 | 1 | 0.375 0.248 0.499 | 10 | 8.415 | +1.585 | 12.97 | 1.46 |
| Ca4 | 1 | 0.870 0.259 0.502 | 10 | 8.415 | +1.585 | 12.91 | 1.46 |
| Cd1 | 1 | 0.292 0.747 0.162 | 12 | 10.771 | +1.229 | 15.72 | 1.55 |
| Cd2 | 1 | 0.534 0.258 0.170 | 12 | 10.769 | +1.231 | 15.72 | 1.55 |
| Cd3 | 1 | 0.622 0.752 0.505 | 12 | 10.770 | +1.230 | 15.78 | 1.56 |
| Cd4 | 1 | 0.453 0.756 0.834 | 12 | 10.768 | +1.232 | 15.93 | 1.56 |
| Cl1 | 1 | 0.835 0.996 0.841 | 7 | 7.830 | -0.830 | 38.10 | 2.09 |
| Cl2 | 1 | 0.006 0.011 0.493 | 7 | 7.830 | -0.830 | 38.09 | 2.09 |
| Cl3 | 1 | 0.170 0.989 0.163 | 7 | 7.778 | -0.778 | 36.29 | 2.05 |
| Cl4 | 1 | 0.430 0.752 0.999 | 7 | 7.708 | -0.708 | 31.50 | 1.96 |
| Cl5 | 1 | 0.715 0.757 0.797 | 7 | 7.759 | -0.759 | 33.55 | 2.00 |
| Cl6 | 1 | 0.073 0.750 0.120 | 7 | 7.754 | -0.754 | 33.11 | 1.99 |
| Cl7 | 1 | 0.143 0.749 0.322 | 7 | 7.762 | -0.762 | 33.66 | 2.00 |
| Cl8 | 1 | 0.838 0.756 0.547 | 7 | 7.754 | -0.754 | 33.55 | 2.00 |
| Cl9 | 1 | 0.102 0.752 0.670 | 7 | 7.820 | -0.820 | 35.15 | 2.03 |
| Cl10 | 1 | 0.415 0.504 0.167 | 7 | 7.730 | -0.730 | 33.79 | 2.01 |
| Cl11 | 1 | 0.084 0.502 0.828 | 7 | 7.830 | -0.830 | 37.28 | 2.07 |
| Cl12 | 1 | 0.253 0.495 0.500 | 7 | 7.830 | -0.830 | 37.16 | 2.07 |
| Cl13 | 1 | 0.143 0.256 0.456 | 7 | 7.819 | -0.819 | 34.03 | 2.01 |
| Cl14 | 1 | 0.937 0.256 0.885 | 7 | 7.821 | -0.821 | 34.92 | 2.03 |
| Cl15 | 1 | 0.520 0.253 0.331 | 7 | 7.761 | -0.761 | 32.80 | 1.99 |
| Cl16 | 1 | 0.545 0.258 0.011 | 7 | 7.759 | -0.759 | 33.49 | 2.00 |
| Cl17 | 1 | 0.229 0.244 0.665 | 7 | 7.820 | -0.820 | 34.18 | 2.01 |
| Cl18 | 1 | 0.277 0.253 0.215 | 7 | 7.754 | -0.754 | 33.35 | 2.00 |
| Cl19 | 1 | 0.328 0.999 0.836 | 7 | 7.775 | -0.775 | 34.45 | 2.02 |
| Cl20 | 1 | 0.495 0.998 0.500 | 7 | 7.784 | -0.784 | 34.38 | 2.02 |
| Cl21 | 1 | 0.657 0.016 0.169 | 7 | 7.781 | -0.781 | 36.17 | 2.05 |
| Cl22 | 1 | 0.813 0.745 0.998 | 7 | 7.820 | -0.820 | 34.80 | 2.03 |
| Cl23 | 1 | 0.193 0.752 0.870 | 7 | 7.758 | -0.758 | 33.00 | 1.99 |
| Cl24 | 1 | 0.503 0.754 0.208 | 7 | 7.757 | -0.757 | 33.83 | 2.01 |
| Cl25 | 1 | 0.767 0.755 0.346 | 7 | 7.761 | -0.761 | 33.67 | 2.00 |
| Cl26 | 1 | 0.411 0.748 0.459 | 7 | 7.755 | -0.755 | 33.66 | 2.00 |
| Cl27 | 1 | 0.478 0.761 0.669 | 7 | 7.709 | -0.709 | 31.36 | 1.96 |
| Cl28 | 1 | 0.912 0.503 0.170 | 7 | 7.830 | -0.830 | 37.34 | 2.07 |
| Cl29 | 1 | 0.575 0.516 0.832 | 7 | 7.773 | -0.773 | 35.62 | 2.04 |
| Cl30 | 1 | 0.743 0.509 0.508 | 7 | 7.778 | -0.778 | 35.76 | 2.04 |
| Cl31 | 1 | 0.603 0.248 0.542 | 7 | 7.822 | -0.822 | 35.13 | 2.03 |
| Cl32 | 1 | 0.476 0.253 0.782 | 7 | 7.820 | -0.820 | 35.12 | 2.03 |
| Cl33 | 1 | 0.881 0.260 0.338 | 7 | 7.821 | -0.821 | 34.69 | 2.02 |
| Cl34 | 1 | 0.204 0.252 0.993 | 7 | 7.821 | -0.821 | 35.12 | 2.03 |
| Cl35 | 1 | 0.865 0.254 0.665 | 7 | 7.820 | -0.820 | 35.22 | 2.03 |
| Cl36 | 1 | 0.797 0.254 0.124 | 7 | 7.756 | -0.756 | 33.62 | 2.00 |

For an error bar the charges were found again in r²SCAN with lighter settings: 500 eV, a 1×1×1 mesh, a grid of 128×144×200 points and no rVV10.

```
* Integrated atomic properties
# Integrable properties 1 to 4
# Id   cp   ncp   Name  Z   mult     Volume            Pop             Lap          electrons
  1    1    1      Cl   17  --   2.56796816E+02  1.74816361E+01 -1.97091135E+00  7.83183663E+00
  2    2    2      Cl   17  --   2.56646896E+02  1.70912090E+01 -8.13336678E-01  7.83175552E+00
  3    3    3      Cl   17  --   2.44497588E+02  1.71515666E+01  1.53599834E-01  7.77703618E+00
  4    4    4      Cl   17  --   2.12575813E+02  1.77451241E+01 -5.89730998E+00  7.70611215E+00
  5    5    5      Cl   17  --   2.26599301E+02  1.74243490E+01  3.80262076E+00  7.76103839E+00
  6    6    6      Cl   17  --   2.23582056E+02  1.82182466E+01  2.19387097E+00  7.75603060E+00
  7    7    7      Cl   17  --   2.27138939E+02  1.72851846E+01  7.18638453E-01  7.76069235E+00
  8    8    8      Cl   17  --   2.26613130E+02  1.74422820E+01  3.09019592E-01  7.75586539E+00
  9    9    9      Cl   17  --   2.37194652E+02  1.81975388E+01  2.29671573E+00  7.82012020E+00
  10   10   10     Cl   17  --   2.27583101E+02  1.71772075E+01  1.04117463E-02  7.72718062E+00
  11   11   11     Cl   17  --   2.51215960E+02  1.73903017E+01 -2.18073479E-02  7.83159763E+00
  12   12   12     Cl   17  --   2.50378518E+02  1.74241225E+01  8.35646497E-01  7.83156776E+00
  13   13   13     Cl   17  --   2.29811357E+02  1.76056167E+01  1.54654026E+00  7.82397704E+00
  14   14   14     Cl   17  --   2.35834927E+02  2.12864455E+01  6.03404952E+00  7.82535475E+00
  15   15   15     Cl   17  --   2.21307834E+02  1.72623591E+01 -5.31867814E+00  7.76082755E+00
  16   16   16     Cl   17  --   2.25966469E+02  1.93696182E+01  2.30978132E+00  7.75831854E+00
  17   17   17     Cl   17  --   2.30679609E+02  1.78987037E+01 -1.24636423E+00  7.82178012E+00
  18   18   18     Cl   17  --   2.25227940E+02  1.73524537E+01 -1.05559824E+00  7.75746857E+00
  19   19   19     Cl   17  --   2.32061149E+02  1.84570537E+01  3.17721073E+00  7.77378515E+00
  20   20   20     Cl   17  --   2.31588793E+02  1.81293580E+01  6.17602704E-01  7.78354094E+00
  21   21   21     Cl   17  --   2.43700199E+02  1.76839227E+01  1.32508731E+00  7.78040893E+00
  22   22   22     Cl   17  --   2.34884679E+02  1.72741121E+01  3.22718657E+00  7.82099005E+00
  23   23   23     Cl   17  --   2.22863600E+02  1.81401507E+01  2.09902976E+01  7.75979626E+00
  24   24   24     Cl   17  --   2.28448198E+02  1.72946793E+01  2.92344703E+00  7.75901291E+00
  25   25   25     Cl   17  --   2.27188519E+02  1.89198880E+01  3.91893930E+00  7.75987125E+00
  26   26   26     Cl   17  --   2.27312931E+02  1.72674673E+01  4.90495595E+00  7.75687512E+00
  27   27   27     Cl   17  --   2.11589331E+02  1.73538000E+01  3.65791731E+00  7.70671987E+00
  28   28   28     Cl   17  --   2.51639901E+02  1.77892648E+01 -1.15438871E+00  7.83136446E+00
  29   29   29     Cl   17  --   2.39975580E+02  1.72443535E+01  2.94746112E+00  7.77134729E+00
  30   30   30     Cl   17  --   2.40906057E+02  1.72686757E+01  7.12847112E-01  7.77712131E+00
  31   31   31     Cl   17  --   2.37286727E+02  1.73049677E+01 -1.45119413E+00  7.82682748E+00
  32   32   32     Cl   17  --   2.37147882E+02  1.73261286E+01 -2.15594105E+00  7.82521987E+00
  33   33   33     Cl   17  --   2.34140616E+02  1.71605496E+01  7.73316929E-01  7.82253283E+00
  34   34   34     Cl   17  --   2.36979879E+02  1.76571371E+01 -4.57689590E+00  7.82272465E+00
  35   35   35     Cl   17  --   2.37743778E+02  1.73933529E+01 -5.10067994E-01  7.82147743E+00
  36   36   36     Cl   17  --   2.27042183E+02  1.74159777E+01  1.60084846E-01  7.75918051E+00
  37   37   37     Ca   20  --   8.69758299E+01  1.79751562E+01  1.54888903E+00  8.41468774E+00
  38   38   38     Ca   20  --   8.74441169E+01  1.80605792E+01  6.48453593E-01  8.41741526E+00
  39   39   39     Ca   20  --   8.76838448E+01  1.86762478E+01 -1.50325594E+00  8.41313181E+00
  40   40   40     Ca   20  --   8.73183380E+01  1.74743995E+01 -2.02691746E-01  8.41354338E+00
  41   41   41     Rb   37  --   2.04630530E+02  3.55061802E+01 -4.44937447E+00  8.11422988E+00
  42   42   42     Rb   37  --   2.01867808E+02  3.62449211E+01 -9.02561472E-01  8.11537476E+00
  43   43   43     Rb   37  --   2.02950710E+02  3.50652342E+01  9.65938715E-01  8.11745260E+00
  44   44   44     Rb   37  --   2.03303690E+02  3.55094497E+01 -7.67698172E-01  8.11453790E+00
  45   45   45     Rb   37  --   2.03188166E+02  3.47999779E+01 -1.34950932E+00  8.11547059E+00
  46   46   46     Rb   37  --   2.02748167E+02  3.44908843E+01  4.70076598E-01  8.11594142E+00
  47   47   47     Rb   37  --   2.03039524E+02  3.44523576E+01 -4.84454319E-03  8.11548695E+00
  48   48   48     Rb   37  --   2.04428655E+02  3.45685928E+01 -7.12409087E+00  8.11338337E+00
  49   49   49     Rb   37  --   2.02243292E+02  3.45637999E+01  1.25997082E-01  8.11654045E+00
  50   50   50     Rb   37  --   2.03101354E+02  3.47026706E+01 -2.92225940E+00  8.11407427E+00
  51   51   51     Rb   37  --   2.02997381E+02  3.61296847E+01 -1.44603751E+00  8.11545318E+00
  52   52   52     Rb   37  --   2.03369614E+02  3.52490160E+01  1.33248523E+00  8.11513602E+00
  53   53   53     Sr   38  --   1.21960483E+02  3.48829569E+01  6.13454947E-01  8.39805271E+00
  54   54   54     Sr   38  --   1.21452622E+02  3.47541292E+01  1.79931375E+00  8.40139525E+00
  55   55   55     Sr   38  --   1.22048021E+02  3.48726201E+01 -7.96603422E-01  8.39289889E+00
  56   56   56     Sr   38  --   1.21860081E+02  3.49909880E+01  4.24368843E+00  8.39923250E+00
  57   57   57     Cd   48  --   1.06020003E+02  4.43887255E+01 -8.45602192E+00  1.07692712E+01
  58   58   58     Cd   48  --   1.06022488E+02  4.53418465E+01  7.00392620E+00  1.07668006E+01
  59   59   59     Cd   48  --   1.06404283E+02  4.59289345E+01 -8.12440192E+00  1.07674397E+01
  60   60   60     Cd   48  --   1.07415193E+02  5.45084796E+01 -2.40776283E+01  1.07656950E+01
------------------------------------------------------------------------------------------------
  Sum                            1.21126251E+04  1.46102264E+03 -4.97450969E-11  4.88000002E+02
```

critic2 took 14.8 s, reading the grids included, with 16 threads (AMD EPYC).

Then they were found with those settings in the hybrid HSE06.

```
       N       E                     dE             d eps       ncg     rms          rms(c)
DAV:   1    -0.322734594084E+03   -0.32273E+03   -0.59079E+00   768   0.872E+00    0.219E+01
DAV:   2    -0.322792873385E+03   -0.58279E-01   -0.37964E-01   864   0.185E+00    0.185E+01
DAV:   3    -0.322791395542E+03    0.14778E-02   -0.44247E-02   864   0.505E-01    0.154E+01
DAV:   4    -0.322789496478E+03    0.18991E-02   -0.81613E-03   624   0.236E-01    0.117E+01
DAV:   5    -0.322788740678E+03    0.75580E-03   -0.25805E-03   400   0.170E-01    0.882E+00
DAV:   6    -0.322788487114E+03    0.25356E-03   -0.14232E-03   368   0.195E-01    0.663E+00
DAV:   7    -0.322788446994E+03    0.40120E-04   -0.14475E-03   368   0.178E-01    0.499E+00
DAV:   8    -0.322788514924E+03   -0.67930E-04   -0.11900E-03   368   0.188E-01    0.375E+00
DAV:   9    -0.322788604076E+03   -0.89153E-04   -0.97013E-04   368   0.157E-01    0.282E+00
DAV:  10    -0.322788687305E+03   -0.83229E-04   -0.71628E-04   368   0.149E-01    0.212E+00
DAV:  11    -0.322788751488E+03   -0.64183E-04   -0.51389E-04   368   0.119E-01    0.159E+00
DAV:  12    -0.322788796566E+03   -0.45078E-04   -0.35605E-04   320   0.107E-01    0.119E+00
DAV:  13    -0.322788826428E+03   -0.29862E-04   -0.24174E-04   320   0.841E-02    0.894E-01
DAV:  14    -0.322788845826E+03   -0.19398E-04   -0.16721E-04   320   0.743E-02
   1 F= -.32278885E+03 E0= -.32278885E+03  d E =-.884338E-28
```

```
* Integrated atomic properties
# Integrable properties 1 to 4
# Id   cp   ncp   Name  Z   mult     Volume            Pop             Lap          electrons
  1    1    1      Cl   17  --   2.56657638E+02  1.74841743E+01 -2.17084596E+00  7.83357883E+00
  2    2    2      Cl   17  --   2.56492819E+02  1.70937466E+01 -8.16781907E-01  7.83336767E+00
  3    3    3      Cl   17  --   2.44445346E+02  1.71529856E+01  2.02043895E-01  7.77975473E+00
  4    4    4      Cl   17  --   2.12577284E+02  1.77461661E+01 -5.74353666E+00  7.70917381E+00
  5    5    5      Cl   17  --   2.26510641E+02  1.74263416E+01  4.49750365E+00  7.76417765E+00
  6    6    6      Cl   17  --   2.23450845E+02  1.82178792E+01  2.39611142E+00  7.75741146E+00
  7    7    7      Cl   17  --   2.27042906E+02  1.72856090E+01  7.34463232E-01  7.76298711E+00
  8    8    8      Cl   17  --   2.26474287E+02  1.74421498E+01  5.44836953E-01  7.75721723E+00
  9    9    9      Cl   17  --   2.37023886E+02  1.81994014E+01  2.34044758E+00  7.82218914E+00
  10   10   10     Cl   17  --   2.27591469E+02  1.71790655E+01  9.71837805E-02  7.73078638E+00
  11   11   11     Cl   17  --   2.51082867E+02  1.73944608E+01 -1.02708201E-01  7.83392988E+00
  12   12   12     Cl   17  --   2.50242626E+02  1.74266115E+01  8.54915225E-01  7.83309122E+00
  13   13   13     Cl   17  --   2.29622308E+02  1.76088436E+01  1.50409551E+00  7.82496443E+00
  14   14   14     Cl   17  --   2.35615762E+02  2.12880397E+01  5.73308331E+00  7.82530998E+00
  15   15   15     Cl   17  --   2.21217069E+02  1.72648336E+01 -5.22284518E+00  7.76265261E+00
  16   16   16     Cl   17  --   2.25841670E+02  1.93704363E+01  2.40594474E+00  7.75928870E+00
  17   17   17     Cl   17  --   2.30508400E+02  1.79026291E+01 -1.20570010E+00  7.82293338E+00
  18   18   18     Cl   17  --   2.25058086E+02  1.73526636E+01 -9.06033353E-01  7.75750552E+00
  19   19   19     Cl   17  --   2.32012456E+02  1.84600153E+01  3.08012674E+00  7.77701135E+00
  20   20   20     Cl   17  --   2.31533486E+02  1.81324163E+01  6.36437721E-01  7.78675310E+00
  21   21   21     Cl   17  --   2.43620028E+02  1.76852011E+01  1.26445898E+00  7.78260107E+00
  22   22   22     Cl   17  --   2.34732950E+02  1.72759558E+01  3.31080151E+00  7.82289926E+00
  23   23   23     Cl   17  --   2.22784161E+02  1.81420437E+01  2.14288737E+01  7.76264241E+00
  24   24   24     Cl   17  --   2.28338830E+02  1.72947248E+01  2.97553309E+00  7.76094957E+00
  25   25   25     Cl   17  --   2.27085199E+02  1.89202235E+01  4.01009144E+00  7.76179014E+00
  26   26   26     Cl   17  --   2.27200033E+02  1.72675014E+01  4.83674571E+00  7.75837517E+00
  27   27   27     Cl   17  --   2.11593766E+02  1.73550444E+01  3.70787599E+00  7.70983704E+00
  28   28   28     Cl   17  --   2.51492758E+02  1.77901841E+01 -1.18889498E+00  7.83204251E+00
  29   29   29     Cl   17  --   2.39927625E+02  1.72460377E+01  2.86828178E+00  7.77423580E+00
  30   30   30     Cl   17  --   2.40869252E+02  1.72718617E+01  6.60042637E-01  7.78064013E+00
  31   31   31     Cl   17  --   2.37073424E+02  1.73085086E+01 -1.46307996E+00  7.82790708E+00
  32   32   32     Cl   17  --   2.36886666E+02  1.73278722E+01 -2.04228261E+00  7.82491358E+00
  33   33   33     Cl   17  --   2.33939196E+02  1.71625883E+01  8.03556479E-01  7.82282119E+00
  34   34   34     Cl   17  --   2.36789793E+02  1.76592310E+01 -4.46543691E+00  7.82328471E+00
  35   35   35     Cl   17  --   2.37522221E+02  1.73956184E+01 -2.36761445E-01  7.82161791E+00
  36   36   36     Cl   17  --   2.26889053E+02  1.74164112E+01  2.10410105E-01  7.75950994E+00
  37   37   37     Ca   20  --   8.68465970E+01  1.79655385E+01  1.68599784E+00  8.40452801E+00
  38   38   38     Ca   20  --   8.73162414E+01  1.80501798E+01  6.75795263E-01  8.40715404E+00
  39   39   39     Ca   20  --   8.75584560E+01  1.86665633E+01 -1.44804500E+00  8.40289471E+00
  40   40   40     Ca   20  --   8.71901942E+01  1.74647723E+01 -1.73689624E-01  8.40342898E+00
  41   41   41     Rb   37  --   2.05202305E+02  3.55058785E+01 -4.57391472E+00  8.11438729E+00
  42   42   42     Rb   37  --   2.02391239E+02  3.62446105E+01 -9.63178722E-01  8.11545473E+00
  43   43   43     Rb   37  --   2.03535210E+02  3.50652627E+01  9.62495635E-01  8.11717633E+00
  44   44   44     Rb   37  --   2.03784665E+02  3.55092371E+01 -8.50861066E-01  8.11389454E+00
  45   45   45     Rb   37  --   2.03742342E+02  3.47997741E+01 -1.36039782E+00  8.11570381E+00
  46   46   46     Rb   37  --   2.03290055E+02  3.44907316E+01  4.55234257E-01  8.11604852E+00
  47   47   47     Rb   37  --   2.03589438E+02  3.44521031E+01 -3.19509765E-02  8.11554926E+00
  48   48   48     Rb   37  --   2.04995201E+02  3.45683135E+01 -7.13171079E+00  8.11359693E+00
  49   49   49     Rb   37  --   2.02741203E+02  3.45638271E+01  3.00650889E-02  8.11589887E+00
  50   50   50     Rb   37  --   2.03583340E+02  3.47024948E+01 -2.98281815E+00  8.11347874E+00
  51   51   51     Rb   37  --   2.03549483E+02  3.61294279E+01 -1.64225128E+00  8.11562689E+00
  52   52   52     Rb   37  --   2.03919080E+02  3.52487348E+01  1.20757680E+00  8.11522259E+00
  53   53   53     Sr   38  --   1.21924006E+02  3.48807092E+01  6.43949029E-01  8.39603929E+00
  54   54   54     Sr   38  --   1.21423498E+02  3.47519440E+01  1.75750712E+00  8.39954078E+00
  55   55   55     Sr   38  --   1.22006413E+02  3.48710565E+01 -6.44220989E-01  8.39057149E+00
  56   56   56     Sr   38  --   1.21821442E+02  3.49892643E+01  4.13502318E+00  8.39690668E+00
  57   57   57     Cd   48  --   1.05691687E+02  4.43856437E+01 -8.67492234E+00  1.07667269E+01
  58   58   58     Cd   48  --   1.05685448E+02  4.53391911E+01  7.00658868E+00  1.07639430E+01
  59   59   59     Cd   48  --   1.06059371E+02  4.59256311E+01 -8.26107985E+00  1.07645441E+01
  60   60   60     Cd   48  --   1.07031378E+02  5.45038714E+01 -2.53601495E+01  1.07615336E+01
------------------------------------------------------------------------------------------------
  Sum                            1.21126251E+04  1.46102224E+03 -3.71329634E-11  4.88000002E+02
```

The error bar is the root of the sum of the squares of the two changes in each element's mean. It covers the settings and the choice between these two functionals, and not the choice of how to divide space.

| Element | First run (e) | Lighter settings (e) | HSE06 (e) | ± |
| --- | --- | --- | --- | --- |
| Rb | +0.883 | +0.885 | +0.885 | 0.002 |
| Sr | +1.602 | +1.602 | +1.604 | 0.002 |
| Ca | +1.585 | +1.585 | +1.595 | 0.010 |
| Cd | +1.230 | +1.233 | +1.236 | 0.004 |
| Cl | -0.785 | -0.786 | -0.788 | 0.002 |

Hirshfeld's rule divides space otherwise. It shares the density at each point among the atoms in proportion to their free, neutral densities, and usually gives smaller charges. Here it was applied to the smooth valence density of the first run.

```
* Integrated atomic properties
# Integrable properties 1 to 4
# Id   cp   ncp   Name  Z   mult     Volume            Pop             Lap          electrons
  1    1    1      Cl   17  --   1.68462423E+02  1.72282682E+01 -1.49378597E+00  7.19129109E+00
  2    2    2      Cl   17  --   1.68258477E+02  1.77953067E+01 -1.50223898E+00  7.19182993E+00
  3    3    3      Cl   17  --   1.68302528E+02  1.70536613E+01 -1.26485718E+00  7.21060894E+00
  4    4    4      Cl   17  --   1.61849158E+02  1.67784317E+01 -1.00445219E+00  7.22059505E+00
  5    5    5      Cl   17  --   1.62893353E+02  1.68698443E+01 -1.22145356E+00  7.19945817E+00
  6    6    6      Cl   17  --   1.60814150E+02  1.86364153E+01 -1.22576610E+00  7.20473738E+00
  7    7    7      Cl   17  --   1.62635808E+02  1.68338553E+01 -1.21520191E+00  7.21175911E+00
  8    8    8      Cl   17  --   1.61767078E+02  1.75199443E+01 -1.21651669E+00  7.20234808E+00
  9    9    9      Cl   17  --   1.62119039E+02  1.68046857E+01 -1.44374865E+00  7.19674030E+00
  10   10   10     Cl   17  --   1.67272482E+02  1.77124737E+01 -1.06190254E+00  7.22803960E+00
  11   11   11     Cl   17  --   1.66908312E+02  1.68657320E+01 -1.49445747E+00  7.18099911E+00
  12   12   12     Cl   17  --   1.66643140E+02  1.93203569E+01 -1.53413353E+00  7.18815208E+00
  13   13   13     Cl   17  --   1.59600797E+02  1.67632465E+01 -1.44226142E+00  7.18914823E+00
  14   14   14     Cl   17  --   1.61140427E+02  1.71095264E+01 -1.45627981E+00  7.19429305E+00
  15   15   15     Cl   17  --   1.60454722E+02  1.67374729E+01 -1.22540558E+00  7.19915180E+00
  16   16   16     Cl   17  --   1.62133172E+02  1.67748164E+01 -1.20982545E+00  7.20904860E+00
  17   17   17     Cl   17  --   1.59712004E+02  1.73561378E+01 -1.47163090E+00  7.18233604E+00
  18   18   18     Cl   17  --   1.61375115E+02  1.67213470E+01 -1.20234993E+00  7.20567081E+00
  19   19   19     Cl   17  --   1.64302369E+02  1.76649106E+01 -1.28645508E+00  7.19851062E+00
  20   20   20     Cl   17  --   1.63891902E+02  1.75945726E+01 -1.29808497E+00  7.20533222E+00
  21   21   21     Cl   17  --   1.68106443E+02  1.68052363E+01 -1.26722470E+00  7.21181482E+00
  22   22   22     Cl   17  --   1.61566898E+02  1.70177669E+01 -1.45286716E+00  7.19567263E+00
  23   23   23     Cl   17  --   1.61528610E+02  1.71877077E+01 -1.22097282E+00  7.19943947E+00
  24   24   24     Cl   17  --   1.63114694E+02  1.74043871E+01 -1.22751005E+00  7.20197800E+00
  25   25   25     Cl   17  --   1.62543979E+02  2.01456518E+01 -1.26081890E+00  7.20895357E+00
  26   26   26     Cl   17  --   1.62657984E+02  1.69218339E+01 -1.21930693E+00  7.19973778E+00
  27   27   27     Cl   17  --   1.61336464E+02  1.68771884E+01 -1.01432436E+00  7.21855241E+00
  28   28   28     Cl   17  --   1.67041008E+02  1.69270355E+01 -1.49340169E+00  7.19784382E+00
  29   29   29     Cl   17  --   1.67246770E+02  1.73697477E+01 -1.26942868E+00  7.20498245E+00
  30   30   30     Cl   17  --   1.67741581E+02  1.69913592E+01 -1.27163134E+00  7.20347009E+00
  31   31   31     Cl   17  --   1.62157507E+02  1.69298331E+01 -1.46148885E+00  7.18588525E+00
  32   32   32     Cl   17  --   1.61204764E+02  1.67016281E+01 -1.44915049E+00  7.19383502E+00
  33   33   33     Cl   17  --   1.61018784E+02  1.79687338E+01 -1.46571834E+00  7.19740947E+00
  34   34   34     Cl   17  --   1.61729016E+02  1.68057681E+01 -1.44672255E+00  7.19692638E+00
  35   35   35     Cl   17  --   1.61813359E+02  1.67261350E+01 -1.44424867E+00  7.19674043E+00
  36   36   36     Cl   17  --   1.62515147E+02  1.69343371E+01 -1.21458557E+00  7.20391101E+00
  37   37   37     Ca   20  --   2.30178354E+02  1.90776625E+01  2.95321053E+00  9.75729188E+00
  38   38   38     Ca   20  --   2.33555603E+02  1.95317757E+01  2.96950614E+00  9.75865303E+00
  39   39   39     Ca   20  --   2.29823475E+02  1.99766398E+01  2.97898209E+00  9.75825937E+00
  40   40   40     Ca   20  --   2.33214292E+02  1.90429220E+01  2.96683182E+00  9.75614647E+00
  41   41   41     Rb   37  --   2.93828495E+02  3.56362139E+01  1.56536995E+00  8.72055315E+00
  42   42   42     Rb   37  --   2.91297196E+02  3.60365956E+01  1.59433370E+00  8.73056862E+00
  43   43   43     Rb   37  --   2.91578527E+02  3.81720547E+01  1.57179857E+00  8.72585254E+00
  44   44   44     Rb   37  --   2.91500701E+02  3.55107182E+01  1.55611116E+00  8.71945361E+00
  45   45   45     Rb   37  --   2.92766938E+02  3.51507544E+01  1.59287679E+00  8.73027799E+00
  46   46   46     Rb   37  --   2.92314946E+02  3.65687823E+01  1.59128031E+00  8.72964815E+00
  47   47   47     Rb   37  --   2.92137383E+02  3.67108830E+01  1.57012425E+00  8.72467786E+00
  48   48   48     Rb   37  --   2.94213519E+02  3.57042427E+01  1.57503804E+00  8.72401899E+00
  49   49   49     Rb   37  --   2.89838641E+02  3.53144104E+01  1.55407115E+00  8.72176901E+00
  50   50   50     Rb   37  --   2.91489353E+02  3.53093502E+01  1.56471719E+00  8.72173373E+00
  51   51   51     Rb   37  --   2.92604617E+02  4.51750081E+01  1.59966508E+00  8.73247856E+00
  52   52   52     Rb   37  --   2.93015170E+02  3.52844905E+01  1.58919590E+00  8.72861897E+00
  53   53   53     Sr   38  --   2.84963287E+02  3.63195448E+01  3.09838888E+00  9.71256911E+00
  54   54   54     Sr   38  --   2.82521773E+02  3.62280100E+01  3.11851399E+00  9.72062062E+00
  55   55   55     Sr   38  --   2.84811964E+02  3.68901547E+01  3.05750278E+00  9.70595022E+00
  56   56   56     Sr   38  --   2.83937165E+02  3.62230236E+01  3.07889640E+00  9.71334777E+00
  57   57   57     Cd   48  --   1.64405352E+02  4.61026140E+01  1.08270948E+00  1.15494520E+01
  58   58   58     Cd   48  --   1.64634861E+02  4.58630130E+01  1.07500941E+00  1.15469371E+01
  59   59   59     Cd   48  --   1.64483513E+02  4.58174168E+01  1.07949951E+00  1.15448990E+01
  60   60   60     Cd   48  --   1.65650511E+02  5.09259058E+01  1.06657584E+00  1.15390201E+01
------------------------------------------------------------------------------------------------
  Sum                            1.21126251E+04  1.47442754E+03 -6.51204202E-10  4.88000001E+02
```

critic2 took 50.2 s, reading the grids included, with 16 threads (Intel(R) Xeon(R) Processor).

| Element | Valence | Mean N | Hirshfeld charge (e) | Bader charge (e) |
| --- | --- | --- | --- | --- |
| Rb | 9 | 8.726 | +0.274 | +0.883 |
| Sr | 10 | 9.713 | +0.287 | +1.602 |
| Ca | 10 | 9.758 | +0.242 | +1.585 |
| Cd | 12 | 11.545 | +0.455 | +1.230 |
| Cl | 7 | 7.201 | -0.201 | -0.785 |

The nominal charges are oxidation states that were assumed with the composition, and not calculated, so they need not be this structure's. Against them the mean Bader charges are Rb +0.88 for +1 (88%), Sr +1.60 for +2 (80%), Ca +1.58 for +2 (79%), Cd +1.23 for +2 (62%) and Cl -0.79 for -1 (78%).

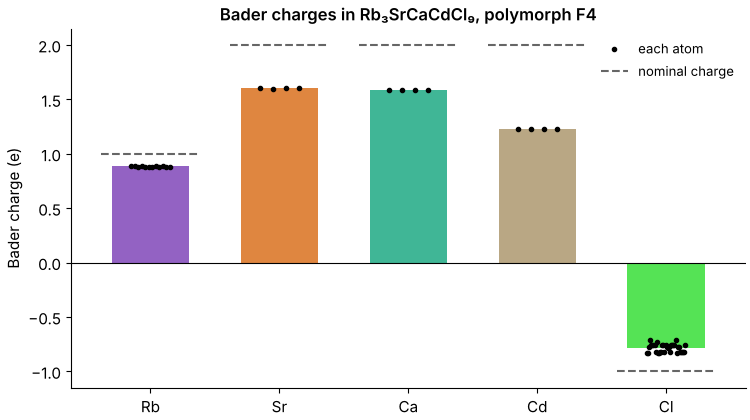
Ordering F4-294 (P1). The Bader charge of each atom (dots) and each element's mean (bars), with the assumed nominal charges (dashed).

Neighbours are pairs with no third atom in the sphere that they span, and within 1.2 times either atom's nearest distance, with each distance scaled by the two covalent radii. A contact with under a fifth of the density of the densest one between the same elements is left out, as is one whose line dips twice. Along each pair's straight line the density of all electrons was interpolated, and its least value found. That lies close to the bond critical point of an unbent bond. It is low where closed shells touch, and higher where electrons are shared. Its place divides the distance into two radii.

| Pair | Distance (Å) | In the cell | Least density (e/Å³) | First radius (Å) | Second radius (Å) |
| --- | --- | --- | --- | --- | --- |
| Cd3–Cl26 | 2.577 | 1 | 0.332 | 1.24 | 1.34 |
| Cd1–Cl6 | 2.578 | 1 | 0.331 | 1.24 | 1.34 |
| Cd3–Cl8 | 2.578 | 1 | 0.332 | 1.24 | 1.34 |
| Cd2–Cl18 | 2.585 | 1 | 0.327 | 1.24 | 1.34 |
| Cd1–Cl24 | 2.586 | 1 | 0.325 | 1.24 | 1.34 |
| Cd2–Cl36 | 2.586 | 1 | 0.326 | 1.24 | 1.34 |
| Cd2–Cl16 | 2.600 | 1 | 0.316 | 1.25 | 1.35 |
| Cd3–Cl25 | 2.606 | 1 | 0.312 | 1.25 | 1.36 |
| Cd1–Cl7 | 2.611 | 1 | 0.308 | 1.25 | 1.36 |
| Cd4–Cl23 | 2.612 | 1 | 0.308 | 1.25 | 1.36 |
| Cd4–Cl5 | 2.617 | 1 | 0.305 | 1.26 | 1.36 |
| Cd2–Cl15 | 2.623 | 1 | 0.301 | 1.26 | 1.36 |
| Cd4–Cl29 | 2.629 | 1 | 0.296 | 1.26 | 1.37 |
| Cd3–Cl27 | 2.637 | 1 | 0.291 | 1.27 | 1.37 |
| Cd1–Cl3 | 2.642 | 1 | 0.287 | 1.27 | 1.37 |
| Cd1–Cl4 | 2.643 | 1 | 0.287 | 1.27 | 1.37 |
| Cd4–Cl4 | 2.649 | 1 | 0.283 | 1.27 | 1.38 |
| Cd2–Cl21 | 2.654 | 1 | 0.280 | 1.27 | 1.38 |
| Cd4–Cl19 | 2.654 | 1 | 0.281 | 1.27 | 1.38 |
| Cd3–Cl30 | 2.659 | 1 | 0.277 | 1.28 | 1.38 |
| Cd4–Cl27 | 2.661 | 1 | 0.276 | 1.28 | 1.38 |
| Cd1–Cl10 | 2.665 | 1 | 0.273 | 1.28 | 1.39 |
| Cd2–Cl10 | 2.685 | 1 | 0.261 | 1.29 | 1.40 |
| Cd3–Cl20 | 2.700 | 1 | 0.254 | 1.30 | 1.40 |
| Ca1–Cl14 | 2.661 | 1 | 0.222 | 1.22 | 1.44 |
| Ca2–Cl9 | 2.662 | 1 | 0.221 | 1.22 | 1.44 |
| Ca2–Cl22 | 2.663 | 1 | 0.220 | 1.22 | 1.44 |
| Ca1–Cl32 | 2.666 | 1 | 0.220 | 1.23 | 1.44 |
| Ca4–Cl35 | 2.670 | 1 | 0.217 | 1.23 | 1.44 |
| Ca4–Cl33 | 2.672 | 1 | 0.216 | 1.23 | 1.44 |
| Ca1–Cl34 | 2.674 | 1 | 0.215 | 1.23 | 1.44 |
| Ca3–Cl13 | 2.688 | 1 | 0.208 | 1.24 | 1.45 |
| Ca1–Cl17 | 2.690 | 1 | 0.207 | 1.24 | 1.45 |
| Ca2–Cl1 | 2.698 | 1 | 0.203 | 1.24 | 1.46 |
| Ca3–Cl31 | 2.700 | 1 | 0.203 | 1.24 | 1.46 |
| Ca3–Cl12 | 2.700 | 1 | 0.201 | 1.24 | 1.46 |
| Ca3–Cl17 | 2.701 | 1 | 0.202 | 1.24 | 1.46 |
| Ca4–Cl13 | 2.703 | 1 | 0.201 | 1.24 | 1.46 |
| Ca4–Cl31 | 2.706 | 1 | 0.199 | 1.24 | 1.46 |
| Ca4–Cl2 | 2.710 | 1 | 0.196 | 1.25 | 1.46 |
| Ca2–Cl11 | 2.711 | 1 | 0.196 | 1.25 | 1.46 |
| Ca3–Cl15 | 2.716 | 1 | 0.194 | 1.25 | 1.47 |
| Ca1–Cl11 | 2.724 | 1 | 0.189 | 1.25 | 1.47 |
| Ca3–Cl20 | 2.735 | 1 | 0.184 | 1.26 | 1.48 |
| Ca4–Cl30 | 2.736 | 1 | 0.183 | 1.26 | 1.48 |
| Ca2–Cl5 | 2.737 | 1 | 0.184 | 1.26 | 1.48 |
| Ca2–Cl23 | 2.738 | 1 | 0.183 | 1.26 | 1.48 |
| Ca1–Cl19 | 2.776 | 1 | 0.167 | 1.28 | 1.50 |
| Sr2–Cl28 | 2.800 | 1 | 0.209 | 1.34 | 1.46 |
| Sr3–Cl32 | 2.806 | 1 | 0.208 | 1.35 | 1.46 |
| Sr4–Cl28 | 2.808 | 1 | 0.206 | 1.35 | 1.46 |
| Sr1–Cl9 | 2.809 | 1 | 0.206 | 1.35 | 1.46 |
| Sr3–Cl14 | 2.810 | 1 | 0.206 | 1.35 | 1.46 |
| Sr2–Cl21 | 2.811 | 1 | 0.203 | 1.35 | 1.46 |
| Sr3–Cl35 | 2.814 | 1 | 0.204 | 1.35 | 1.46 |
| Sr4–Cl34 | 2.814 | 1 | 0.204 | 1.35 | 1.46 |
| Sr2–Cl22 | 2.815 | 1 | 0.203 | 1.35 | 1.46 |
| Sr1–Cl7 | 2.816 | 1 | 0.202 | 1.35 | 1.46 |
| Sr4–Cl33 | 2.816 | 1 | 0.203 | 1.35 | 1.46 |
| Sr1–Cl2 | 2.818 | 1 | 0.201 | 1.35 | 1.47 |
| Sr4–Cl3 | 2.819 | 1 | 0.199 | 1.35 | 1.47 |
| Sr2–Cl25 | 2.822 | 1 | 0.199 | 1.35 | 1.47 |
| Sr2–Cl6 | 2.823 | 1 | 0.198 | 1.36 | 1.47 |
| Sr3–Cl16 | 2.825 | 1 | 0.199 | 1.36 | 1.47 |
| Sr1–Cl8 | 2.828 | 1 | 0.196 | 1.36 | 1.47 |
| Sr2–Cl24 | 2.832 | 1 | 0.194 | 1.36 | 1.47 |
| Sr4–Cl18 | 2.832 | 1 | 0.195 | 1.36 | 1.47 |
| Sr1–Cl26 | 2.833 | 1 | 0.194 | 1.36 | 1.47 |
| Sr1–Cl12 | 2.833 | 1 | 0.194 | 1.36 | 1.47 |
| Sr3–Cl1 | 2.833 | 1 | 0.194 | 1.36 | 1.47 |
| Sr4–Cl36 | 2.836 | 1 | 0.193 | 1.36 | 1.47 |
| Sr3–Cl29 | 2.864 | 1 | 0.180 | 1.37 | 1.49 |
| Rb5–Cl6 | 3.268 | 1 | 0.081 | 1.60 | 1.67 |
| Rb3–Cl8 | 3.290 | 1 | 0.077 | 1.61 | 1.68 |
| Rb11–Cl4 | 3.297 | 1 | 0.077 | 1.62 | 1.68 |
| Rb6–Cl18 | 3.298 | 1 | 0.076 | 1.62 | 1.68 |
| Rb5–Cl16 | 3.305 | 1 | 0.075 | 1.62 | 1.69 |
| Rb9–Cl27 | 3.306 | 1 | 0.075 | 1.62 | 1.69 |
| Rb6–Cl13 | 3.307 | 1 | 0.075 | 1.62 | 1.69 |
| Rb12–Cl33 | 3.307 | 1 | 0.074 | 1.62 | 1.69 |
| Rb6–Cl7 | 3.310 | 1 | 0.075 | 1.62 | 1.69 |
| Rb9–Cl9 | 3.313 | 1 | 0.074 | 1.62 | 1.69 |
| Rb3–Cl32 | 3.314 | 1 | 0.074 | 1.62 | 1.69 |
| Rb12–Cl15 | 3.314 | 1 | 0.074 | 1.62 | 1.69 |
| Rb9–Cl17 | 3.315 | 1 | 0.074 | 1.62 | 1.69 |
| Rb2–Cl6 | 3.318 | 1 | 0.073 | 1.63 | 1.69 |
| Rb4–Cl35 | 3.320 | 1 | 0.073 | 1.63 | 1.69 |
| Rb11–Cl22 | 3.321 | 1 | 0.072 | 1.63 | 1.69 |
| Rb11–Cl14 | 3.329 | 1 | 0.071 | 1.63 | 1.70 |
| Rb9–Cl35 | 3.331 | 1 | 0.071 | 1.63 | 1.70 |
| Rb7–Cl18 | 3.332 | 1 | 0.071 | 1.63 | 1.70 |
| Rb4–Cl8 | 3.336 | 1 | 0.070 | 1.63 | 1.70 |
| Rb1–Cl15 | 3.337 | 1 | 0.070 | 1.64 | 1.70 |
| Rb5–Cl23 | 3.337 | 1 | 0.071 | 1.64 | 1.70 |
| Rb10–Cl9 | 3.340 | 1 | 0.070 | 1.64 | 1.70 |
| Rb2–Cl14 | 3.343 | 1 | 0.069 | 1.64 | 1.70 |
| Rb8–Cl34 | 3.343 | 1 | 0.070 | 1.64 | 1.70 |
| Rb1–Cl33 | 3.344 | 1 | 0.070 | 1.64 | 1.71 |
| Rb11–Cl36 | 3.345 | 1 | 0.069 | 1.64 | 1.71 |
| Rb7–Cl13 | 3.346 | 1 | 0.069 | 1.64 | 1.71 |
| Rb8–Cl4 | 3.348 | 1 | 0.069 | 1.64 | 1.71 |
| Rb3–Cl5 | 3.350 | 1 | 0.069 | 1.64 | 1.71 |
| Rb8–Cl22 | 3.351 | 1 | 0.069 | 1.64 | 1.71 |
| Rb12–Cl24 | 3.353 | 1 | 0.068 | 1.64 | 1.71 |
| Rb10–Cl32 | 3.355 | 1 | 0.067 | 1.64 | 1.71 |
| Rb1–Cl25 | 3.356 | 1 | 0.068 | 1.64 | 1.71 |
| Rb5–Cl34 | 3.360 | 1 | 0.067 | 1.65 | 1.71 |
| Rb6–Cl25 | 3.364 | 1 | 0.067 | 1.65 | 1.72 |
| Rb2–Cl23 | 3.367 | 1 | 0.066 | 1.65 | 1.72 |
| Rb12–Cl26 | 3.370 | 1 | 0.066 | 1.65 | 1.72 |
| Rb3–Cl31 | 3.382 | 1 | 0.064 | 1.66 | 1.72 |
| Rb10–Cl27 | 3.383 | 1 | 0.064 | 1.66 | 1.73 |
| Rb7–Cl26 | 3.389 | 1 | 0.064 | 1.66 | 1.73 |
| Rb1–Cl7 | 3.393 | 1 | 0.063 | 1.66 | 1.73 |
| Rb4–Cl5 | 3.404 | 1 | 0.061 | 1.67 | 1.74 |
| Rb7–Cl24 | 3.408 | 1 | 0.061 | 1.67 | 1.74 |
| Rb2–Cl36 | 3.429 | 1 | 0.059 | 1.68 | 1.75 |
| Rb8–Cl16 | 3.432 | 1 | 0.058 | 1.68 | 1.75 |
| Rb10–Cl31 | 3.433 | 1 | 0.058 | 1.68 | 1.75 |
| Rb4–Cl17 | 3.449 | 1 | 0.056 | 1.69 | 1.76 |
| Rb3–Cl19 | 3.468 | 1 | 0.054 | 1.66 | 1.80 |
| Rb3–Cl20 | 3.475 | 1 | 0.054 | 1.67 | 1.81 |
| Rb7–Cl20 | 3.523 | 1 | 0.048 | 1.69 | 1.83 |
| Rb10–Cl30 | 3.552 | 1 | 0.046 | 1.70 | 1.85 |
| Rb2–Cl19 | 3.563 | 1 | 0.044 | 1.71 | 1.85 |
| Rb11–Cl10 | 3.566 | 1 | 0.045 | 1.71 | 1.85 |
| Rb2–Cl3 | 3.586 | 1 | 0.043 | 1.72 | 1.86 |
| Rb12–Cl10 | 3.600 | 1 | 0.042 | 1.73 | 1.87 |
| Rb4–Cl11 | 3.604 | 1 | 0.042 | 1.73 | 1.87 |
| Rb7–Cl2 | 3.606 | 1 | 0.041 | 1.73 | 1.88 |
| Rb2–Cl1 | 3.625 | 1 | 0.040 | 1.74 | 1.89 |
| Rb4–Cl30 | 3.628 | 1 | 0.039 | 1.74 | 1.89 |
| Rb8–Cl1 | 3.631 | 1 | 0.039 | 1.74 | 1.89 |
| Rb7–Cl21 | 3.633 | 1 | 0.040 | 1.74 | 1.89 |
| Rb1–Cl2 | 3.642 | 1 | 0.039 | 1.75 | 1.89 |
| Rb6–Cl28 | 3.655 | 1 | 0.038 | 1.75 | 1.90 |
| Rb5–Cl29 | 3.659 | 1 | 0.037 | 1.76 | 1.90 |
| Rb10–Cl29 | 3.669 | 1 | 0.036 | 1.76 | 1.91 |
| Rb4–Cl29 | 3.671 | 1 | 0.036 | 1.76 | 1.91 |
| Rb12–Cl12 | 3.673 | 1 | 0.036 | 1.76 | 1.91 |
| Rb12–Cl28 | 3.675 | 1 | 0.036 | 1.76 | 1.91 |
| Rb11–Cl29 | 3.682 | 1 | 0.035 | 1.77 | 1.91 |
| Rb8–Cl19 | 3.688 | 1 | 0.035 | 1.77 | 1.92 |
| Rb9–Cl20 | 3.691 | 1 | 0.035 | 1.77 | 1.92 |
| Rb5–Cl10 | 3.694 | 1 | 0.034 | 1.77 | 1.92 |
| Rb8–Cl3 | 3.696 | 1 | 0.035 | 1.77 | 1.92 |
| Rb10–Cl12 | 3.700 | 1 | 0.034 | 1.78 | 1.92 |
| Rb1–Cl20 | 3.703 | 1 | 0.034 | 1.78 | 1.93 |
| Rb6–Cl10 | 3.707 | 1 | 0.033 | 1.78 | 1.93 |
| Rb9–Cl19 | 3.707 | 1 | 0.034 | 1.78 | 1.93 |
| Rb9–Cl2 | 3.714 | 1 | 0.033 | 1.78 | 1.93 |
| Rb1–Cl21 | 3.718 | 1 | 0.033 | 1.78 | 1.93 |
| Rb4–Cl12 | 3.722 | 1 | 0.033 | 1.79 | 1.94 |
| Rb6–Cl12 | 3.724 | 1 | 0.033 | 1.79 | 1.94 |
| Rb10–Cl11 | 3.724 | 1 | 0.033 | 1.79 | 1.94 |
| Rb9–Cl1 | 3.732 | 1 | 0.032 | 1.79 | 1.94 |
| Rb8–Cl21 | 3.736 | 1 | 0.032 | 1.79 | 1.94 |
| Rb1–Cl3 | 3.749 | 1 | 0.031 | 1.80 | 1.95 |
| Rb11–Cl28 | 3.765 | 1 | 0.030 | 1.81 | 1.96 |
| Rb6–Cl30 | 3.767 | 1 | 0.030 | 1.81 | 1.96 |
| Rb5–Cl11 | 3.768 | 1 | 0.030 | 1.81 | 1.96 |
| Rb2–Cl21 | 3.794 | 1 | 0.028 | 1.82 | 1.97 |
| Rb5–Cl28 | 3.798 | 1 | 0.028 | 1.82 | 1.97 |
| Rb3–Cl27 | 3.823 | 1 | 0.027 | 1.84 | 1.99 |
| Rb11–Cl11 | 3.878 | 1 | 0.024 | 1.86 | 2.02 |
| Rb12–Cl30 | 3.895 | 1 | 0.023 | 1.87 | 2.03 |
| Rb7–Cl3 | 3.900 | 1 | 0.023 | 1.87 | 2.03 |
| Rb3–Cl17 | 3.939 | 1 | 0.022 | 1.89 | 2.05 |

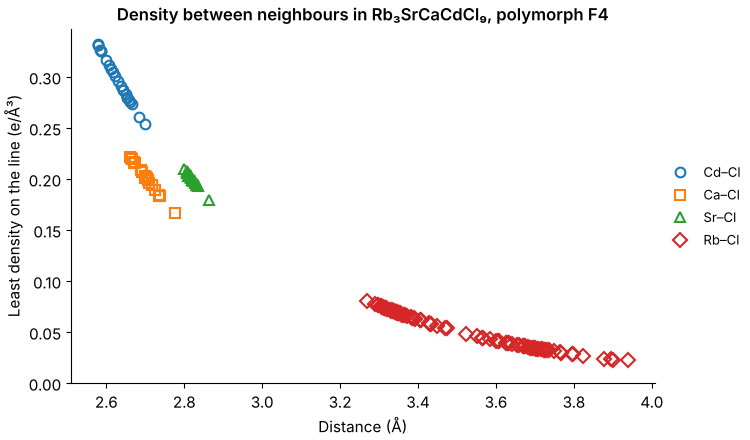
Ordering F4-294 (P1). The least electron density on the straight line between each pair of neighbours, against their distance.

This is the density in e/Å³ along the densest contact of each pair of elements, against the share of the way from the first atom to the second.

| Share | Cd–Cl, 2.58 Å | Ca–Cl, 2.66 Å | Sr–Cl, 2.80 Å | Rb–Cl, 3.27 Å |
| --- | --- | --- | --- | --- |
| 0.15 | 19.7 | 6.13 | 9.75 | 5.24 |
| 0.20 | 10.9 | 4.19 | 3.74 | 2.37 |
| 0.25 | 4.81 | 2.31 | 2.21 | 1.31 |
| 0.30 | 2.03 | 1.12 | 1.23 | 0.665 |
| 0.35 | 0.926 | 0.543 | 0.642 | 0.319 |
| 0.40 | 0.498 | 0.297 | 0.346 | 0.157 |
| 0.45 | 0.352 | 0.223 | 0.228 | 0.0924 |
| 0.50 | 0.338 | 0.245 | 0.214 | 0.0819 |
| 0.55 | 0.415 | 0.336 | 0.275 | 0.111 |
| 0.60 | 0.579 | 0.504 | 0.411 | 0.185 |
| 0.65 | 0.845 | 0.772 | 0.647 | 0.332 |
| 0.70 | 1.23 | 1.16 | 1.01 | 0.603 |
| 0.75 | 1.69 | 1.65 | 1.51 | 1.05 |
| 0.80 | 2.16 | 2.12 | 2 | 1.67 |
| 0.85 | 4.62 | 4.08 | 3.38 | 2.35 |

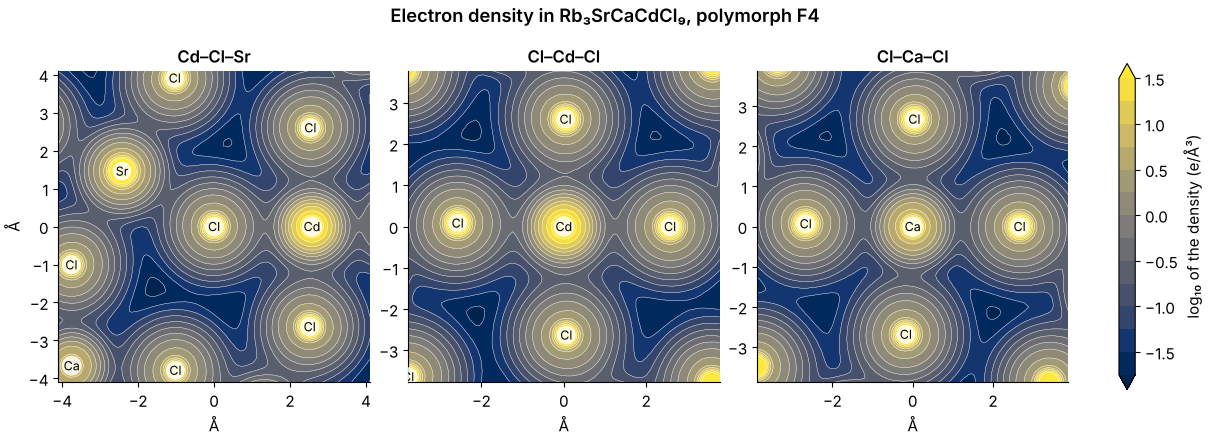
Ordering F4-294 (P1). The density of all electrons in planes through Cd–Cl–Sr, Cl–Cd–Cl and Cl–Ca–Cl, with contours a quarter of a decade apart. Atoms within 0.35 Å of a plane are labelled.

The electron localisation function, ELF, is near 1 where electrons pair, 0.5 in a uniform gas, and near 0 between closed shells. It was found from the smooth valence orbitals on a grid of 64×80×100 points, so it is only qualitative near a nucleus, and means nothing inside the cores. These are its values along the same lines.

| Share | Cd–Cl | Ca–Cl | Sr–Cl | Rb–Cl |
| --- | --- | --- | --- | --- |
| 0.25 | 0.12 | 0.86 | 0.89 | 0.89 |
| 0.30 | 0.21 | 0.77 | 0.85 | 0.84 |
| 0.35 | 0.23 | 0.43 | 0.66 | 0.66 |
| 0.40 | 0.18 | 0.15 | 0.30 | 0.25 |
| 0.45 | 0.13 | 0.07 | 0.09 | 0.05 |
| 0.50 | 0.23 | 0.23 | 0.12 | 0.04 |
| 0.55 | 0.50 | 0.56 | 0.39 | 0.20 |
| 0.60 | 0.75 | 0.80 | 0.70 | 0.60 |
| 0.65 | 0.84 | 0.86 | 0.84 | 0.80 |
| 0.70 | 0.86 | 0.88 | 0.87 | 0.87 |
| 0.75 | 0.85 | 0.87 | 0.87 | 0.89 |

| Pair | Mean ELF where the density is least |
| --- | --- |
| Cd–Cl | 0.15 |
| Ca–Cl | 0.08 |
| Sr–Cl | 0.09 |
| Rb–Cl | 0.02 |

Its maxima above 0.6 that lie over 0.45 Å from every nucleus mark bonding pairs, lone pairs, or the closed outer shell of an anion or a cation. One this close to a heavy atom can lie inside its core. In a void with almost no density the function is unreliable. Those over 0.5 Å beyond the nearest atom's covalent radius aren't listed. This is the highest beside each site.

| Nearest site | ELF | Fractional position | Distance (Å) | Next nearest | Its distance (Å) |
| --- | --- | --- | --- | --- | --- |
| Rb12 | 0.90 | 0.609 0.462 0.290 | 0.77 | Cl15 | 3.00 |
| Rb5 | 0.90 | 0.297 0.462 0.960 | 0.78 | Cl16 | 2.97 |
| Rb6 | 0.90 | 0.156 0.462 0.340 | 0.76 | Cl13 | 2.96 |
| Rb10 | 0.90 | 0.500 0.462 0.660 | 0.77 | Cl31 | 3.06 |
| Rb11 | 0.90 | 0.703 0.462 0.000 | 0.74 | Cl14 | 3.00 |
| Rb4 | 0.90 | 0.953 0.462 0.630 | 0.78 | Cl35 | 2.98 |
| Rb3 | 0.90 | 0.625 0.938 0.670 | 0.75 | Cl8 | 2.85 |
| Rb2 | 0.90 | 0.078 0.938 0.990 | 0.77 | Cl23 | 2.79 |
| Cl27 | 0.90 | 0.391 0.800 0.670 | 0.82 | Rb9 | 2.55 |
| Rb7 | 0.90 | 0.375 0.050 0.330 | 0.76 | Cl18 | 2.91 |
| Rb8 | 0.90 | 0.547 0.938 0.970 | 0.78 | Cl22 | 2.88 |
| Rb9 | 0.90 | 0.188 0.938 0.690 | 0.76 | Cl27 | 2.80 |
| Rb1 | 0.90 | 0.766 0.050 0.370 | 0.75 | Cl15 | 2.87 |
| Cl4 | 0.90 | 0.516 0.712 0.000 | 0.82 | Rb11 | 2.56 |
| Cl26 | 0.89 | 0.453 0.700 0.420 | 0.80 | Rb12 | 2.59 |
| Cl18 | 0.89 | 0.281 0.200 0.250 | 0.80 | Rb7 | 2.55 |
| Cl5 | 0.89 | 0.719 0.788 0.750 | 0.81 | Rb3 | 2.67 |
| Cl36 | 0.89 | 0.844 0.200 0.090 | 0.80 | Rb2 | 2.64 |
| Cl8 | 0.89 | 0.797 0.812 0.580 | 0.81 | Rb3 | 2.49 |
| Cl16 | 0.89 | 0.469 0.312 0.010 | 0.79 | Rb5 | 2.53 |
| Cl15 | 0.89 | 0.594 0.200 0.330 | 0.76 | Rb1 | 2.58 |
| Cl23 | 0.89 | 0.156 0.800 0.910 | 0.82 | Rb2 | 2.58 |
| Cl24 | 0.89 | 0.453 0.812 0.240 | 0.81 | Rb7 | 2.61 |
| Cl6 | 0.89 | 0.109 0.712 0.080 | 0.75 | Rb5 | 2.58 |
| Cl25 | 0.89 | 0.781 0.812 0.350 | 0.79 | Rb1 | 2.58 |
| Cl7 | 0.89 | 0.109 0.700 0.330 | 0.80 | Rb6 | 2.54 |
| Sr1 | 0.89 | 0.062 0.788 0.480 | 0.70 | Cl8 | 2.43 |
| Cl10 | 0.89 | 0.484 0.500 0.130 | 0.77 | Cd2 | 2.77 |
| Sr3 | 0.89 | 0.672 0.212 0.850 | 0.69 | Cl1 | 2.44 |
| Sr2 | 0.89 | 0.812 0.788 0.190 | 0.69 | Cl6 | 2.46 |
| Sr4 | 0.89 | 0.078 0.288 0.150 | 0.71 | Cl28 | 2.43 |
| Cl17 | 0.89 | 0.188 0.200 0.670 | 0.80 | Rb9 | 2.56 |
| Cl31 | 0.89 | 0.609 0.200 0.580 | 0.79 | Rb3 | 2.62 |
| Cl19 | 0.89 | 0.266 0.000 0.880 | 0.80 | Rb2 | 2.79 |
| Cl32 | 0.89 | 0.516 0.212 0.740 | 0.79 | Rb3 | 2.61 |
| Cl13 | 0.89 | 0.156 0.288 0.410 | 0.80 | Rb6 | 2.64 |
| Cl33 | 0.89 | 0.797 0.300 0.340 | 0.79 | Rb12 | 2.58 |
| Cl34 | 0.89 | 0.281 0.212 0.000 | 0.78 | Rb8 | 2.65 |
| Cl29 | 0.89 | 0.656 0.500 0.800 | 0.80 | Sr3 | 2.81 |
| Cl22 | 0.89 | 0.797 0.688 0.000 | 0.78 | Rb11 | 2.54 |
| Cl20 | 0.89 | 0.469 0.000 0.460 | 0.78 | Rb7 | 2.75 |
| Cl14 | 0.89 | 0.906 0.288 0.930 | 0.79 | Rb11 | 2.68 |
| Cl35 | 0.89 | 0.938 0.200 0.670 | 0.78 | Rb9 | 2.56 |
| Cl30 | 0.89 | 0.766 0.500 0.550 | 0.79 | Ca4 | 2.78 |
| Cl9 | 0.89 | 0.188 0.712 0.670 | 0.81 | Rb10 | 2.60 |
| Cl3 | 0.89 | 0.125 0.000 0.130 | 0.79 | Rb2 | 2.81 |
| Cl21 | 0.88 | 0.734 0.000 0.130 | 0.82 | Sr2 | 2.77 |

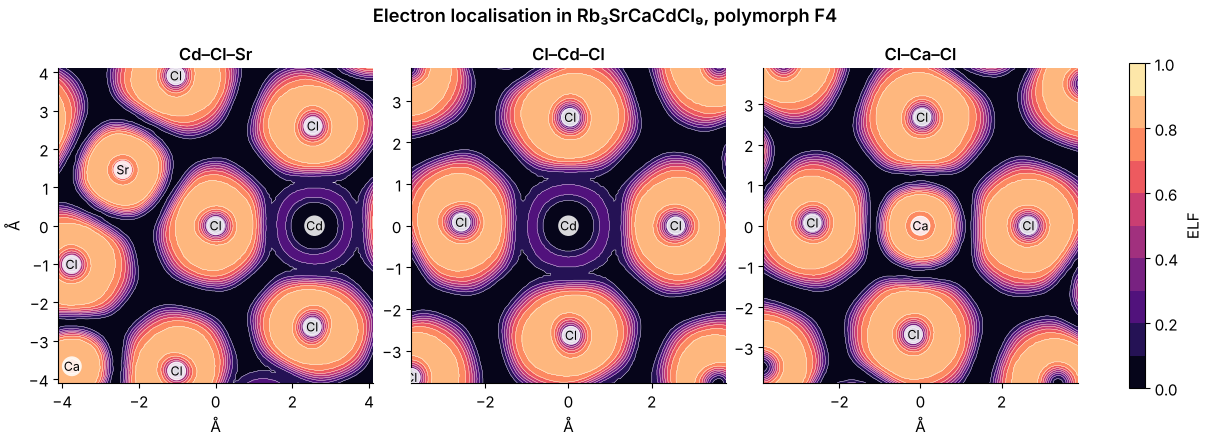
Ordering F4-294 (P1). The electron localisation function of the valence electrons in planes through Cd–Cl–Sr, Cl–Cd–Cl and Cl–Ca–Cl. Atoms within 0.35 Å of a plane are labelled, and values inside their cores mean nothing. Any specks or ragged edges where the density is low are numerical noise.

VASP averages an electron's electrostatic energy in the smooth density over a small sphere round each nucleus. Between atoms of one element, a lower energy tends to bind the core electrons more tightly. It isn't a core level, which also feels exchange and correlation, and the true shape of the atom's own shells inside its sphere. So calculated core levels can split by more or less. These are VASP's values in eV, with the atoms in order of atomic number.

```
 average (electrostatic) potential at core
       1-151.2112       2-151.2014       3-151.2833       4-151.3141       5-151.2640
       6-151.2996       7-151.2411       8-151.3421       9-151.1927      10-151.2997
      11-151.2084      12-151.2549      13-151.0797      14-151.1601      15-151.2308
      16-151.1894      17-151.1512      18-151.2247      19-151.3518      20-151.3022
      21-151.2705      22-151.1875      23-151.2493      24-151.3351      25-151.2653
      26-151.3512      27-151.3417      28-151.2187      29-151.3476      30-151.2504
      31-151.1053      32-151.1544      33-151.1131      34-151.1254      35-151.1111
      36-151.2300      37-101.4102      38-101.4749      39-101.4798      40-101.3839
      41 -58.7909      42 -58.7257      43 -58.7114      44 -58.7507      45 -58.7174
      46 -58.7049      47 -58.7693      48 -58.7772      49 -58.7127      50 -58.7414
      51 -58.7134      52 -58.7391      53 -63.1270      54 -63.0924      55 -63.0683
      56 -63.0471      57 -74.9706      58 -74.9152      59 -75.0053      60 -75.0590
```

| Site | Energy at the core (eV) | Below the element's mean (eV) | Madelung potential of the Bader charges (V) | Of the nominal charges (V) |
| --- | --- | --- | --- | --- |
| Rb1 | -58.791 | +0.05 | -6.47 | -7.57 |
| Rb2 | -58.726 | -0.01 | -6.59 | -7.70 |
| Rb3 | -58.711 | -0.03 | -6.52 | -7.61 |
| Rb4 | -58.751 | +0.01 | -6.55 | -7.66 |
| Rb5 | -58.717 | -0.02 | -6.58 | -7.68 |
| Rb6 | -58.705 | -0.03 | -6.60 | -7.71 |
| Rb7 | -58.769 | +0.03 | -6.50 | -7.61 |
| Rb8 | -58.777 | +0.04 | -6.52 | -7.59 |
| Rb9 | -58.713 | -0.03 | -6.57 | -7.69 |
| Rb10 | -58.741 | 0.00 | -6.57 | -7.66 |
| Rb11 | -58.713 | -0.02 | -6.58 | -7.66 |
| Rb12 | -58.739 | 0.00 | -6.55 | -7.64 |
| Sr1 | -63.127 | +0.04 | -12.16 | -15.39 |
| Sr2 | -63.092 | +0.01 | -12.13 | -15.41 |
| Sr3 | -63.068 | -0.02 | -12.26 | -15.44 |
| Sr4 | -63.047 | -0.04 | -12.27 | -15.52 |
| Ca1 | -101.410 | -0.03 | -13.02 | -16.45 |
| Ca2 | -101.475 | +0.04 | -13.02 | -16.50 |
| Ca3 | -101.480 | +0.04 | -12.99 | -16.41 |
| Ca4 | -101.384 | -0.05 | -13.16 | -16.59 |
| Cd1 | -74.971 | -0.02 | -11.57 | -17.10 |
| Cd2 | -74.915 | -0.07 | -11.72 | -17.22 |
| Cd3 | -75.005 | +0.02 | -11.53 | -17.00 |
| Cd4 | -75.059 | +0.07 | -11.47 | -16.93 |
| Cl1 | -151.211 | -0.02 | +7.23 | +8.58 |
| Cl2 | -151.201 | -0.03 | +7.22 | +8.58 |
| Cl3 | -151.283 | +0.05 | +6.50 | +8.69 |
| Cl4 | -151.314 | +0.08 | +5.61 | +8.79 |
| Cl5 | -151.264 | +0.03 | +6.32 | +8.67 |
| Cl6 | -151.300 | +0.06 | +6.38 | +8.76 |
| Cl7 | -151.241 | +0.01 | +6.39 | +8.69 |
| Cl8 | -151.342 | +0.11 | +6.42 | +8.83 |
| Cl9 | -151.193 | -0.04 | +7.25 | +8.68 |
| Cl10 | -151.300 | +0.06 | +5.75 | +8.77 |
| Cl11 | -151.208 | -0.03 | +7.22 | +8.61 |
| Cl12 | -151.255 | +0.02 | +7.29 | +8.66 |
| Cl13 | -151.080 | -0.16 | +7.06 | +8.52 |
| Cl14 | -151.160 | -0.07 | +7.23 | +8.67 |
| Cl15 | -151.231 | 0.00 | +6.34 | +8.69 |
| Cl16 | -151.189 | -0.05 | +6.25 | +8.56 |
| Cl17 | -151.151 | -0.08 | +7.17 | +8.65 |
| Cl18 | -151.225 | -0.01 | +6.24 | +8.59 |
| Cl19 | -151.352 | +0.12 | +6.56 | +8.82 |
| Cl20 | -151.302 | +0.07 | +6.64 | +8.81 |
| Cl21 | -151.270 | +0.04 | +6.52 | +8.68 |
| Cl22 | -151.188 | -0.05 | +7.25 | +8.68 |
| Cl23 | -151.249 | +0.01 | +6.28 | +8.63 |
| Cl24 | -151.335 | +0.10 | +6.43 | +8.80 |
| Cl25 | -151.265 | +0.03 | +6.40 | +8.72 |
| Cl26 | -151.351 | +0.12 | +6.42 | +8.81 |
| Cl27 | -151.342 | +0.11 | +5.65 | +8.82 |
| Cl28 | -151.219 | -0.02 | +7.25 | +8.57 |
| Cl29 | -151.348 | +0.11 | +6.50 | +8.75 |
| Cl30 | -151.250 | +0.02 | +6.44 | +8.66 |
| Cl31 | -151.105 | -0.13 | +7.10 | +8.54 |
| Cl32 | -151.154 | -0.08 | +7.24 | +8.68 |
| Cl33 | -151.113 | -0.12 | +7.15 | +8.56 |
| Cl34 | -151.125 | -0.11 | +7.17 | +8.58 |
| Cl35 | -151.111 | -0.12 | +7.13 | +8.56 |
| Cl36 | -151.230 | 0.00 | +6.24 | +8.59 |

The Madelung potentials are Ewald sums over point charges at the other nuclei. A higher one binds electrons more tightly, but it leaves out the atom's own charge and the shapes of its neighbours, so it need not follow small shifts. Their energy, E = ½ Σ qV, is -3.97 eV per atom with the Bader charges and -6.63 with the nominal ones.

### Ordering F4-1518 (P1)

The cell has 60 atoms, and these vectors in Å, which fix the axes x, y and z and all fractional coordinates: a₁ = (10.4951, 0.0000, 0.0000); a₂ = (5.2118, 10.8458, 0.0000); a₃ = (5.0971, 0.0961, 15.7800). The density is that of r²SCAN+rVV10 in VASP at 600 eV, on a 2×2×1 mesh of k-points, and is tabulated on a grid of 150×180×240 points.

```
       N       E                     dE             d eps       ncg     rms          rms(c)
DAV:   1    -0.741825970194E+03   -0.74183E+03   -0.15603E+01  2640   0.106E+01    0.193E+01
DAV:   2    -0.741830614101E+03   -0.46439E-02   -0.29273E+00  3896   0.493E+00    0.191E+01
DAV:   3    -0.741779803579E+03    0.50811E-01   -0.31026E-01  4600   0.159E+00    0.117E+01
DAV:   4    -0.741728468018E+03    0.51336E-01   -0.15331E-01  4040   0.972E-01    0.698E+00
DAV:   5    -0.741725224641E+03    0.32434E-02   -0.16003E-01  3712   0.899E-01    0.528E+00
DAV:   6    -0.741722233865E+03    0.29908E-02   -0.52273E-02  3640   0.512E-01    0.301E+00
DAV:   7    -0.741719468322E+03    0.27655E-02   -0.79139E-03  3936   0.288E-01    0.142E+00
DAV:   8    -0.741718739428E+03    0.72889E-03   -0.33304E-03  4072   0.149E-01    0.791E-01
DAV:   9    -0.741718385592E+03    0.35384E-03   -0.18932E-03  4400   0.107E-01    0.225E-01
DAV:  10    -0.741718076254E+03    0.30934E-03   -0.24113E-04  3200   0.613E-02    0.204E-01
DAV:  11    -0.741717963885E+03    0.11237E-03   -0.19606E-04  3296   0.472E-02    0.196E-01
DAV:  12    -0.741717983236E+03   -0.19350E-04   -0.17887E-04  2912   0.267E-02    0.137E-01
DAV:  13    -0.741717958524E+03    0.24712E-04   -0.22799E-05  1920   0.222E-02    0.903E-02
DAV:  14    -0.741717942747E+03    0.15777E-04   -0.78363E-05  2608   0.290E-02
   1 F= -.74171794E+03 E0= -.74171794E+03  d E =-.934245E-11
```

This is critic2's table, with the atoms in order of atomic number. Volumes are in bohr³, each of 0.14818 Å³. The last column has the valence electrons in each basin, and the columns cp, ncp and mult, which label the sites, aren't used. Nor are Pop and Lap, the sums of the whole density and its Laplacian, which the cusps spoil.

```
* Integrated atomic properties
# Integrable properties 1 to 4
# Id   cp   ncp   Name  Z   mult     Volume            Pop             Lap          electrons
  1    1    1      Cl   17  --   2.43182624E+02  1.76135304E+01 -8.74357587E-01  7.82869151E+00
  2    2    2      Cl   17  --   2.32315510E+02  1.76705296E+01 -3.34230816E+00  7.76138200E+00
  3    3    3      Cl   17  --   2.29764427E+02  1.75185918E+01  3.75670948E+00  7.75998248E+00
  4    4    4      Cl   17  --   2.32841511E+02  1.79540119E+01 -2.28644307E+00  7.81877205E+00
  5    5    5      Cl   17  --   2.32062530E+02  1.81740359E+01  1.02933514E+00  7.82033678E+00
  6    6    6      Cl   17  --   2.42975671E+02  1.75190443E+01  4.66714477E+00  7.82423970E+00
  7    7    7      Cl   17  --   2.41026558E+02  1.74506552E+01 -1.10811351E+01  7.82310540E+00
  8    8    8      Cl   17  --   2.29942394E+02  1.74517079E+01  1.58896285E+00  7.81717409E+00
  9    9    9      Cl   17  --   2.29253488E+02  1.75819549E+01  2.43379772E+00  7.81842158E+00
  10   10   10     Cl   17  --   2.41924110E+02  1.83387964E+01 -1.21464947E+00  7.76442439E+00
  11   11   11     Cl   17  --   2.33257179E+02  1.75650848E+01  1.06380603E+00  7.77689583E+00
  12   12   12     Cl   17  --   2.52430822E+02  1.75427814E+01  1.27454208E+00  7.82811600E+00
  13   13   13     Cl   17  --   2.33534009E+02  1.75989918E+01  1.27576946E+01  7.75864295E+00
  14   14   14     Cl   17  --   2.17679624E+02  1.81380311E+01  7.40733287E+00  7.76286954E+00
  15   15   15     Cl   17  --   2.26238367E+02  1.75608697E+01 -1.68490086E+01  7.75867658E+00
  16   16   16     Cl   17  --   2.23508045E+02  1.75706929E+01 -1.01665062E+00  7.75989225E+00
  17   17   17     Cl   17  --   2.32496525E+02  1.73935246E+01  5.71715880E+00  7.75998780E+00
  18   18   18     Cl   17  --   2.17883579E+02  1.73255024E+01 -7.54525223E+00  7.71715788E+00
  19   19   19     Cl   17  --   2.35222723E+02  1.74786132E+01 -6.65579215E-01  7.77520993E+00
  20   20   20     Cl   17  --   2.60715183E+02  1.76250686E+01 -7.27615530E+00  7.82609863E+00
  21   21   21     Cl   17  --   2.47160115E+02  1.73316448E+01  4.60450623E-01  7.76252385E+00
  22   22   22     Cl   17  --   2.41216749E+02  1.76579398E+01 -1.57862470E+00  7.82080139E+00
  23   23   23     Cl   17  --   2.32111586E+02  1.75117511E+01  1.25619797E+00  7.82150662E+00
  24   24   24     Cl   17  --   2.40224447E+02  1.76986055E+01 -1.19706892E+00  7.82186783E+00
  25   25   25     Cl   17  --   2.39589403E+02  1.89520546E+01 -1.35560167E+00  7.82238355E+00
  26   26   26     Cl   17  --   2.50575084E+02  2.00433994E+01 -6.20528832E+00  7.82583273E+00
  27   27   27     Cl   17  --   2.41729040E+02  1.76108489E+01 -1.66198366E+00  7.82317742E+00
  28   28   28     Cl   17  --   2.41811305E+02  1.74583718E+01  2.86170269E-01  7.75701075E+00
  29   29   29     Cl   17  --   2.42300741E+02  1.77467921E+01  3.24557218E-01  7.82943733E+00
  30   30   30     Cl   17  --   2.41804344E+02  1.76648198E+01 -1.46625652E-01  7.76499792E+00
  31   31   31     Cl   17  --   2.26723501E+02  1.74042816E+01  1.30870098E+01  7.75560041E+00
  32   32   32     Cl   17  --   2.24271785E+02  1.79486289E+01  5.22494351E+00  7.76734680E+00
  33   33   33     Cl   17  --   2.17584780E+02  1.80591118E+01 -1.95540976E+00  7.72211254E+00
  34   34   34     Cl   17  --   2.11369797E+02  1.78713510E+01 -9.69998763E-01  7.70870313E+00
  35   35   35     Cl   17  --   2.25715525E+02  1.73971743E+01 -1.16627553E+00  7.77148183E+00
  36   36   36     Cl   17  --   2.16978309E+02  1.73253388E+01 -1.34484999E+01  7.72083331E+00
  37   37   37     Ca   20  --   8.68664470E+01  1.82590856E+01  2.48028067E+00  8.41586623E+00
  38   38   38     Ca   20  --   8.78319069E+01  1.80766015E+01 -2.96194411E+00  8.41251530E+00
  39   39   39     Ca   20  --   8.73035984E+01  1.78703537E+01 -7.21557208E+00  8.41801224E+00
  40   40   40     Ca   20  --   8.76516475E+01  1.79638162E+01 -1.48941602E+00  8.41248741E+00
  41   41   41     Rb   37  --   1.98874156E+02  4.82174260E+01  4.05552474E+01  8.12276399E+00
  42   42   42     Rb   37  --   2.01666191E+02  3.49751626E+01 -1.19337518E-01  8.11720970E+00
  43   43   43     Rb   37  --   2.00480143E+02  4.66773447E+01 -4.32756459E+00  8.11725050E+00
  44   44   44     Rb   37  --   2.03594155E+02  3.51762241E+01  2.03867063E+00  8.11894371E+00
  45   45   45     Rb   37  --   2.02545638E+02  3.53130910E+01 -1.46690673E-01  8.11507017E+00
  46   46   46     Rb   37  --   2.04948736E+02  3.48282605E+01  1.20468185E+00  8.11700723E+00
  47   47   47     Rb   37  --   2.00171076E+02  3.51874546E+01  1.35903035E+00  8.12082749E+00
  48   48   48     Rb   37  --   2.00831178E+02  3.48582342E+01  1.74475348E+00  8.11701299E+00
  49   49   49     Rb   37  --   2.05132962E+02  3.58290813E+01  6.25985903E+00  8.11421120E+00
  50   50   50     Rb   37  --   2.04732895E+02  3.55365663E+01 -1.54483751E+00  8.11803168E+00
  51   51   51     Rb   37  --   2.01947208E+02  3.64320758E+01  5.63363385E+00  8.11578987E+00
  52   52   52     Rb   37  --   2.03367918E+02  3.49490666E+01  1.53324056E+00  8.11827452E+00
  53   53   53     Sr   38  --   1.22191626E+02  3.69825182E+01 -5.54788003E+00  8.39660001E+00
  54   54   54     Sr   38  --   1.21371951E+02  4.03138332E+01 -2.11734502E+01  8.40032308E+00
  55   55   55     Sr   38  --   1.21827974E+02  3.57652998E+01 -2.35390326E+00  8.39730923E+00
  56   56   56     Sr   38  --   1.22711389E+02  3.51150379E+01 -3.29081596E+00  8.39371334E+00
  57   57   57     Cd   48  --   1.06110796E+02  4.56835758E+01 -5.69576018E+00  1.07694591E+01
  58   58   58     Cd   48  --   1.06448057E+02  4.94552855E+01  2.04805213E+01  1.07700600E+01
  59   59   59     Cd   48  --   1.07215392E+02  4.53078668E+01  1.04796743E+00  1.07749847E+01
  60   60   60     Cd   48  --   1.06099776E+02  4.71756624E+01 -8.96961185E+00  1.07705809E+01
------------------------------------------------------------------------------------------------
  Sum                            1.21213442E+04  1.49470306E+03 -2.20055085E-11  4.87999999E+02
```

critic2 took 27.6 s, reading the grids included, with 16 threads (Intel(R) Xeon(R) Processor @ 2.80GHz).

The basins hold 488.000 of the cell's 488 valence electrons, and fill 1796.20 of its 1796.20 Å³. An atom's charge is the valence count that the calculation gives it, less the electrons N in its basin. Its radius is that of a sphere of the basin's volume.

| Site | Atoms | Fractional position | Valence | N | Charge (e) | Volume (Å³) | Radius (Å) |
| --- | --- | --- | --- | --- | --- | --- | --- |
| Rb1 | 1 | 0.147 0.983 0.688 | 9 | 8.123 | +0.877 | 29.47 | 1.92 |
| Rb2 | 1 | 0.002 0.986 0.009 | 9 | 8.117 | +0.883 | 29.88 | 1.93 |
| Rb3 | 1 | 0.340 0.989 0.334 | 9 | 8.117 | +0.883 | 29.71 | 1.92 |
| Rb4 | 1 | 0.098 0.502 0.316 | 9 | 8.119 | +0.881 | 30.17 | 1.93 |
| Rb5 | 1 | 0.744 0.512 0.000 | 9 | 8.115 | +0.885 | 30.01 | 1.93 |
| Rb6 | 1 | 0.927 0.514 0.663 | 9 | 8.117 | +0.883 | 30.37 | 1.94 |
| Rb7 | 1 | 0.621 0.989 0.676 | 9 | 8.121 | +0.879 | 29.66 | 1.92 |
| Rb8 | 1 | 0.490 0.986 0.013 | 9 | 8.117 | +0.883 | 29.76 | 1.92 |
| Rb9 | 1 | 0.829 0.993 0.334 | 9 | 8.114 | +0.886 | 30.40 | 1.94 |
| Rb10 | 1 | 0.596 0.499 0.316 | 9 | 8.118 | +0.882 | 30.34 | 1.93 |
| Rb11 | 1 | 0.248 0.511 0.995 | 9 | 8.116 | +0.884 | 29.93 | 1.93 |
| Rb12 | 1 | 0.436 0.511 0.653 | 9 | 8.118 | +0.882 | 30.14 | 1.93 |
| Sr1 | 1 | 0.202 0.250 0.833 | 10 | 8.397 | +1.603 | 18.11 | 1.63 |
| Sr2 | 1 | 0.133 0.744 0.499 | 10 | 8.400 | +1.600 | 17.99 | 1.63 |
| Sr3 | 1 | 0.699 0.249 0.835 | 10 | 8.397 | +1.603 | 18.05 | 1.63 |
| Sr4 | 1 | 0.883 0.252 0.500 | 10 | 8.394 | +1.606 | 18.18 | 1.63 |
| Ca1 | 1 | 0.383 0.238 0.496 | 10 | 8.416 | +1.584 | 12.87 | 1.45 |
| Ca2 | 1 | 0.541 0.248 0.168 | 10 | 8.412 | +1.588 | 13.02 | 1.46 |
| Ca3 | 1 | 0.793 0.747 0.168 | 10 | 8.418 | +1.582 | 12.94 | 1.46 |
| Ca4 | 1 | 0.044 0.245 0.164 | 10 | 8.412 | +1.588 | 12.99 | 1.46 |
| Cd1 | 1 | 0.293 0.747 0.162 | 12 | 10.770 | +1.230 | 15.72 | 1.55 |
| Cd2 | 1 | 0.948 0.750 0.836 | 12 | 10.770 | +1.230 | 15.77 | 1.56 |
| Cd3 | 1 | 0.451 0.749 0.833 | 12 | 10.775 | +1.225 | 15.89 | 1.56 |
| Cd4 | 1 | 0.628 0.751 0.499 | 12 | 10.771 | +1.229 | 15.72 | 1.55 |
| Cl1 | 1 | 0.673 0.996 0.173 | 7 | 7.829 | -0.829 | 36.04 | 2.05 |
| Cl2 | 1 | 0.503 0.989 0.483 | 7 | 7.761 | -0.761 | 34.43 | 2.02 |
| Cl3 | 1 | 0.338 0.987 0.846 | 7 | 7.760 | -0.760 | 34.05 | 2.01 |
| Cl4 | 1 | 0.198 0.249 0.004 | 7 | 7.819 | -0.819 | 34.50 | 2.02 |
| Cl5 | 1 | 0.275 0.239 0.208 | 7 | 7.820 | -0.820 | 34.39 | 2.02 |
| Cl6 | 1 | 0.927 0.241 0.893 | 7 | 7.824 | -0.824 | 36.01 | 2.05 |
| Cl7 | 1 | 0.240 0.219 0.660 | 7 | 7.823 | -0.823 | 35.72 | 2.04 |
| Cl8 | 1 | 0.162 0.259 0.440 | 7 | 7.817 | -0.817 | 34.07 | 2.01 |
| Cl9 | 1 | 0.528 0.254 0.332 | 7 | 7.818 | -0.818 | 33.97 | 2.01 |
| Cl10 | 1 | 0.061 0.511 0.847 | 7 | 7.764 | -0.764 | 35.85 | 2.05 |
| Cl11 | 1 | 0.418 0.502 0.166 | 7 | 7.777 | -0.777 | 34.57 | 2.02 |
| Cl12 | 1 | 0.256 0.486 0.509 | 7 | 7.828 | -0.828 | 37.41 | 2.07 |
| Cl13 | 1 | 0.840 0.771 0.535 | 7 | 7.759 | -0.759 | 34.61 | 2.02 |
| Cl14 | 1 | 0.065 0.738 0.134 | 7 | 7.763 | -0.763 | 32.26 | 1.97 |
| Cl15 | 1 | 0.092 0.729 0.677 | 7 | 7.759 | -0.759 | 33.53 | 2.00 |
| Cl16 | 1 | 0.824 0.760 0.999 | 7 | 7.760 | -0.760 | 33.12 | 1.99 |
| Cl17 | 1 | 0.163 0.751 0.323 | 7 | 7.760 | -0.760 | 34.45 | 2.02 |
| Cl18 | 1 | 0.718 0.738 0.806 | 7 | 7.717 | -0.717 | 32.29 | 1.98 |
| Cl19 | 1 | 0.165 0.991 0.161 | 7 | 7.775 | -0.775 | 34.86 | 2.03 |
| Cl20 | 1 | 0.050 0.996 0.504 | 7 | 7.826 | -0.826 | 38.63 | 2.10 |
| Cl21 | 1 | 0.818 0.987 0.824 | 7 | 7.763 | -0.763 | 36.63 | 2.06 |
| Cl22 | 1 | 0.546 0.244 0.006 | 7 | 7.821 | -0.821 | 35.74 | 2.04 |
| Cl23 | 1 | 0.809 0.253 0.124 | 7 | 7.822 | -0.822 | 34.40 | 2.02 |
| Cl24 | 1 | 0.475 0.262 0.771 | 7 | 7.822 | -0.822 | 35.60 | 2.04 |
| Cl25 | 1 | 0.875 0.260 0.671 | 7 | 7.822 | -0.822 | 35.50 | 2.04 |
| Cl26 | 1 | 0.614 0.228 0.541 | 7 | 7.826 | -0.826 | 37.13 | 2.07 |
| Cl27 | 1 | 0.896 0.245 0.328 | 7 | 7.823 | -0.823 | 35.82 | 2.04 |
| Cl28 | 1 | 0.557 0.513 0.832 | 7 | 7.757 | -0.757 | 35.83 | 2.05 |
| Cl29 | 1 | 0.916 0.498 0.163 | 7 | 7.829 | -0.829 | 35.91 | 2.05 |
| Cl30 | 1 | 0.757 0.513 0.513 | 7 | 7.765 | -0.765 | 35.83 | 2.05 |
| Cl31 | 1 | 0.425 0.721 0.460 | 7 | 7.756 | -0.756 | 33.60 | 2.00 |
| Cl32 | 1 | 0.521 0.754 0.192 | 7 | 7.767 | -0.767 | 33.23 | 1.99 |
| Cl33 | 1 | 0.484 0.768 0.667 | 7 | 7.722 | -0.722 | 32.24 | 1.97 |
| Cl34 | 1 | 0.418 0.741 0.000 | 7 | 7.709 | -0.709 | 31.32 | 1.96 |
| Cl35 | 1 | 0.770 0.736 0.335 | 7 | 7.771 | -0.771 | 33.45 | 2.00 |
| Cl36 | 1 | 0.179 0.764 0.864 | 7 | 7.721 | -0.721 | 32.15 | 1.97 |

For an error bar the charges were found again in r²SCAN with lighter settings: 500 eV, a 1×1×1 mesh, a grid of 128×144×200 points and no rVV10.

```
* Integrated atomic properties
# Integrable properties 1 to 4
# Id   cp   ncp   Name  Z   mult     Volume            Pop             Lap          electrons
  1    1    1      Cl   17  --   2.42808804E+02  1.72518073E+01 -2.16228815E+00  7.82905614E+00
  2    2    2      Cl   17  --   2.31932146E+02  1.69904580E+01 -8.98435041E-01  7.76038242E+00
  3    3    3      Cl   17  --   2.29492718E+02  1.77125713E+01  1.62056054E+00  7.76223492E+00
  4    4    4      Cl   17  --   2.32778229E+02  1.78759658E+01  4.83506018E+00  7.81893816E+00
  5    5    5      Cl   17  --   2.32187295E+02  1.71412320E+01 -2.83266953E+00  7.82337299E+00
  6    6    6      Cl   17  --   2.43101990E+02  1.71415696E+01  2.69883273E-02  7.82776242E+00
  7    7    7      Cl   17  --   2.41054429E+02  1.74769587E+01  1.53384400E+00  7.82351228E+00
  8    8    8      Cl   17  --   2.30075842E+02  1.79501513E+01 -2.50889946E+00  7.82080874E+00
  9    9    9      Cl   17  --   2.29221897E+02  1.70930813E+01 -2.03274154E-01  7.81857286E+00
  10   10   10     Cl   17  --   2.41639760E+02  1.71167108E+01  9.09183805E-01  7.76675423E+00
  11   11   11     Cl   17  --   2.32856255E+02  1.75904356E+01  9.55338159E-01  7.77621558E+00
  12   12   12     Cl   17  --   2.51995641E+02  1.77369748E+01  1.76395777E-01  7.82839658E+00
  13   13   13     Cl   17  --   2.33759027E+02  1.76373079E+01 -2.16044247E+01  7.76163194E+00
  14   14   14     Cl   17  --   2.17834979E+02  1.73275836E+01  2.23010432E+00  7.76535093E+00
  15   15   15     Cl   17  --   2.26220780E+02  1.76075378E+01 -6.51972942E-01  7.75885372E+00
  16   16   16     Cl   17  --   2.23547148E+02  1.73418340E+01 -1.41300862E+00  7.75997214E+00
  17   17   17     Cl   17  --   2.32508650E+02  1.80311413E+01  4.21335015E+00  7.75975402E+00
  18   18   18     Cl   17  --   2.18101549E+02  1.82175214E+01  6.24454930E+00  7.71824556E+00
  19   19   19     Cl   17  --   2.34817688E+02  1.79812036E+01 -1.85568234E-01  7.77472942E+00
  20   20   20     Cl   17  --   2.60320632E+02  1.74065041E+01 -4.02700992E+00  7.82667919E+00
  21   21   21     Cl   17  --   2.46881078E+02  1.76881823E+01  6.65689189E-01  7.76504486E+00
  22   22   22     Cl   17  --   2.41169447E+02  1.84736189E+01  1.26205890E+00  7.82093134E+00
  23   23   23     Cl   17  --   2.32220566E+02  1.74985550E+01  1.86071965E+00  7.82463589E+00
  24   24   24     Cl   17  --   2.40338857E+02  1.77879046E+01 -2.50528834E+00  7.82575132E+00
  25   25   25     Cl   17  --   2.39617388E+02  1.74999909E+01  1.71498694E+00  7.82300330E+00
  26   26   26     Cl   17  --   2.50690191E+02  1.73831684E+01 -3.07281684E+00  7.82865458E+00
  27   27   27     Cl   17  --   2.41708732E+02  1.71859079E+01  1.34713836E+01  7.82353628E+00
  28   28   28     Cl   17  --   2.41487827E+02  1.72501784E+01  9.61471341E-01  7.75921621E+00
  29   29   29     Cl   17  --   2.41903393E+02  1.72515281E+01  1.03513220E+00  7.82964046E+00
  30   30   30     Cl   17  --   2.41415216E+02  1.76691417E+01  3.18177818E-01  7.76406271E+00
  31   31   31     Cl   17  --   2.26911718E+02  1.78222916E+01 -3.51690661E+01  7.75860779E+00
  32   32   32     Cl   17  --   2.24398616E+02  1.69920245E+01  3.14372957E+00  7.76975207E+00
  33   33   33     Cl   17  --   2.17595737E+02  1.71204211E+01  4.00951203E+00  7.72232623E+00
  34   34   34     Cl   17  --   2.11406941E+02  1.74199688E+01  1.51933391E+00  7.70823110E+00
  35   35   35     Cl   17  --   2.25742766E+02  1.75871936E+01  1.14460382E+01  7.77149101E+00
  36   36   36     Cl   17  --   2.17115886E+02  2.01448079E+01  1.35885596E+01  7.72148397E+00
  37   37   37     Ca   20  --   8.70328197E+01  1.79859859E+01 -2.29260845E+00  8.41403987E+00
  38   38   38     Ca   20  --   8.79932952E+01  1.79976256E+01  1.20948503E+00  8.41068462E+00
  39   39   39     Ca   20  --   8.75768012E+01  1.75066325E+01  2.08460680E+00  8.42115289E+00
  40   40   40     Ca   20  --   8.78307672E+01  1.87613915E+01  7.84901031E-03  8.41068495E+00
  41   41   41     Rb   37  --   1.99040564E+02  3.44619362E+01 -4.47624808E+00  8.12105797E+00
  42   42   42     Rb   37  --   2.01784781E+02  4.06765440E+01  2.52395787E+00  8.11547309E+00
  43   43   43     Rb   37  --   2.00622197E+02  3.45269858E+01 -4.45849852E-01  8.11563074E+00
  44   44   44     Rb   37  --   2.03747273E+02  3.46873202E+01 -3.88692749E+00  8.11703691E+00
  45   45   45     Rb   37  --   2.02718370E+02  3.84331637E+01 -1.90240828E+00  8.11336371E+00
  46   46   46     Rb   37  --   2.05133493E+02  3.45465333E+01  1.57224583E-01  8.11525735E+00
  47   47   47     Rb   37  --   2.00321469E+02  3.45865359E+01  8.84045829E-02  8.11921978E+00
  48   48   48     Rb   37  --   2.00974503E+02  3.45284867E+01 -5.74325339E+00  8.11522245E+00
  49   49   49     Rb   37  --   2.05266881E+02  4.16660265E+01 -2.21916548E+01  8.11234652E+00
  50   50   50     Rb   37  --   2.04838432E+02  3.48251213E+01  1.05637966E-01  8.11599581E+00
  51   51   51     Rb   37  --   2.02106569E+02  3.45497932E+01 -3.49797127E+00  8.11402658E+00
  52   52   52     Rb   37  --   2.03572661E+02  3.44457720E+01 -1.93023009E+00  8.11661426E+00
  53   53   53     Sr   38  --   1.22156795E+02  3.50805349E+01  2.33220931E+00  8.39161317E+00
  54   54   54     Sr   38  --   1.21551856E+02  5.48253202E+01  5.97279757E+01  8.40164959E+00
  55   55   55     Sr   38  --   1.21826828E+02  3.52529070E+01  5.84644512E-02  8.39244622E+00
  56   56   56     Sr   38  --   1.22758007E+02  3.56308639E+01  6.17692853E-01  8.39057024E+00
  57   57   57     Cd   48  --   1.06051567E+02  4.42559276E+01 -6.96440303E+00  1.07674482E+01
  58   58   58     Cd   48  --   1.06394825E+02  4.51625389E+01 -9.82816203E+00  1.07687812E+01
  59   59   59     Cd   48  --   1.07182927E+02  4.48593703E+01 -9.59377270E+00  1.07738951E+01
  60   60   60     Cd   48  --   1.06000710E+02  4.54352957E+01  3.33253591E+00  1.07681949E+01
------------------------------------------------------------------------------------------------
  Sum                            1.21213442E+04  1.47809205E+03 -2.75126588E-11  4.87999999E+02
```

critic2 took 18.3 s, reading the grids included, with 16 threads (AMD EPYC).

Then they were found with those settings in the hybrid HSE06.

```
       N       E                     dE             d eps       ncg     rms          rms(c)
DAV:   1    -0.322632046485E+03   -0.32263E+03   -0.58704E+00   752   0.874E+00    0.209E+01
DAV:   2    -0.322690652483E+03   -0.58606E-01   -0.39176E-01   880   0.190E+00    0.184E+01
DAV:   3    -0.322690113140E+03    0.53934E-03   -0.46645E-02   864   0.489E-01    0.152E+01
DAV:   4    -0.322688795812E+03    0.13173E-02   -0.11851E-02   608   0.240E-01    0.116E+01
DAV:   5    -0.322688247371E+03    0.54844E-03   -0.38951E-03   448   0.182E-01    0.882E+00
DAV:   6    -0.322688028563E+03    0.21881E-03   -0.16921E-03   400   0.201E-01    0.663E+00
DAV:   7    -0.322687980114E+03    0.48448E-04   -0.14681E-03   368   0.181E-01    0.499E+00
DAV:   8    -0.322688040711E+03   -0.60597E-04   -0.11858E-03   368   0.189E-01    0.375E+00
DAV:   9    -0.322688125941E+03   -0.85230E-04   -0.95701E-04   368   0.156E-01    0.282E+00
DAV:  10    -0.322688205355E+03   -0.79414E-04   -0.69849E-04   368   0.149E-01    0.212E+00
DAV:  11    -0.322688266802E+03   -0.61447E-04   -0.49167E-04   368   0.117E-01    0.159E+00
DAV:  12    -0.322688310442E+03   -0.43640E-04   -0.33541E-04   368   0.105E-01    0.119E+00
DAV:  13    -0.322688339357E+03   -0.28915E-04   -0.22109E-04   368   0.817E-02    0.892E-01
DAV:  14    -0.322688358282E+03   -0.18925E-04   -0.14884E-04   320   0.711E-02
   1 F= -.32268836E+03 E0= -.32268836E+03  d E =-.130753E-12
```

```
* Integrated atomic properties
# Integrable properties 1 to 4
# Id   cp   ncp   Name  Z   mult     Volume            Pop             Lap          electrons
  1    1    1      Cl   17  --   2.42710702E+02  1.72552808E+01 -2.22776406E+00  7.83270380E+00
  2    2    2      Cl   17  --   2.31868049E+02  1.69928419E+01 -9.08954608E-01  7.76273254E+00
  3    3    3      Cl   17  --   2.29394132E+02  1.77136210E+01  1.55786539E+00  7.76326667E+00
  4    4    4      Cl   17  --   2.32667077E+02  1.78781331E+01  4.83521336E+00  7.82121050E+00
  5    5    5      Cl   17  --   2.32062491E+02  1.71442382E+01 -2.83249974E+00  7.82649912E+00
  6    6    6      Cl   17  --   2.42881571E+02  1.71415339E+01  8.12551641E-02  7.82788064E+00
  7    7    7      Cl   17  --   2.40937495E+02  1.74791668E+01  1.47444234E+00  7.82581296E+00
  8    8    8      Cl   17  --   2.29904094E+02  1.79516567E+01 -2.46611998E+00  7.82240651E+00
  9    9    9      Cl   17  --   2.29114647E+02  1.70963660E+01 -1.14133367E-01  7.82194763E+00
  10   10   10     Cl   17  --   2.41534588E+02  1.71178652E+01  8.88179430E-01  7.76793254E+00
  11   11   11     Cl   17  --   2.32771540E+02  1.75932006E+01  9.84089605E-01  7.77903499E+00
  12   12   12     Cl   17  --   2.51881625E+02  1.77393475E+01  2.52174038E-01  7.83091111E+00
  13   13   13     Cl   17  --   2.33590979E+02  1.76375338E+01 -2.14975631E+01  7.76191493E+00
  14   14   14     Cl   17  --   2.17731919E+02  1.73292929E+01  2.39309902E+00  7.76707408E+00
  15   15   15     Cl   17  --   2.26074866E+02  1.76083345E+01 -5.97106500E-01  7.75962603E+00
  16   16   16     Cl   17  --   2.23462834E+02  1.73442600E+01 -1.83523358E+00  7.76236897E+00
  17   17   17     Cl   17  --   2.32363780E+02  1.80319481E+01  4.25942301E+00  7.76062117E+00
  18   18   18     Cl   17  --   2.18028892E+02  1.82190863E+01  6.47007638E+00  7.71980025E+00
  19   19   19     Cl   17  --   2.34741180E+02  1.79839516E+01 -2.58985479E-01  7.77754209E+00
  20   20   20     Cl   17  --   2.60209170E+02  1.74073380E+01 -3.98294815E+00  7.82772517E+00
  21   21   21     Cl   17  --   2.46787240E+02  1.76894565E+01  6.13387881E-01  7.76635214E+00
  22   22   22     Cl   17  --   2.41044097E+02  1.84757675E+01  1.33239511E+00  7.82324073E+00
  23   23   23     Cl   17  --   2.32106757E+02  1.75017352E+01  1.78399305E+00  7.82793515E+00
  24   24   24     Cl   17  --   2.40107828E+02  1.77877144E+01 -2.34466606E+00  7.82569827E+00
  25   25   25     Cl   17  --   2.39435260E+02  1.75004030E+01  1.77030466E+00  7.82353468E+00
  26   26   26     Cl   17  --   2.50538694E+02  1.73851764E+01 -3.03448431E+00  7.83079685E+00
  27   27   27     Cl   17  --   2.41553411E+02  1.71878021E+01  1.34151057E+01  7.82558922E+00
  28   28   28     Cl   17  --   2.41401481E+02  1.72513657E+01  8.99597052E-01  7.76039492E+00
  29   29   29     Cl   17  --   2.41800187E+02  1.72549734E+01  1.04889086E+00  7.83324758E+00
  30   30   30     Cl   17  --   2.41295122E+02  1.76703395E+01  2.83633134E-01  7.76528587E+00
  31   31   31     Cl   17  --   2.26754921E+02  1.78224686E+01 -3.43173201E+01  7.75878866E+00
  32   32   32     Cl   17  --   2.24300154E+02  1.69940948E+01  3.28371022E+00  7.77180935E+00
  33   33   33     Cl   17  --   2.17579515E+02  1.71223163E+01  4.01946253E+00  7.72420182E+00
  34   34   34     Cl   17  --   2.11353869E+02  1.74213716E+01  1.52630496E+00  7.70960068E+00
  35   35   35     Cl   17  --   2.25666372E+02  1.75898801E+01  1.11780065E+01  7.77418754E+00
  36   36   36     Cl   17  --   2.17066230E+02  2.01464667E+01  1.38206950E+01  7.72316827E+00
  37   37   37     Ca   20  --   8.69095013E+01  1.79761781E+01 -2.18804857E+00  8.40415550E+00
  38   38   38     Ca   20  --   8.78715900E+01  1.79876502E+01  1.27217226E+00  8.40067752E+00
  39   39   39     Ca   20  --   8.74424513E+01  1.74959193E+01  2.07011578E+00  8.41031301E+00
  40   40   40     Ca   20  --   8.77095100E+01  1.87515448E+01  5.97022877E-02  8.40075264E+00
  41   41   41     Rb   37  --   1.99513985E+02  3.44618778E+01 -4.37838543E+00  8.12085936E+00
  42   42   42     Rb   37  --   2.02305205E+02  4.06764105E+01  2.72556152E+00  8.11530253E+00
  43   43   43     Rb   37  --   2.01086736E+02  3.45268047E+01 -3.91422072E-01  8.11538086E+00
  44   44   44     Rb   37  --   2.04306681E+02  3.46872783E+01 -3.84852864E+00  8.11697216E+00
  45   45   45     Rb   37  --   2.03221668E+02  3.84327979E+01 -1.78165356E+00  8.11301773E+00
  46   46   46     Rb   37  --   2.05701858E+02  3.45462667E+01  1.23653628E-01  8.11496588E+00
  47   47   47     Rb   37  --   2.00855398E+02  3.45864289E+01  1.04501618E-01  8.11901034E+00
  48   48   48     Rb   37  --   2.01461379E+02  3.45282926E+01 -5.63441130E+00  8.11495010E+00
  49   49   49     Rb   37  --   2.05804184E+02  4.16658546E+01 -2.21749533E+01  8.11212306E+00
  50   50   50     Rb   37  --   2.05413491E+02  3.48250272E+01  5.31564606E-02  8.11589754E+00
  51   51   51     Rb   37  --   2.02600783E+02  3.45494989E+01 -3.53435721E+00  8.11371930E+00
  52   52   52     Rb   37  --   2.04115560E+02  3.44456358E+01 -1.93661546E+00  8.11637435E+00
  53   53   53     Sr   38  --   1.22118817E+02  3.50789733E+01  2.13493426E+00  8.38982368E+00
  54   54   54     Sr   38  --   1.21500573E+02  5.48233601E+01  5.86251341E+01  8.39936244E+00
  55   55   55     Sr   38  --   1.21783749E+02  3.52514071E+01 -2.15835446E-02  8.39069765E+00
  56   56   56     Sr   38  --   1.22706978E+02  3.56292102E+01  6.29955158E-01  8.38872207E+00
  57   57   57     Cd   48  --   1.05714373E+02  4.42527929E+01 -7.28537244E+00  1.07642297E+01
  58   58   58     Cd   48  --   1.06023026E+02  4.51588713E+01 -1.01128626E+01  1.07650067E+01
  59   59   59     Cd   48  --   1.06790249E+02  4.48550264E+01 -9.68249739E+00  1.07693752E+01
  60   60   60     Cd   48  --   1.05663693E+02  4.54326159E+01  3.41827911E+00  1.07654667E+01
------------------------------------------------------------------------------------------------
  Sum                            1.21213442E+04  1.47809205E+03 -3.13451487E-11  4.87999999E+02
```

The error bar is the root of the sum of the squares of the two changes in each element's mean. It covers the settings and the choice between these two functionals, and not the choice of how to divide space.

| Element | First run (e) | Lighter settings (e) | HSE06 (e) | ± |
| --- | --- | --- | --- | --- |
| Rb | +0.882 | +0.884 | +0.884 | 0.002 |
| Sr | +1.603 | +1.606 | +1.608 | 0.003 |
| Ca | +1.585 | +1.586 | +1.596 | 0.010 |
| Cd | +1.229 | +1.230 | +1.234 | 0.004 |
| Cl | -0.785 | -0.786 | -0.788 | 0.002 |

Hirshfeld's rule divides space otherwise. It shares the density at each point among the atoms in proportion to their free, neutral densities, and usually gives smaller charges. Here it was applied to the smooth valence density of the first run.

```
* Integrated atomic properties
# Integrable properties 1 to 4
# Id   cp   ncp   Name  Z   mult     Volume            Pop             Lap          electrons
  1    1    1      Cl   17  --   1.64039086E+02  1.69562529E+01 -1.50123558E+00  7.17794229E+00
  2    2    2      Cl   17  --   1.64177062E+02  1.70985403E+01 -1.24303564E+00  7.19162006E+00
  3    3    3      Cl   17  --   1.62881681E+02  1.69516844E+01 -1.25086973E+00  7.19479365E+00
  4    4    4      Cl   17  --   1.60575759E+02  1.73275158E+01 -1.44724012E+00  7.19819899E+00
  5    5    5      Cl   17  --   1.59985838E+02  1.75345761E+01 -1.46356511E+00  7.18733624E+00
  6    6    6      Cl   17  --   1.62947494E+02  1.68952064E+01 -1.45286778E+00  7.20557926E+00
  7    7    7      Cl   17  --   1.63105410E+02  1.68177896E+01 -1.45660185E+00  7.19601023E+00
  8    8    8      Cl   17  --   1.59893743E+02  1.68331498E+01 -1.41984074E+00  7.20450962E+00
  9    9    9      Cl   17  --   1.59422184E+02  1.69449540E+01 -1.44906880E+00  7.18798934E+00
  10   10   10     Cl   17  --   1.66859745E+02  1.77752985E+01 -1.24999086E+00  7.20250071E+00
  11   11   11     Cl   17  --   1.64362507E+02  1.69856982E+01 -1.27826243E+00  7.20015556E+00
  12   12   12     Cl   17  --   1.66512120E+02  1.68998345E+01 -1.48256840E+00  7.19104941E+00
  13   13   13     Cl   17  --   1.64214385E+02  1.70412846E+01 -1.22407673E+00  7.20255527E+00
  14   14   14     Cl   17  --   1.58816845E+02  1.75690150E+01 -1.24466888E+00  7.19654401E+00
  15   15   15     Cl   17  --   1.62513650E+02  1.70066164E+01 -1.22217242E+00  7.20618112E+00
  16   16   16     Cl   17  --   1.61758752E+02  1.70040335E+01 -1.23240938E+00  7.19572096E+00
  17   17   17     Cl   17  --   1.64233470E+02  1.68335829E+01 -1.23250447E+00  7.20171095E+00
  18   18   18     Cl   17  --   1.64513997E+02  1.68399450E+01 -1.00678365E+00  7.23047624E+00
  19   19   19     Cl   17  --   1.65221927E+02  1.69002723E+01 -1.27222579E+00  7.19942207E+00
  20   20   20     Cl   17  --   1.68896655E+02  1.69966869E+01 -1.47095346E+00  7.20284860E+00
  21   21   21     Cl   17  --   1.68900775E+02  1.67672480E+01 -1.23764815E+00  7.19956476E+00
  22   22   22     Cl   17  --   1.62960227E+02  1.70285178E+01 -1.44976641E+00  7.19720904E+00
  23   23   23     Cl   17  --   1.60589407E+02  1.68705526E+01 -1.45763166E+00  7.18676022E+00
  24   24   24     Cl   17  --   1.62160507E+02  1.70795792E+01 -1.44504696E+00  7.20803380E+00
  25   25   25     Cl   17  --   1.62640103E+02  1.83360196E+01 -1.46207878E+00  7.21146062E+00
  26   26   26     Cl   17  --   1.66093999E+02  1.94103273E+01 -1.49519741E+00  7.19840933E+00
  27   27   27     Cl   17  --   1.63163773E+02  1.69786028E+01 -1.45614147E+00  7.19677969E+00
  28   28   28     Cl   17  --   1.67731223E+02  1.68965364E+01 -1.23034285E+00  7.19647163E+00
  29   29   29     Cl   17  --   1.63664632E+02  1.70896026E+01 -1.50487192E+00  7.17876586E+00
  30   30   30     Cl   17  --   1.66745096E+02  1.71032040E+01 -1.23710534E+00  7.20489777E+00
  31   31   31     Cl   17  --   1.62713311E+02  1.68486897E+01 -1.21491769E+00  7.20155369E+00
  32   32   32     Cl   17  --   1.61379593E+02  1.73718483E+01 -1.26753797E+00  7.19328122E+00
  33   33   33     Cl   17  --   1.63626134E+02  1.75651260E+01 -1.05027221E+00  7.22745026E+00
  34   34   34     Cl   17  --   1.61327770E+02  1.73834480E+01 -1.01293975E+00  7.21949060E+00
  35   35   35     Cl   17  --   1.62604588E+02  1.68305178E+01 -1.24154468E+00  7.20769387E+00
  36   36   36     Cl   17  --   1.63633443E+02  1.68352134E+01 -1.02287759E+00  7.22984491E+00
  37   37   37     Ca   20  --   2.32778193E+02  1.96167769E+01  2.97457337E+00  9.75825211E+00
  38   38   38     Ca   20  --   2.31045063E+02  1.94303217E+01  2.95821700E+00  9.75120478E+00
  39   39   39     Ca   20  --   2.27966953E+02  1.92349512E+01  2.99105118E+00  9.76699086E+00
  40   40   40     Ca   20  --   2.31398580E+02  1.93176563E+01  2.95809722E+00  9.75127857E+00
  41   41   41     Rb   37  --   2.90034218E+02  4.88403399E+01  1.59982325E+00  8.73851875E+00
  42   42   42     Rb   37  --   2.90309198E+02  3.55984284E+01  1.60529314E+00  8.73386489E+00
  43   43   43     Rb   37  --   2.88164077E+02  4.72916482E+01  1.57020446E+00  8.72550394E+00
  44   44   44     Rb   37  --   2.91946892E+02  3.57819994E+01  1.54023834E+00  8.71884887E+00
  45   45   45     Rb   37  --   2.91929360E+02  3.59378736E+01  1.61581702E+00  8.73316166E+00
  46   46   46     Rb   37  --   2.96920837E+02  3.54400688E+01  1.56853456E+00  8.72212867E+00
  47   47   47     Rb   37  --   2.92849191E+02  3.58133067E+01  1.61582400E+00  8.73945530E+00
  48   48   48     Rb   37  --   2.90238489E+02  3.54844121E+01  1.61930937E+00  8.73650580E+00
  49   49   49     Rb   37  --   2.93706871E+02  3.64347866E+01  1.54335652E+00  8.71408714E+00
  50   50   50     Rb   37  --   2.93203267E+02  3.61398638E+01  1.53226016E+00  8.71559290E+00
  51   51   51     Rb   37  --   2.91684627E+02  3.70586921E+01  1.62445914E+00  8.73557080E+00
  52   52   52     Rb   37  --   2.95940846E+02  3.55638659E+01  1.57720247E+00  8.72629084E+00
  53   53   53     Sr   38  --   2.83757915E+02  3.82982286E+01  3.04757165E+00  9.70205239E+00
  54   54   54     Sr   38  --   2.86383771E+02  4.16404208E+01  3.08298278E+00  9.71627358E+00
  55   55   55     Sr   38  --   2.87900573E+02  3.70822301E+01  3.04727976E+00  9.70397802E+00
  56   56   56     Sr   38  --   2.90806258E+02  3.64282413E+01  3.06023789E+00  9.69679507E+00
  57   57   57     Cd   48  --   1.63120226E+02  4.64425448E+01  1.05918233E+00  1.15431617E+01
  58   58   58     Cd   48  --   1.65005175E+02  5.02171255E+01  1.06261046E+00  1.15463238E+01
  59   59   59     Cd   48  --   1.65102721E+02  4.60644286E+01  1.06895269E+00  1.15459383E+01
  60   60   60     Cd   48  --   1.64284012E+02  4.79378755E+01  1.06378389E+00  1.15474086E+01
------------------------------------------------------------------------------------------------
  Sum                            1.21213442E+04  1.49470306E+03  1.25224808E-09  4.87999999E+02
```

critic2 took 56.0 s, reading the grids included, with 16 threads (Intel(R) Xeon(R) Processor @ 2.80GHz).

| Element | Valence | Mean N | Hirshfeld charge (e) | Bader charge (e) |
| --- | --- | --- | --- | --- |
| Rb | 9 | 8.728 | +0.272 | +0.882 |
| Sr | 10 | 9.705 | +0.295 | +1.603 |
| Ca | 10 | 9.757 | +0.243 | +1.585 |
| Cd | 12 | 11.546 | +0.454 | +1.229 |
| Cl | 7 | 7.201 | -0.201 | -0.785 |

The nominal charges are oxidation states that were assumed with the composition, and not calculated, so they need not be this structure's. Against them the mean Bader charges are Rb +0.88 for +1 (88%), Sr +1.60 for +2 (80%), Ca +1.59 for +2 (79%), Cd +1.23 for +2 (61%) and Cl -0.78 for -1 (78%).

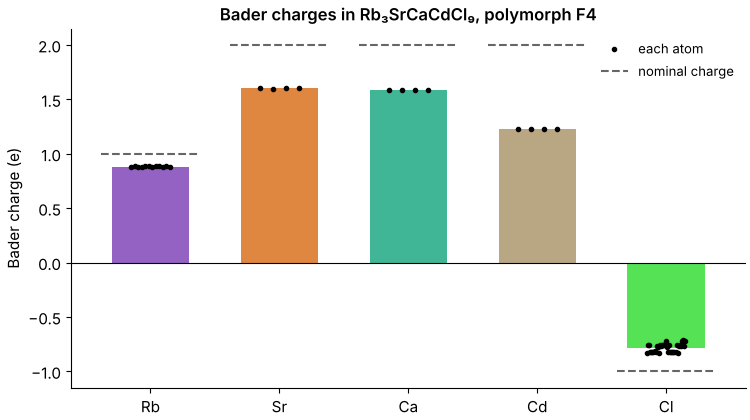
Ordering F4-1518 (P1). The Bader charge of each atom (dots) and each element's mean (bars), with the assumed nominal charges (dashed).

Neighbours are pairs with no third atom in the sphere that they span, and within 1.2 times either atom's nearest distance, with each distance scaled by the two covalent radii. A contact with under a fifth of the density of the densest one between the same elements is left out, as is one whose line dips twice. Along each pair's straight line the density of all electrons was interpolated, and its least value found. That lies close to the bond critical point of an unbent bond. It is low where closed shells touch, and higher where electrons are shared. Its place divides the distance into two radii.

| Pair | Distance (Å) | In the cell | Least density (e/Å³) | First radius (Å) | Second radius (Å) |
| --- | --- | --- | --- | --- | --- |
| Cd3–Cl28 | 2.567 | 1 | 0.339 | 1.23 | 1.33 |
| Cd4–Cl31 | 2.576 | 1 | 0.333 | 1.24 | 1.34 |
| Cd2–Cl21 | 2.588 | 1 | 0.324 | 1.24 | 1.35 |
| Cd3–Cl3 | 2.588 | 1 | 0.324 | 1.24 | 1.35 |
| Cd4–Cl13 | 2.588 | 1 | 0.324 | 1.24 | 1.35 |
| Cd4–Cl30 | 2.592 | 1 | 0.321 | 1.24 | 1.35 |
| Cd1–Cl17 | 2.595 | 1 | 0.319 | 1.25 | 1.35 |
| Cd4–Cl2 | 2.595 | 1 | 0.318 | 1.25 | 1.35 |
| Cd2–Cl10 | 2.596 | 1 | 0.318 | 1.25 | 1.35 |
| Cd2–Cl15 | 2.597 | 1 | 0.318 | 1.25 | 1.35 |
| Cd1–Cl34 | 2.599 | 1 | 0.316 | 1.25 | 1.35 |
| Cd2–Cl16 | 2.608 | 1 | 0.309 | 1.25 | 1.36 |
| Cd1–Cl14 | 2.617 | 1 | 0.303 | 1.26 | 1.36 |
| Cd1–Cl32 | 2.634 | 1 | 0.293 | 1.26 | 1.37 |
| Cd3–Cl18 | 2.645 | 1 | 0.286 | 1.27 | 1.38 |
| Cd1–Cl19 | 2.651 | 1 | 0.283 | 1.27 | 1.38 |
| Cd1–Cl11 | 2.658 | 1 | 0.278 | 1.28 | 1.38 |
| Cd3–Cl36 | 2.661 | 1 | 0.277 | 1.28 | 1.38 |
| Cd3–Cl33 | 2.661 | 1 | 0.277 | 1.28 | 1.38 |
| Cd4–Cl35 | 2.667 | 1 | 0.272 | 1.28 | 1.39 |
| Cd2–Cl18 | 2.676 | 1 | 0.266 | 1.28 | 1.39 |
| Cd3–Cl34 | 2.680 | 1 | 0.263 | 1.29 | 1.39 |
| Cd2–Cl36 | 2.688 | 1 | 0.261 | 1.29 | 1.40 |
| Cd4–Cl33 | 2.711 | 1 | 0.248 | 1.30 | 1.41 |
| Sr2–Cl20 | 2.780 | 1 | 0.220 | 1.33 | 1.45 |
| Sr3–Cl24 | 2.792 | 1 | 0.215 | 1.34 | 1.45 |
| Sr1–Cl24 | 2.795 | 1 | 0.214 | 1.34 | 1.45 |
| Sr1–Cl6 | 2.797 | 1 | 0.213 | 1.34 | 1.45 |
| Sr3–Cl6 | 2.801 | 1 | 0.211 | 1.34 | 1.46 |
| Sr3–Cl25 | 2.802 | 1 | 0.211 | 1.34 | 1.46 |
| Sr2–Cl12 | 2.804 | 1 | 0.208 | 1.35 | 1.46 |
| Sr4–Cl20 | 2.810 | 1 | 0.204 | 1.35 | 1.46 |
| Sr3–Cl22 | 2.811 | 1 | 0.206 | 1.35 | 1.46 |
| Sr4–Cl25 | 2.816 | 1 | 0.204 | 1.35 | 1.46 |
| Sr1–Cl4 | 2.817 | 1 | 0.204 | 1.35 | 1.46 |
| Sr4–Cl8 | 2.817 | 1 | 0.204 | 1.35 | 1.46 |
| Sr2–Cl13 | 2.822 | 1 | 0.198 | 1.35 | 1.47 |
| Sr2–Cl31 | 2.829 | 1 | 0.196 | 1.36 | 1.47 |
| Sr2–Cl17 | 2.830 | 1 | 0.194 | 1.36 | 1.47 |
| Sr1–Cl7 | 2.832 | 1 | 0.197 | 1.36 | 1.47 |
| Sr2–Cl15 | 2.833 | 1 | 0.193 | 1.36 | 1.47 |
| Sr4–Cl26 | 2.834 | 1 | 0.196 | 1.36 | 1.47 |
| Sr4–Cl27 | 2.835 | 1 | 0.195 | 1.36 | 1.47 |
| Sr1–Cl10 | 2.838 | 1 | 0.189 | 1.36 | 1.48 |
| Sr4–Cl30 | 2.842 | 1 | 0.187 | 1.36 | 1.48 |
| Sr3–Cl21 | 2.854 | 1 | 0.182 | 1.37 | 1.48 |
| Sr1–Cl3 | 2.860 | 1 | 0.180 | 1.37 | 1.49 |
| Sr3–Cl28 | 2.865 | 1 | 0.177 | 1.38 | 1.49 |
| Ca1–Cl8 | 2.665 | 1 | 0.221 | 1.23 | 1.44 |
| Ca4–Cl4 | 2.666 | 1 | 0.220 | 1.23 | 1.44 |
| Ca2–Cl22 | 2.673 | 1 | 0.216 | 1.23 | 1.44 |
| Ca4–Cl27 | 2.677 | 1 | 0.215 | 1.23 | 1.45 |
| Ca2–Cl9 | 2.684 | 1 | 0.211 | 1.23 | 1.45 |
| Ca3–Cl35 | 2.688 | 1 | 0.208 | 1.24 | 1.45 |
| Ca1–Cl12 | 2.690 | 1 | 0.205 | 1.24 | 1.45 |
| Ca1–Cl26 | 2.696 | 1 | 0.205 | 1.24 | 1.46 |
| Ca1–Cl7 | 2.697 | 1 | 0.204 | 1.24 | 1.46 |
| Ca3–Cl14 | 2.697 | 1 | 0.201 | 1.24 | 1.46 |
| Ca2–Cl23 | 2.705 | 1 | 0.200 | 1.24 | 1.46 |
| Ca3–Cl1 | 2.705 | 1 | 0.199 | 1.24 | 1.46 |
| Ca3–Cl16 | 2.705 | 1 | 0.197 | 1.24 | 1.46 |
| Ca4–Cl23 | 2.707 | 1 | 0.200 | 1.25 | 1.46 |
| Ca2–Cl5 | 2.709 | 1 | 0.199 | 1.25 | 1.46 |
| Ca3–Cl29 | 2.709 | 1 | 0.198 | 1.25 | 1.46 |
| Ca4–Cl5 | 2.709 | 1 | 0.199 | 1.25 | 1.46 |
| Ca1–Cl9 | 2.710 | 1 | 0.198 | 1.25 | 1.46 |
| Ca3–Cl32 | 2.717 | 1 | 0.192 | 1.25 | 1.47 |
| Ca1–Cl2 | 2.719 | 1 | 0.189 | 1.25 | 1.47 |
| Ca2–Cl1 | 2.735 | 1 | 0.184 | 1.26 | 1.48 |
| Ca4–Cl29 | 2.744 | 1 | 0.181 | 1.26 | 1.48 |
| Ca4–Cl19 | 2.751 | 1 | 0.176 | 1.27 | 1.49 |
| Ca2–Cl11 | 2.752 | 1 | 0.176 | 1.27 | 1.49 |
| Rb4–Cl8 | 3.268 | 1 | 0.081 | 1.60 | 1.67 |
| Rb7–Cl13 | 3.283 | 1 | 0.078 | 1.61 | 1.67 |
| Rb12–Cl24 | 3.289 | 1 | 0.077 | 1.61 | 1.68 |
| Rb10–Cl9 | 3.291 | 1 | 0.077 | 1.61 | 1.68 |
| Rb1–Cl33 | 3.303 | 1 | 0.076 | 1.62 | 1.68 |
| Rb6–Cl25 | 3.308 | 1 | 0.074 | 1.62 | 1.69 |
| Rb2–Cl6 | 3.309 | 1 | 0.074 | 1.62 | 1.69 |
| Rb11–Cl14 | 3.311 | 1 | 0.074 | 1.62 | 1.69 |
| Rb1–Cl7 | 3.321 | 1 | 0.073 | 1.63 | 1.69 |
| Rb4–Cl35 | 3.322 | 1 | 0.073 | 1.63 | 1.69 |
| Rb10–Cl31 | 3.328 | 1 | 0.072 | 1.63 | 1.70 |
| Rb2–Cl14 | 3.329 | 1 | 0.072 | 1.63 | 1.70 |
| Rb5–Cl34 | 3.334 | 1 | 0.071 | 1.63 | 1.70 |
| Rb2–Cl36 | 3.336 | 1 | 0.071 | 1.63 | 1.70 |
| Rb8–Cl16 | 3.336 | 1 | 0.071 | 1.63 | 1.70 |
| Rb4–Cl5 | 3.337 | 1 | 0.071 | 1.64 | 1.70 |
| Rb10–Cl27 | 3.337 | 1 | 0.070 | 1.64 | 1.70 |
| Rb6–Cl18 | 3.340 | 1 | 0.070 | 1.64 | 1.70 |
| Rb8–Cl4 | 3.344 | 1 | 0.069 | 1.64 | 1.71 |
| Rb7–Cl24 | 3.347 | 1 | 0.069 | 1.64 | 1.71 |
| Rb3–Cl5 | 3.351 | 1 | 0.068 | 1.64 | 1.71 |
| Rb12–Cl15 | 3.356 | 1 | 0.068 | 1.64 | 1.71 |
| Rb9–Cl9 | 3.359 | 1 | 0.067 | 1.65 | 1.71 |
| Rb4–Cl17 | 3.365 | 1 | 0.067 | 1.65 | 1.72 |
| Rb1–Cl25 | 3.370 | 1 | 0.066 | 1.65 | 1.72 |
| Rb10–Cl32 | 3.375 | 1 | 0.065 | 1.65 | 1.72 |
| Rb7–Cl26 | 3.377 | 1 | 0.065 | 1.65 | 1.72 |
| Rb9–Cl27 | 3.381 | 1 | 0.064 | 1.66 | 1.72 |
| Rb3–Cl8 | 3.382 | 1 | 0.064 | 1.66 | 1.72 |
| Rb1–Cl15 | 3.385 | 1 | 0.064 | 1.66 | 1.73 |
| Rb8–Cl34 | 3.386 | 1 | 0.064 | 1.66 | 1.73 |
| Rb11–Cl4 | 3.388 | 1 | 0.063 | 1.66 | 1.73 |
| Rb12–Cl33 | 3.391 | 1 | 0.063 | 1.66 | 1.73 |
| Rb8–Cl22 | 3.392 | 1 | 0.063 | 1.66 | 1.73 |
| Rb5–Cl6 | 3.397 | 1 | 0.062 | 1.66 | 1.73 |
| Rb3–Cl32 | 3.401 | 1 | 0.062 | 1.67 | 1.73 |
| Rb3–Cl2 | 3.405 | 1 | 0.061 | 1.67 | 1.74 |
| Rb9–Cl35 | 3.405 | 1 | 0.062 | 1.67 | 1.74 |
| Rb11–Cl22 | 3.412 | 1 | 0.060 | 1.67 | 1.74 |
| Rb5–Cl23 | 3.417 | 1 | 0.060 | 1.67 | 1.74 |
| Rb2–Cl23 | 3.419 | 1 | 0.060 | 1.68 | 1.74 |
| Rb7–Cl18 | 3.420 | 1 | 0.060 | 1.68 | 1.74 |
| Rb11–Cl36 | 3.420 | 1 | 0.060 | 1.68 | 1.74 |
| Rb7–Cl3 | 3.421 | 1 | 0.060 | 1.68 | 1.74 |
| Rb9–Cl17 | 3.427 | 1 | 0.059 | 1.68 | 1.75 |
| Rb5–Cl16 | 3.433 | 1 | 0.058 | 1.68 | 1.75 |
| Rb3–Cl20 | 3.437 | 1 | 0.058 | 1.68 | 1.75 |
| Rb6–Cl13 | 3.446 | 1 | 0.057 | 1.65 | 1.79 |
| Rb1–Cl20 | 3.459 | 1 | 0.055 | 1.69 | 1.76 |
| Rb12–Cl30 | 3.464 | 1 | 0.055 | 1.66 | 1.80 |
| Rb1–Cl21 | 3.471 | 1 | 0.054 | 1.67 | 1.80 |
| Rb2–Cl19 | 3.476 | 1 | 0.053 | 1.67 | 1.81 |
| Rb6–Cl30 | 3.482 | 1 | 0.052 | 1.67 | 1.81 |
| Rb5–Cl10 | 3.510 | 1 | 0.050 | 1.68 | 1.83 |
| Rb9–Cl1 | 3.510 | 1 | 0.050 | 1.68 | 1.83 |
| Rb6–Cl12 | 3.513 | 1 | 0.050 | 1.69 | 1.83 |
| Rb3–Cl31 | 3.514 | 1 | 0.049 | 1.69 | 1.83 |
| Rb4–Cl11 | 3.516 | 1 | 0.050 | 1.69 | 1.83 |
| Rb8–Cl19 | 3.521 | 1 | 0.049 | 1.69 | 1.83 |
| Rb10–Cl29 | 3.526 | 1 | 0.049 | 1.69 | 1.83 |
| Rb11–Cl28 | 3.527 | 1 | 0.048 | 1.69 | 1.83 |
| Rb10–Cl11 | 3.541 | 1 | 0.047 | 1.70 | 1.84 |
| Rb12–Cl26 | 3.553 | 1 | 0.046 | 1.71 | 1.85 |
| Rb9–Cl2 | 3.564 | 1 | 0.045 | 1.71 | 1.85 |
| Rb7–Cl33 | 3.572 | 1 | 0.044 | 1.71 | 1.86 |
| Rb12–Cl12 | 3.580 | 1 | 0.044 | 1.72 | 1.86 |
| Rb11–Cl10 | 3.583 | 1 | 0.043 | 1.72 | 1.86 |
| Rb8–Cl3 | 3.586 | 1 | 0.042 | 1.72 | 1.86 |
| Rb12–Cl28 | 3.590 | 1 | 0.042 | 1.72 | 1.87 |
| Rb5–Cl29 | 3.628 | 1 | 0.039 | 1.74 | 1.89 |
| Rb6–Cl7 | 3.633 | 1 | 0.039 | 1.74 | 1.89 |
| Rb4–Cl29 | 3.641 | 1 | 0.038 | 1.75 | 1.89 |
| Rb1–Cl36 | 3.643 | 1 | 0.038 | 1.75 | 1.89 |
| Rb2–Cl1 | 3.645 | 1 | 0.038 | 1.75 | 1.90 |
| Rb7–Cl21 | 3.646 | 1 | 0.037 | 1.75 | 1.90 |
| Rb5–Cl11 | 3.704 | 1 | 0.034 | 1.78 | 1.93 |
| Rb6–Cl10 | 3.711 | 1 | 0.034 | 1.78 | 1.93 |
| Rb3–Cl1 | 3.715 | 1 | 0.033 | 1.78 | 1.93 |
| Rb2–Cl3 | 3.728 | 1 | 0.032 | 1.79 | 1.94 |
| Rb6–Cl15 | 3.739 | 1 | 0.032 | 1.79 | 1.94 |
| Rb11–Cl11 | 3.753 | 1 | 0.030 | 1.80 | 1.95 |
| Rb1–Cl3 | 3.774 | 1 | 0.030 | 1.81 | 1.96 |
| Rb8–Cl32 | 3.780 | 1 | 0.029 | 1.81 | 1.97 |
| Rb7–Cl2 | 3.781 | 1 | 0.029 | 1.81 | 1.97 |
| Rb8–Cl1 | 3.781 | 1 | 0.029 | 1.81 | 1.97 |
| Rb12–Cl31 | 3.784 | 1 | 0.029 | 1.82 | 1.97 |
| Rb11–Cl29 | 3.791 | 1 | 0.028 | 1.82 | 1.97 |
| Rb9–Cl19 | 3.792 | 1 | 0.028 | 1.82 | 1.97 |
| Rb7–Cl7 | 3.823 | 1 | 0.028 | 1.84 | 1.99 |
| Rb4–Cl14 | 3.835 | 1 | 0.026 | 1.84 | 1.99 |
| Rb3–Cl19 | 3.841 | 1 | 0.026 | 1.84 | 2.00 |
| Rb5–Cl28 | 3.857 | 1 | 0.025 | 1.85 | 2.01 |
| Rb8–Cl21 | 3.886 | 1 | 0.024 | 1.87 | 2.02 |
| Rb11–Cl34 | 3.907 | 1 | 0.023 | 1.88 | 2.03 |
| Rb5–Cl18 | 3.911 | 1 | 0.022 | 1.88 | 2.03 |
| Rb2–Cl16 | 3.954 | 1 | 0.021 | 1.90 | 2.06 |
| Rb9–Cl13 | 3.972 | 1 | 0.020 | 1.91 | 2.07 |
| Rb7–Cd3 | 4.224 | 1 | 0.023 | 1.99 | 2.24 |
| Rb12–Cd4 | 4.327 | 1 | 0.021 | 1.99 | 2.34 |
| Rb6–Sr2 | 4.379 | 1 | 0.018 | 2.10 | 2.28 |
| Rb6–Sr1 | 4.573 | 1 | 0.012 | 2.15 | 2.42 |

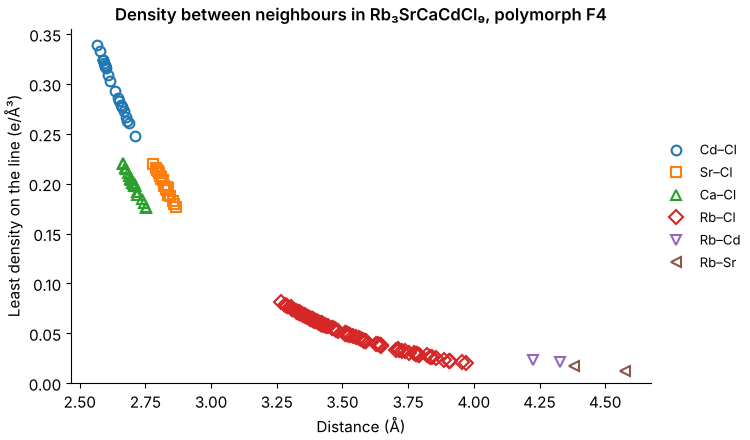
Ordering F4-1518 (P1). The least electron density on the straight line between each pair of neighbours, against their distance.

This is the density in e/Å³ along the densest contact of each pair of elements, against the share of the way from the first atom to the second.

| Share | Cd–Cl, 2.57 Å | Sr–Cl, 2.78 Å | Ca–Cl, 2.66 Å | Rb–Cl, 3.27 Å | Rb–Cd, 4.22 Å | Rb–Sr, 4.38 Å |
| --- | --- | --- | --- | --- | --- | --- |
| 0.15 | 19.8 | 10.1 | 6.1 | 5.24 | 2.55 | 2.35 |
| 0.20 | 11.1 | 3.79 | 4.17 | 2.37 | 1.18 | 1.04 |
| 0.25 | 4.89 | 2.25 | 2.29 | 1.31 | 0.475 | 0.399 |
| 0.30 | 2.08 | 1.26 | 1.11 | 0.664 | 0.178 | 0.144 |
| 0.35 | 0.946 | 0.664 | 0.538 | 0.318 | 0.0686 | 0.0539 |
| 0.40 | 0.51 | 0.361 | 0.294 | 0.157 | 0.0326 | 0.0256 |
| 0.45 | 0.359 | 0.238 | 0.222 | 0.0925 | 0.0236 | 0.0182 |
| 0.50 | 0.345 | 0.224 | 0.245 | 0.0822 | 0.0247 | 0.0178 |
| 0.55 | 0.422 | 0.287 | 0.336 | 0.111 | 0.0314 | 0.0203 |
| 0.60 | 0.587 | 0.427 | 0.503 | 0.185 | 0.0446 | 0.0264 |
| 0.65 | 0.854 | 0.667 | 0.77 | 0.332 | 0.073 | 0.045 |
| 0.70 | 1.24 | 1.04 | 1.16 | 0.601 | 0.146 | 0.112 |
| 0.75 | 1.69 | 1.53 | 1.64 | 1.05 | 0.378 | 0.34 |
| 0.80 | 2.16 | 2.02 | 2.12 | 1.66 | 1.27 | 1.03 |
| 0.85 | 4.7 | 3.47 | 4.06 | 2.34 | 5.13 | 2.6 |

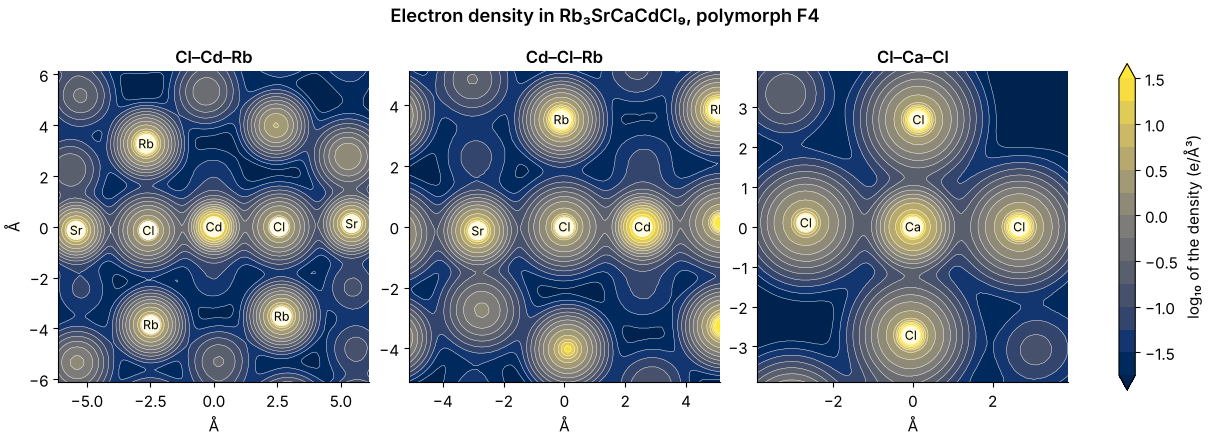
Ordering F4-1518 (P1). The density of all electrons in planes through Cl–Cd–Rb, Cd–Cl–Rb and Cl–Ca–Cl, with contours a quarter of a decade apart. Atoms within 0.35 Å of a plane are labelled.

The electron localisation function, ELF, is near 1 where electrons pair, 0.5 in a uniform gas, and near 0 between closed shells. It was found from the smooth valence orbitals on a grid of 64×72×100 points, so it is only qualitative near a nucleus, and means nothing inside the cores. These are its values along the same lines.

| Share | Cd–Cl | Sr–Cl | Ca–Cl | Rb–Cl | Rb–Cd | Rb–Sr |
| --- | --- | --- | --- | --- | --- | --- |
| 0.25 | 0.12 | 0.88 | 0.86 | 0.89 | 0.82 | 0.80 |
| 0.30 | 0.21 | 0.85 | 0.77 | 0.84 | 0.56 | 0.51 |
| 0.35 | 0.23 | 0.67 | 0.44 | 0.66 | 0.14 | 0.11 |
| 0.40 | 0.18 | 0.29 | 0.13 | 0.25 | 0.02 | 0.01 |
| 0.45 | 0.13 | 0.10 | 0.08 | 0.05 | 0.01 | 0.01 |
| 0.50 | 0.24 | 0.12 | 0.24 | 0.04 | 0.01 | 0.01 |
| 0.55 | 0.50 | 0.40 | 0.56 | 0.21 | 0.02 | 0.01 |
| 0.60 | 0.75 | 0.70 | 0.80 | 0.60 | 0.04 | 0.01 |
| 0.65 | 0.84 | 0.84 | 0.86 | 0.80 | 0.07 | 0.02 |
| 0.70 | 0.86 | 0.87 | 0.88 | 0.87 | 0.11 | 0.15 |
| 0.75 | 0.84 | 0.87 | 0.87 | 0.89 | 0.20 | 0.60 |

| Pair | Mean ELF where the density is least |
| --- | --- |
| Cd–Cl | 0.15 |
| Sr–Cl | 0.09 |
| Ca–Cl | 0.08 |
| Rb–Cl | 0.02 |
| Rb–Cd | 0.01 |
| Rb–Sr | 0.01 |

Its maxima above 0.6 that lie over 0.45 Å from every nucleus mark bonding pairs, lone pairs, or the closed outer shell of an anion or a cation. One this close to a heavy atom can lie inside its core. In a void with almost no density the function is unreliable. Those over 0.5 Å beyond the nearest atom's covalent radius aren't listed. This is the highest beside each site.

| Nearest site | ELF | Fractional position | Distance (Å) | Next nearest | Its distance (Å) |
| --- | --- | --- | --- | --- | --- |
| Rb10 | 0.90 | 0.609 0.458 0.280 | 0.77 | Cl9 | 2.89 |
| Rb6 | 0.90 | 0.953 0.486 0.620 | 0.75 | Cl30 | 2.99 |
| Rb4 | 0.90 | 0.172 0.458 0.320 | 0.74 | Cl8 | 2.91 |
| Rb5 | 0.90 | 0.828 0.472 0.990 | 0.78 | Cl10 | 2.99 |
| Rb12 | 0.90 | 0.516 0.472 0.650 | 0.75 | Cl30 | 3.01 |
| Rb11 | 0.90 | 0.297 0.458 0.960 | 0.80 | Cl22 | 2.99 |
| Rb9 | 0.90 | 0.750 0.000 0.340 | 0.77 | Cl9 | 2.95 |
| Rb7 | 0.90 | 0.609 0.931 0.690 | 0.76 | Cl18 | 2.86 |
| Rb2 | 0.90 | 0.047 0.917 0.010 | 0.77 | Cl14 | 2.75 |
| Rb1 | 0.90 | 0.203 0.000 0.650 | 0.79 | Cl7 | 2.86 |
| Rb3 | 0.90 | 0.359 0.042 0.340 | 0.77 | Cl8 | 2.88 |
| Rb8 | 0.90 | 0.516 0.917 0.020 | 0.76 | Cl34 | 2.81 |
| Cl34 | 0.90 | 0.500 0.694 0.000 | 0.80 | Rb5 | 2.55 |
| Cl36 | 0.90 | 0.141 0.792 0.910 | 0.79 | Rb2 | 2.64 |
| Cl33 | 0.90 | 0.406 0.819 0.670 | 0.78 | Rb1 | 2.53 |
| Cl18 | 0.89 | 0.766 0.681 0.780 | 0.75 | Rb6 | 2.60 |
| Cl31 | 0.89 | 0.469 0.667 0.430 | 0.77 | Rb10 | 2.56 |
| Cl15 | 0.89 | 0.172 0.681 0.680 | 0.80 | Rb12 | 2.58 |
| Cl13 | 0.89 | 0.797 0.819 0.570 | 0.76 | Rb7 | 2.53 |
| Cl16 | 0.89 | 0.750 0.819 0.000 | 0.79 | Rb8 | 2.55 |
| Cl35 | 0.89 | 0.844 0.681 0.340 | 0.79 | Rb4 | 2.55 |
| Cl14 | 0.89 | 0.094 0.708 0.090 | 0.77 | Rb11 | 2.63 |
| Sr1 | 0.89 | 0.188 0.292 0.800 | 0.70 | Cl7 | 2.41 |
| Sr4 | 0.89 | 0.938 0.236 0.520 | 0.69 | Cl25 | 2.41 |
| Cl32 | 0.89 | 0.484 0.778 0.240 | 0.80 | Rb3 | 2.74 |
| Cl17 | 0.89 | 0.078 0.792 0.330 | 0.79 | Rb9 | 2.68 |
| Cl30 | 0.89 | 0.812 0.500 0.540 | 0.79 | Rb6 | 2.73 |
| Sr2 | 0.89 | 0.172 0.736 0.530 | 0.72 | Cl15 | 2.32 |
| Sr3 | 0.89 | 0.688 0.306 0.850 | 0.70 | Cl28 | 2.30 |
| Cl21 | 0.89 | 0.781 0.986 0.790 | 0.78 | Cd2 | 2.77 |
| Cl2 | 0.89 | 0.484 0.986 0.440 | 0.80 | Rb3 | 2.64 |
| Cl3 | 0.89 | 0.375 0.986 0.880 | 0.78 | Cd3 | 2.76 |
| Cl8 | 0.89 | 0.156 0.306 0.400 | 0.80 | Rb4 | 2.50 |
| Cl28 | 0.89 | 0.547 0.500 0.790 | 0.79 | Rb12 | 2.82 |
| Cl7 | 0.89 | 0.203 0.181 0.650 | 0.78 | Rb1 | 2.64 |
| Cl10 | 0.89 | 0.000 0.500 0.880 | 0.75 | Rb5 | 2.77 |
| Cl5 | 0.89 | 0.281 0.194 0.250 | 0.82 | Rb3 | 2.59 |
| Cl23 | 0.89 | 0.797 0.306 0.090 | 0.79 | Rb5 | 2.64 |
| Cl26 | 0.89 | 0.625 0.181 0.580 | 0.80 | Rb7 | 2.62 |
| Cl9 | 0.89 | 0.547 0.306 0.340 | 0.77 | Rb10 | 2.55 |
| Cl4 | 0.89 | 0.219 0.306 0.000 | 0.78 | Rb11 | 2.61 |
| Cl22 | 0.89 | 0.516 0.194 0.010 | 0.78 | Rb8 | 2.64 |
| Cl24 | 0.89 | 0.469 0.306 0.730 | 0.80 | Rb12 | 2.56 |
| Cl6 | 0.89 | 0.938 0.194 0.930 | 0.77 | Rb2 | 2.57 |
| Cl25 | 0.89 | 0.906 0.306 0.680 | 0.80 | Rb6 | 2.58 |
| Cl19 | 0.89 | 0.094 0.000 0.200 | 0.80 | Ca4 | 2.77 |
| Cl27 | 0.89 | 0.812 0.264 0.330 | 0.79 | Rb10 | 2.79 |
| Cl11 | 0.89 | 0.469 0.500 0.120 | 0.78 | Cd1 | 2.79 |
| Cl20 | 0.88 | 0.125 0.000 0.480 | 0.79 | Rb3 | 2.73 |

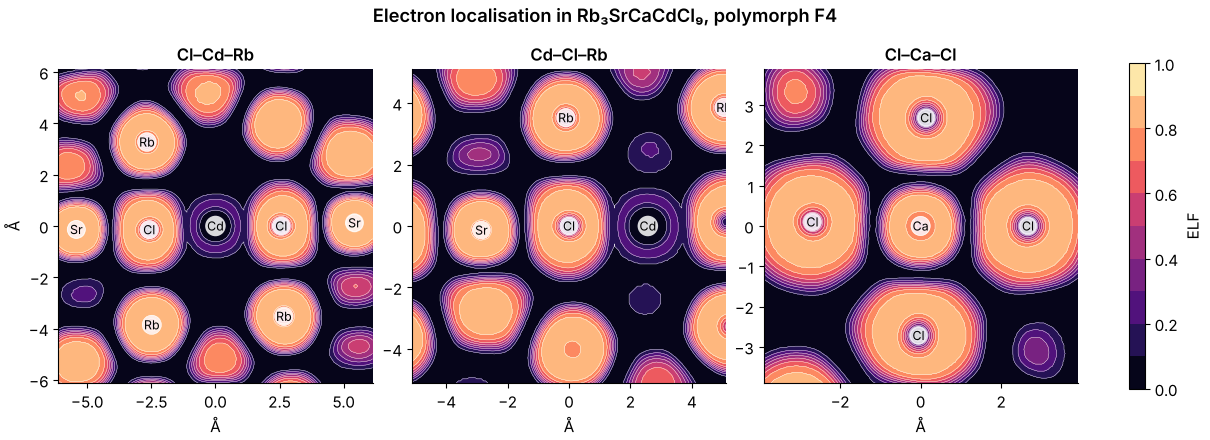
Ordering F4-1518 (P1). The electron localisation function of the valence electrons in planes through Cl–Cd–Rb, Cd–Cl–Rb and Cl–Ca–Cl. Atoms within 0.35 Å of a plane are labelled, and values inside their cores mean nothing. Any specks or ragged edges where the density is low are numerical noise.

VASP averages an electron's electrostatic energy in the smooth density over a small sphere round each nucleus. Between atoms of one element, a lower energy tends to bind the core electrons more tightly. It isn't a core level, which also feels exchange and correlation, and the true shape of the atom's own shells inside its sphere. So calculated core levels can split by more or less. These are VASP's values in eV, with the atoms in order of atomic number.

```
 average (electrostatic) potential at core
       1-151.3080       2-151.2947       3-151.4263       4-151.0393       5-151.0731
       6-151.1191       7-151.0485       8-150.8971       9-151.0597      10-151.3590
      11-151.3460      12-151.2028      13-151.3938      14-151.3962      15-151.3457
      16-151.3879      17-151.4218      18-151.2664      19-151.3394      20-151.1630
      21-151.3617      22-151.0787      23-151.0680      24-151.0795      25-150.9943
      26-151.0305      27-151.0985      28-151.3939      29-151.3098      30-151.3083
      31-151.3521      32-151.4648      33-151.3567      34-151.3851      35-151.2552
      36-151.3125      37-101.2973      38-101.4701      39-101.6488      40-101.4591
      41 -58.6528      42 -58.7333      43 -58.6954      44 -58.7305      45 -58.7674
      46 -58.7896      47 -58.6602      48 -58.7214      49 -58.8008      50 -58.7811
      51 -58.7396      52 -58.7580      53 -63.0503      54 -63.1473      55 -63.0000
      56 -62.9547      57 -75.1180      58 -75.0484      59 -75.0970      60 -75.0074
```

| Site | Energy at the core (eV) | Below the element's mean (eV) | Madelung potential of the Bader charges (V) | Of the nominal charges (V) |
| --- | --- | --- | --- | --- |
| Rb1 | -58.653 | -0.08 | -6.58 | -7.68 |
| Rb2 | -58.733 | 0.00 | -6.55 | -7.60 |
| Rb3 | -58.695 | -0.04 | -6.65 | -7.80 |
| Rb4 | -58.730 | -0.01 | -6.53 | -7.67 |
| Rb5 | -58.767 | +0.03 | -6.55 | -7.60 |
| Rb6 | -58.790 | +0.05 | -6.49 | -7.58 |
| Rb7 | -58.660 | -0.08 | -6.61 | -7.69 |
| Rb8 | -58.721 | -0.01 | -6.60 | -7.68 |
| Rb9 | -58.801 | +0.06 | -6.49 | -7.60 |
| Rb10 | -58.781 | +0.05 | -6.45 | -7.57 |
| Rb11 | -58.740 | 0.00 | -6.61 | -7.66 |
| Rb12 | -58.758 | +0.02 | -6.51 | -7.59 |
| Sr1 | -63.050 | +0.01 | -12.27 | -15.49 |
| Sr2 | -63.147 | +0.11 | -12.07 | -15.35 |
| Sr3 | -63.000 | -0.04 | -12.32 | -15.56 |
| Sr4 | -62.955 | -0.08 | -12.53 | -15.74 |
| Ca1 | -101.297 | -0.17 | -13.31 | -16.82 |
| Ca2 | -101.470 | 0.00 | -13.10 | -16.53 |
| Ca3 | -101.649 | +0.18 | -12.64 | -16.10 |
| Ca4 | -101.459 | -0.01 | -13.11 | -16.54 |
| Cd1 | -75.118 | +0.05 | -11.39 | -16.80 |
| Cd2 | -75.048 | -0.02 | -11.48 | -16.97 |
| Cd3 | -75.097 | +0.03 | -11.28 | -16.79 |
| Cd4 | -75.007 | -0.06 | -11.55 | -17.04 |
| Cl1 | -151.308 | +0.07 | +7.35 | +8.78 |
| Cl2 | -151.295 | +0.05 | +6.34 | +8.70 |
| Cl3 | -151.426 | +0.18 | +6.54 | +8.92 |
| Cl4 | -151.039 | -0.20 | +6.98 | +8.35 |
| Cl5 | -151.073 | -0.17 | +6.97 | +8.37 |
| Cl6 | -151.119 | -0.12 | +7.20 | +8.54 |
| Cl7 | -151.048 | -0.19 | +6.97 | +8.34 |
| Cl8 | -150.897 | -0.35 | +6.77 | +8.11 |
| Cl9 | -151.060 | -0.18 | +7.02 | +8.43 |
| Cl10 | -151.359 | +0.12 | +6.46 | +8.77 |
| Cl11 | -151.346 | +0.10 | +6.57 | +8.81 |
| Cl12 | -151.203 | -0.04 | +7.25 | +8.61 |
| Cl13 | -151.394 | +0.15 | +6.52 | +8.91 |
| Cl14 | -151.396 | +0.15 | +6.64 | +9.05 |
| Cl15 | -151.346 | +0.10 | +6.49 | +8.86 |
| Cl16 | -151.388 | +0.15 | +6.56 | +8.98 |
| Cl17 | -151.422 | +0.18 | +6.56 | +8.92 |
| Cl18 | -151.266 | +0.02 | +5.64 | +8.74 |
| Cl19 | -151.339 | +0.10 | +6.52 | +8.77 |
| Cl20 | -151.163 | -0.08 | +7.16 | +8.49 |
| Cl21 | -151.362 | +0.12 | +6.44 | +8.78 |
| Cl22 | -151.079 | -0.16 | +7.04 | +8.43 |
| Cl23 | -151.068 | -0.17 | +7.00 | +8.41 |
| Cl24 | -151.079 | -0.16 | +7.13 | +8.46 |
| Cl25 | -150.994 | -0.25 | +6.98 | +8.28 |
| Cl26 | -151.030 | -0.21 | +6.95 | +8.29 |
| Cl27 | -151.099 | -0.14 | +7.09 | +8.45 |
| Cl28 | -151.394 | +0.15 | +6.41 | +8.81 |
| Cl29 | -151.310 | +0.07 | +7.37 | +8.79 |
| Cl30 | -151.308 | +0.07 | +6.41 | +8.71 |
| Cl31 | -151.352 | +0.11 | +6.45 | +8.83 |
| Cl32 | -151.465 | +0.22 | +6.73 | +9.09 |
| Cl33 | -151.357 | +0.11 | +5.86 | +8.94 |
| Cl34 | -151.385 | +0.14 | +5.73 | +8.96 |
| Cl35 | -151.255 | +0.01 | +6.54 | +8.80 |
| Cl36 | -151.312 | +0.07 | +5.77 | +8.86 |

The Madelung potentials are Ewald sums over point charges at the other nuclei. A higher one binds electrons more tightly, but it leaves out the atom's own charge and the shapes of its neighbours, so it need not follow small shifts. Their energy, E = ½ Σ qV, is -3.97 eV per atom with the Bader charges and -6.63 with the nominal ones.

### Ordering F4-916 (P1)

The cell has 60 atoms, and these vectors in Å, which fix the axes x, y and z and all fractional coordinates: a₁ = (10.5311, -0.0036, -0.0005); a₂ = (5.2366, 10.8384, -0.0033); a₃ = (5.2494, 0.0511, 15.7515). The density is that of r²SCAN+rVV10 in VASP at 600 eV, on a 2×2×1 mesh of k-points, and is tabulated on a grid of 160×180×240 points.

```
       N       E                     dE             d eps       ncg     rms          rms(c)
DAV:   1    -0.741837672766E+03   -0.74184E+03   -0.15595E+01  2640   0.102E+01    0.174E+01
DAV:   2    -0.741800377795E+03    0.37295E-01   -0.24904E+00  3944   0.481E+00    0.205E+01
DAV:   3    -0.741782508911E+03    0.17869E-01   -0.25332E-01  4592   0.143E+00    0.145E+01
DAV:   4    -0.741701462660E+03    0.81046E-01   -0.27471E-01  3264   0.144E+00    0.421E+00
DAV:   5    -0.741725261009E+03   -0.23798E-01   -0.26497E-01  3800   0.929E-01    0.793E+00
DAV:   6    -0.741719837815E+03    0.54232E-02   -0.24684E-02  4248   0.469E-01    0.661E+00
DAV:   7    -0.741720694173E+03   -0.85636E-03   -0.33636E-02  3408   0.313E-01    0.256E+00
DAV:   8    -0.741718652954E+03    0.20412E-02   -0.57392E-03  3784   0.228E-01    0.233E+00
DAV:   9    -0.741718440256E+03    0.21270E-03   -0.50915E-03  3936   0.129E-01    0.178E+00
DAV:  10    -0.741718378184E+03    0.62073E-04   -0.64040E-04  3592   0.719E-02    0.141E+00
DAV:  11    -0.741718287935E+03    0.90249E-04   -0.22487E-04  3424   0.432E-02    0.108E+00
DAV:  12    -0.741718269749E+03    0.18186E-04   -0.11417E-04  2872   0.274E-02    0.804E-01
DAV:  13    -0.741718230038E+03    0.39711E-04   -0.31347E-05  2152   0.255E-02    0.560E-01
DAV:  14    -0.741718191238E+03    0.38800E-04   -0.78018E-05  2616   0.325E-02    0.238E-01
DAV:  15    -0.741718193786E+03   -0.25482E-05   -0.70469E-05  2464   0.213E-02
   1 F= -.74171819E+03 E0= -.74171819E+03  d E =-.545129E-20
```

This is critic2's table, with the atoms in order of atomic number. Volumes are in bohr³, each of 0.14818 Å³. The last column has the valence electrons in each basin, and the columns cp, ncp and mult, which label the sites, aren't used. Nor are Pop and Lap, the sums of the whole density and its Laplacian, which the cusps spoil.

```
* Integrated atomic properties
# Integrable properties 1 to 4
# Id   cp   ncp   Name  Z   mult     Volume            Pop             Lap          electrons
  1    1    1      Cl   17  --   2.38530712E+02  1.84070633E+01  4.89425665E-01  7.76089410E+00
  2    2    2      Cl   17  --   2.27840017E+02  1.82574906E+01  9.77254283E-01  7.76670827E+00
  3    3    3      Cl   17  --   2.59140613E+02  1.73734129E+01  4.80517941E-01  7.82910224E+00
  4    4    4      Cl   17  --   2.29586321E+02  1.77419723E+01  1.32892096E+00  7.82001056E+00
  5    5    5      Cl   17  --   2.29046772E+02  1.75907001E+01 -5.31404491E+00  7.76598478E+00
  6    6    6      Cl   17  --   2.34950754E+02  1.74339232E+01 -3.06828398E+00  7.82178173E+00
  7    7    7      Cl   17  --   2.26052112E+02  1.73345171E+01 -1.03765647E+00  7.75963788E+00
  8    8    8      Cl   17  --   2.14607692E+02  1.80164738E+01  7.16238288E+00  7.71934676E+00
  9    9    9      Cl   17  --   2.10068426E+02  1.75778640E+01  4.27231093E+00  7.71352883E+00
  10   10   10     Cl   17  --   2.34882884E+02  1.89173802E+01 -1.14382046E+00  7.77988651E+00
  11   11   11     Cl   17  --   2.40357585E+02  1.78279021E+01  1.31093506E+00  7.75229172E+00
  12   12   12     Cl   17  --   2.40785676E+02  1.72841505E+01  4.89514043E-01  7.76624361E+00
  13   13   13     Cl   17  --   2.35845623E+02  1.86985714E+01 -3.79439817E-01  7.82271768E+00
  14   14   14     Cl   17  --   2.44916831E+02  1.80432965E+01 -7.64870742E-01  7.82302659E+00
  15   15   15     Cl   17  --   2.24873803E+02  1.86817440E+01  5.35834454E+01  7.75890170E+00
  16   16   16     Cl   17  --   2.32377695E+02  1.74327056E+01  5.92600006E+01  7.75662611E+00
  17   17   17     Cl   17  --   2.45227832E+02  1.78552209E+01 -7.25590940E+00  7.82221848E+00
  18   18   18     Cl   17  --   2.32888373E+02  1.81677413E+01  3.51922563E+01  7.75914129E+00
  19   19   19     Cl   17  --   2.65343513E+02  1.75611618E+01  3.37878494E+00  7.82806141E+00
  20   20   20     Cl   17  --   2.30890596E+02  1.74178620E+01 -3.76477411E+00  7.76981968E+00
  21   21   21     Cl   17  --   2.31975478E+02  1.75290729E+01 -2.21001496E+00  7.78298414E+00
  22   22   22     Cl   17  --   2.29466410E+02  1.74570696E+01 -1.88407882E-01  7.77082629E+00
  23   23   23     Cl   17  --   2.30414211E+02  1.75955193E+01  1.05768872E-01  7.76831999E+00
  24   24   24     Cl   17  --   2.28999267E+02  1.77509937E+01 -6.16135727E+00  7.82022737E+00
  25   25   25     Cl   17  --   2.17351869E+02  1.76309177E+01 -1.09485302E+01  7.75722461E+00
  26   26   26     Cl   17  --   2.15085117E+02  1.74789940E+01  5.35097942E+00  7.72454278E+00
  27   27   27     Cl   17  --   2.27966577E+02  1.79915801E+01 -3.85460410E+00  7.75872482E+00
  28   28   28     Cl   17  --   2.40057580E+02  1.74368228E+01 -2.08371490E+00  7.82453758E+00
  29   29   29     Cl   17  --   2.48879238E+02  1.80131526E+01  5.49908261E-01  7.82746144E+00
  30   30   30     Cl   17  --   2.39770571E+02  1.78567117E+01 -2.88410448E-01  7.76741851E+00
  31   31   31     Cl   17  --   2.38306203E+02  1.75664268E+01 -7.17222320E+00  7.82087076E+00
  32   32   32     Cl   17  --   2.47494134E+02  1.77330050E+01  4.36645561E+00  7.82451911E+00
  33   33   33     Cl   17  --   2.35553629E+02  1.75316963E+01  2.79849286E+00  7.81850201E+00
  34   34   34     Cl   17  --   2.47769387E+02  1.74155120E+01  1.35986627E+01  7.82366223E+00
  35   35   35     Cl   17  --   2.36520479E+02  1.83718358E+01  2.13580250E+00  7.82034631E+00
  36   36   36     Cl   17  --   2.25673194E+02  1.74224952E+01  7.37754007E+00  7.75736268E+00
  37   37   37     Ca   20  --   8.62479493E+01  1.93277290E+01  9.93414435E+00  8.42060227E+00
  38   38   38     Ca   20  --   8.62890977E+01  1.82198882E+01  7.70788655E-01  8.42200956E+00
  39   39   39     Ca   20  --   8.72241093E+01  1.91523500E+01  1.58298462E+00  8.41613484E+00
  40   40   40     Ca   20  --   8.71797606E+01  2.12919663E+01 -2.93656192E+00  8.41652339E+00
  41   41   41     Rb   37  --   2.03227479E+02  3.47934753E+01  1.81833576E+00  8.11609080E+00
  42   42   42     Rb   37  --   1.98535931E+02  3.47820430E+01  1.28206259E-01  8.11888400E+00
  43   43   43     Rb   37  --   2.04494930E+02  3.46862202E+01 -2.11274415E-01  8.11604868E+00
  44   44   44     Rb   37  --   2.03316292E+02  3.55042091E+01  4.96497245E+00  8.11502444E+00
  45   45   45     Rb   37  --   2.02280402E+02  3.46989750E+01 -1.84833747E+00  8.12141793E+00
  46   46   46     Rb   37  --   2.03701661E+02  3.61886438E+01 -8.94170907E-01  8.11412018E+00
  47   47   47     Rb   37  --   2.03169644E+02  5.27266731E+01  1.77228726E+01  8.11605129E+00
  48   48   48     Rb   37  --   2.05351934E+02  3.46716596E+01 -7.69869364E-01  8.11383400E+00
  49   49   49     Rb   37  --   2.01989041E+02  3.74660915E+01  3.97490564E+00  8.12323888E+00
  50   50   50     Rb   37  --   2.00899291E+02  3.53159000E+01 -2.08500820E+00  8.11514899E+00
  51   51   51     Rb   37  --   2.03412789E+02  3.51271505E+01  8.40248445E-01  8.12025788E+00
  52   52   52     Rb   37  --   2.01886313E+02  3.52106130E+01  3.10356640E+00  8.11494223E+00
  53   53   53     Sr   38  --   1.22026966E+02  5.39496028E+01 -1.96122256E+01  8.39323596E+00
  54   54   54     Sr   38  --   1.22258036E+02  3.59725929E+01  1.13711987E+00  8.39710783E+00
  55   55   55     Sr   38  --   1.22412995E+02  3.49114757E+01  4.31530119E+00  8.39481579E+00
  56   56   56     Sr   38  --   1.23279807E+02  3.55306565E+01 -9.07687258E+00  8.39229616E+00
  57   57   57     Cd   48  --   1.06517298E+02  4.51817841E+01 -6.83152776E+00  1.07739954E+01
  58   58   58     Cd   48  --   1.06738452E+02  1.08215682E+02 -1.45303784E+02  1.07660998E+01
  59   59   59     Cd   48  --   1.06494086E+02  4.51884910E+01 -1.32823051E+00  1.07679733E+01
  60   60   60     Cd   48  --   1.06412117E+02  4.58339492E+01 -7.96888020E+00  1.07706861E+01
------------------------------------------------------------------------------------------------
  Sum                            1.21348436E+04  1.56435078E+03 -8.64126548E-11  4.88000000E+02
```

critic2 took 21.3 s, reading the grids included, with 16 threads (Intel(R) Xeon(R) Processor).

The basins hold 487.999 of the cell's 488 valence electrons, and fill 1798.20 of its 1798.20 Å³. An atom's charge is the valence count that the calculation gives it, less the electrons N in its basin. Its radius is that of a sphere of the basin's volume.

| Site | Atoms | Fractional position | Valence | N | Charge (e) | Volume (Å³) | Radius (Å) |
| --- | --- | --- | --- | --- | --- | --- | --- |
| Rb1 | 1 | 0.174 0.992 0.662 | 9 | 8.116 | +0.884 | 30.12 | 1.93 |
| Rb2 | 1 | 0.023 0.989 0.999 | 9 | 8.119 | +0.881 | 29.42 | 1.92 |
| Rb3 | 1 | 0.305 0.990 0.340 | 9 | 8.116 | +0.884 | 30.30 | 1.93 |
| Rb4 | 1 | 0.583 0.515 0.336 | 9 | 8.115 | +0.885 | 30.13 | 1.93 |
| Rb5 | 1 | 0.212 0.524 0.002 | 9 | 8.121 | +0.879 | 29.97 | 1.93 |
| Rb6 | 1 | 0.413 0.516 0.665 | 9 | 8.114 | +0.886 | 30.19 | 1.93 |
| Rb7 | 1 | 0.644 0.994 0.666 | 9 | 8.116 | +0.884 | 30.11 | 1.93 |
| Rb8 | 1 | 0.509 0.981 0.997 | 9 | 8.114 | +0.886 | 30.43 | 1.94 |
| Rb9 | 1 | 0.827 0.989 0.362 | 9 | 8.123 | +0.877 | 29.93 | 1.93 |
| Rb10 | 1 | 0.071 0.527 0.336 | 9 | 8.115 | +0.885 | 29.77 | 1.92 |
| Rb11 | 1 | 0.747 0.499 0.984 | 9 | 8.120 | +0.880 | 30.14 | 1.93 |
| Rb12 | 1 | 0.921 0.510 0.663 | 9 | 8.115 | +0.885 | 29.92 | 1.93 |
| Sr1 | 1 | 0.543 0.255 0.166 | 10 | 8.393 | +1.607 | 18.08 | 1.63 |
| Sr2 | 1 | 0.372 0.257 0.501 | 10 | 8.397 | +1.603 | 18.12 | 1.63 |
| Sr3 | 1 | 0.047 0.250 0.165 | 10 | 8.395 | +1.605 | 18.14 | 1.63 |
| Sr4 | 1 | 0.711 0.250 0.831 | 10 | 8.392 | +1.608 | 18.27 | 1.63 |
| Ca1 | 1 | 0.961 0.745 0.833 | 10 | 8.421 | +1.579 | 12.78 | 1.45 |
| Ca2 | 1 | 0.459 0.753 0.833 | 10 | 8.422 | +1.578 | 12.79 | 1.45 |
| Ca3 | 1 | 0.789 0.756 0.167 | 10 | 8.416 | +1.584 | 12.93 | 1.46 |
| Ca4 | 1 | 0.874 0.256 0.500 | 10 | 8.416 | +1.584 | 12.92 | 1.46 |
| Cd1 | 1 | 0.121 0.759 0.501 | 12 | 10.774 | +1.226 | 15.78 | 1.56 |
| Cd2 | 1 | 0.213 0.250 0.833 | 12 | 10.766 | +1.234 | 15.82 | 1.56 |
| Cd3 | 1 | 0.294 0.750 0.169 | 12 | 10.768 | +1.232 | 15.78 | 1.56 |
| Cd4 | 1 | 0.623 0.752 0.500 | 12 | 10.771 | +1.229 | 15.77 | 1.56 |
| Cl1 | 1 | 0.187 0.988 0.154 | 7 | 7.761 | -0.761 | 35.35 | 2.04 |
| Cl2 | 1 | 0.998 0.000 0.508 | 7 | 7.767 | -0.767 | 33.76 | 2.01 |
| Cl3 | 1 | 0.828 0.991 0.852 | 7 | 7.829 | -0.829 | 38.40 | 2.09 |
| Cl4 | 1 | 0.844 0.720 0.000 | 7 | 7.820 | -0.820 | 34.02 | 2.01 |
| Cl5 | 1 | 0.520 0.759 0.199 | 7 | 7.766 | -0.766 | 33.94 | 2.01 |
| Cl6 | 1 | 0.197 0.748 0.861 | 7 | 7.822 | -0.822 | 34.82 | 2.03 |
| Cl7 | 1 | 0.086 0.753 0.664 | 7 | 7.760 | -0.760 | 33.50 | 2.00 |
| Cl8 | 1 | 0.387 0.752 0.475 | 7 | 7.719 | -0.719 | 31.80 | 1.97 |
| Cl9 | 1 | 0.159 0.774 0.337 | 7 | 7.713 | -0.713 | 31.13 | 1.95 |
| Cl10 | 1 | 0.087 0.496 0.825 | 7 | 7.780 | -0.780 | 34.81 | 2.03 |
| Cl11 | 1 | 0.400 0.517 0.193 | 7 | 7.752 | -0.752 | 35.62 | 2.04 |
| Cl12 | 1 | 0.240 0.519 0.498 | 7 | 7.766 | -0.766 | 35.68 | 2.04 |
| Cl13 | 1 | 0.607 0.254 0.551 | 7 | 7.823 | -0.823 | 34.95 | 2.03 |
| Cl14 | 1 | 0.824 0.256 0.106 | 7 | 7.823 | -0.823 | 36.29 | 2.05 |
| Cl15 | 1 | 0.227 0.243 0.675 | 7 | 7.759 | -0.759 | 33.32 | 2.00 |
| Cl16 | 1 | 0.208 0.253 0.990 | 7 | 7.757 | -0.757 | 34.43 | 2.02 |
| Cl17 | 1 | 0.554 0.245 0.334 | 7 | 7.822 | -0.822 | 36.34 | 2.05 |
| Cl18 | 1 | 0.473 0.251 0.784 | 7 | 7.759 | -0.759 | 34.51 | 2.02 |
| Cl19 | 1 | 0.685 0.998 0.134 | 7 | 7.828 | -0.828 | 39.32 | 2.11 |
| Cl20 | 1 | 0.498 0.994 0.502 | 7 | 7.770 | -0.770 | 34.21 | 2.01 |
| Cl21 | 1 | 0.337 0.001 0.839 | 7 | 7.783 | -0.783 | 34.38 | 2.02 |
| Cl22 | 1 | 0.423 0.734 0.003 | 7 | 7.771 | -0.771 | 34.00 | 2.01 |
| Cl23 | 1 | 0.059 0.752 0.142 | 7 | 7.768 | -0.768 | 34.14 | 2.01 |
| Cl24 | 1 | 0.723 0.755 0.801 | 7 | 7.820 | -0.820 | 33.93 | 2.01 |
| Cl25 | 1 | 0.496 0.762 0.663 | 7 | 7.757 | -0.757 | 32.21 | 1.97 |
| Cl26 | 1 | 0.859 0.757 0.526 | 7 | 7.724 | -0.724 | 31.87 | 1.97 |
| Cl27 | 1 | 0.739 0.765 0.337 | 7 | 7.759 | -0.759 | 33.78 | 2.01 |
| Cl28 | 1 | 0.604 0.510 0.811 | 7 | 7.824 | -0.824 | 35.57 | 2.04 |
| Cl29 | 1 | 0.913 0.509 0.183 | 7 | 7.827 | -0.827 | 36.88 | 2.06 |
| Cl30 | 1 | 0.746 0.511 0.499 | 7 | 7.767 | -0.767 | 35.53 | 2.04 |
| Cl31 | 1 | 0.139 0.260 0.452 | 7 | 7.821 | -0.821 | 35.31 | 2.04 |
| Cl32 | 1 | 0.268 0.248 0.225 | 7 | 7.824 | -0.824 | 36.67 | 2.06 |
| Cl33 | 1 | 0.877 0.250 0.661 | 7 | 7.819 | -0.819 | 34.91 | 2.03 |
| Cl34 | 1 | 0.531 0.308 0.998 | 7 | 7.824 | -0.824 | 36.72 | 2.06 |
| Cl35 | 1 | 0.895 0.237 0.338 | 7 | 7.820 | -0.820 | 35.05 | 2.03 |
| Cl36 | 1 | 0.958 0.241 0.874 | 7 | 7.757 | -0.757 | 33.44 | 2.00 |

For an error bar the charges were found again in r²SCAN with lighter settings: 500 eV, a 1×1×1 mesh, a grid of 128×144×200 points and no rVV10.

```
* Integrated atomic properties
# Integrable properties 1 to 4
# Id   cp   ncp   Name  Z   mult     Volume            Pop             Lap          electrons
  1    1    1      Cl   17  --   2.38279478E+02  1.87055218E+01 -2.90945284E+00  7.76048497E+00
  2    2    2      Cl   17  --   2.27595345E+02  1.74038690E+01  2.38556241E+00  7.76852848E+00
  3    3    3      Cl   17  --   2.58882662E+02  1.72490886E+01 -1.13798916E+00  7.82991465E+00
  4    4    4      Cl   17  --   2.29650969E+02  1.79089115E+01 -7.92472544E-01  7.82053502E+00
  5    5    5      Cl   17  --   2.28871361E+02  1.74252458E+01 -3.30099608E+00  7.76766089E+00
  6    6    6      Cl   17  --   2.34876650E+02  1.82979193E+01 -7.23997405E+00  7.82414646E+00
  7    7    7      Cl   17  --   2.26221385E+02  1.73911830E+01  1.04511998E+00  7.76016457E+00
  8    8    8      Cl   17  --   2.14438364E+02  1.74450964E+01  9.23923447E+00  7.71907610E+00
  9    9    9      Cl   17  --   2.10223349E+02  1.69440834E+01 -8.70191038E+00  7.71384488E+00
  10   10   10     Cl   17  --   2.34566419E+02  1.75051896E+01 -5.06461624E-01  7.77947131E+00
  11   11   11     Cl   17  --   2.40074871E+02  1.70852690E+01 -6.59812534E-01  7.75157072E+00
  12   12   12     Cl   17  --   2.40624708E+02  1.70875471E+01  2.59850908E+00  7.76906369E+00
  13   13   13     Cl   17  --   2.35773284E+02  1.74130379E+01 -4.40759834E+00  7.82586519E+00
  14   14   14     Cl   17  --   2.44842112E+02  1.76454792E+01 -5.45231813E+01  7.82633077E+00
  15   15   15     Cl   17  --   2.24950736E+02  2.30677496E+01  6.17227826E+00  7.75871797E+00
  16   16   16     Cl   17  --   2.32424980E+02  1.76048875E+01 -3.48647278E+00  7.75656827E+00
  17   17   17     Cl   17  --   2.45324187E+02  1.89612924E+01  5.42788087E+00  7.82285035E+00
  18   18   18     Cl   17  --   2.32750686E+02  1.72554559E+01 -3.81452701E+01  7.76143571E+00
  19   19   19     Cl   17  --   2.65020177E+02  1.73148018E+01  6.28114534E-01  7.82880657E+00
  20   20   20     Cl   17  --   2.30675643E+02  1.75512922E+01  1.49637116E+00  7.77258383E+00
  21   21   21     Cl   17  --   2.31688847E+02  1.86045138E+01 -9.36064486E-01  7.78260660E+00
  22   22   22     Cl   17  --   2.29579872E+02  1.71616110E+01  7.22470645E-01  7.77114626E+00
  23   23   23     Cl   17  --   2.30294614E+02  1.71480786E+01 -2.58390816E+00  7.77003643E+00
  24   24   24     Cl   17  --   2.28897384E+02  1.72583845E+01  3.99160889E+00  7.82301610E+00
  25   25   25     Cl   17  --   2.17484995E+02  1.71272753E+01 -2.49438605E+00  7.75758961E+00
  26   26   26     Cl   17  --   2.14893957E+02  2.07765934E+01  2.33703712E+01  7.72410633E+00
  27   27   27     Cl   17  --   2.28153281E+02  1.72638648E+01  1.66854052E+00  7.75929767E+00
  28   28   28     Cl   17  --   2.39777052E+02  1.73073520E+01 -6.83472523E+00  7.82492446E+00
  29   29   29     Cl   17  --   2.48608189E+02  1.72765463E+01  7.79435429E+00  7.82815467E+00
  30   30   30     Cl   17  --   2.39551870E+02  1.72329297E+01  1.17879321E+00  7.76935672E+00
  31   31   31     Cl   17  --   2.38234579E+02  1.71237040E+01 -1.06011017E+01  7.82393785E+00
  32   32   32     Cl   17  --   2.47366179E+02  1.82799006E+01 -4.72803176E+01  7.82786200E+00
  33   33   33     Cl   17  --   2.35613286E+02  1.83167145E+01  3.12290492E+00  7.81911401E+00
  34   34   34     Cl   17  --   2.47858760E+02  1.74373577E+01 -5.18406594E+00  7.82464951E+00
  35   35   35     Cl   17  --   2.36523629E+02  1.71920777E+01  6.68548509E+00  7.82057067E+00
  36   36   36     Cl   17  --   2.25576023E+02  1.72552587E+01 -2.95153734E+01  7.75996052E+00
  37   37   37     Ca   20  --   8.64244863E+01  1.79287555E+01  6.50165215E+00  8.41861854E+00
  38   38   38     Ca   20  --   8.64679762E+01  1.74016660E+01  3.25980258E+00  8.42012293E+00
  39   39   39     Ca   20  --   8.75129165E+01  1.80343656E+01  5.40295665E+00  8.41941660E+00
  40   40   40     Ca   20  --   8.73289772E+01  2.02515612E+01  4.32983607E+00  8.41339075E+00
  41   41   41     Rb   37  --   2.03319554E+02  3.45835640E+01 -1.11388242E+01  8.11406113E+00
  42   42   42     Rb   37  --   1.98790885E+02  3.46168482E+01  6.95545466E-01  8.11756448E+00
  43   43   43     Rb   37  --   2.04752201E+02  3.49274519E+01  9.15250356E-01  8.11455882E+00
  44   44   44     Rb   37  --   2.03524689E+02  3.56888692E+01 -5.16622806E+00  8.11341987E+00
  45   45   45     Rb   37  --   2.02466293E+02  3.44513610E+01  1.45587410E+00  8.11955904E+00
  46   46   46     Rb   37  --   2.03894787E+02  3.60102492E+01  3.70836010E-01  8.11234613E+00
  47   47   47     Rb   37  --   2.03426916E+02  3.45828860E+01  1.02713105E+00  8.11452706E+00
  48   48   48     Rb   37  --   2.05500004E+02  3.44692158E+01  1.02801893E+00  8.11196163E+00
  49   49   49     Rb   37  --   2.02120905E+02  3.45776072E+01 -1.91035129E+00  8.12132433E+00
  50   50   50     Rb   37  --   2.01123847E+02  4.05245021E+01  6.66155753E+00  8.11363890E+00
  51   51   51     Rb   37  --   2.03538573E+02  3.45546330E+01  6.27864340E-01  8.11822612E+00
  52   52   52     Rb   37  --   2.02077642E+02  3.44710532E+01 -2.74006729E+00  8.11329562E+00
  53   53   53     Sr   38  --   1.22089099E+02  3.47831997E+01 -1.20474618E+01  8.38953223E+00
  54   54   54     Sr   38  --   1.22260207E+02  3.59457086E+01  5.39292008E+00  8.39232689E+00
  55   55   55     Sr   38  --   1.22523600E+02  9.67728087E+01  1.10258561E+02  8.39086190E+00
  56   56   56     Sr   38  --   1.23436500E+02  5.66441460E+01  6.53483878E+01  8.39285057E+00
  57   57   57     Cd   48  --   1.06514535E+02  4.49237980E+01 -8.28262203E+00  1.07736594E+01
  58   58   58     Cd   48  --   1.06691967E+02  4.58886697E+01  1.34536851E+01  1.07640149E+01
  59   59   59     Cd   48  --   1.06485184E+02  4.52041074E+01 -4.49463511E+00  1.07663385E+01
  60   60   60     Cd   48  --   1.06401926E+02  4.68090899E+01 -2.72357550E+01  1.07704353E+01
------------------------------------------------------------------------------------------------
  Sum                            1.21348436E+04  1.54407120E+03 -1.33226763E-11  4.88000002E+02
```

critic2 took 15.1 s, reading the grids included, with 16 threads (AMD EPYC).

Then they were found with those settings in the hybrid HSE06.

```
       N       E                     dE             d eps       ncg     rms          rms(c)
DAV:   1    -0.322626896419E+03   -0.32263E+03   -0.58757E+00   768   0.876E+00    0.212E+01
DAV:   2    -0.322684806745E+03   -0.57910E-01   -0.38535E-01   864   0.193E+00    0.180E+01
DAV:   3    -0.322684815678E+03   -0.89331E-05   -0.51529E-02   896   0.517E-01    0.152E+01
DAV:   4    -0.322683481219E+03    0.13345E-02   -0.11309E-02   592   0.225E-01    0.115E+01
DAV:   5    -0.322682917873E+03    0.56335E-03   -0.42384E-03   464   0.176E-01    0.878E+00
DAV:   6    -0.322682706090E+03    0.21178E-03   -0.17280E-03   416   0.194E-01    0.661E+00
DAV:   7    -0.322682639804E+03    0.66285E-04   -0.13814E-03   368   0.169E-01    0.497E+00
DAV:   8    -0.322682683332E+03   -0.43527E-04   -0.11209E-03   368   0.185E-01    0.373E+00
DAV:   9    -0.322682757920E+03   -0.74588E-04   -0.92261E-04   368   0.149E-01    0.280E+00
DAV:  10    -0.322682832205E+03   -0.74286E-04   -0.67683E-04   368   0.147E-01    0.210E+00
DAV:  11    -0.322682892185E+03   -0.59980E-04   -0.48664E-04   368   0.113E-01    0.158E+00
DAV:  12    -0.322682935713E+03   -0.43528E-04   -0.33496E-04   320   0.105E-01    0.118E+00
DAV:  13    -0.322682965586E+03   -0.29873E-04   -0.22667E-04   320   0.802E-02    0.881E-01
DAV:  14    -0.322682985530E+03   -0.19944E-04   -0.15517E-04   320   0.728E-02
   1 F= -.32268299E+03 E0= -.32268299E+03  d E =-.142073E-24
```

```
* Integrated atomic properties
# Integrable properties 1 to 4
# Id   cp   ncp   Name  Z   mult     Volume            Pop             Lap          electrons
  1    1    1      Cl   17  --   2.38169562E+02  1.87066735E+01 -3.28158036E+00  7.76166334E+00
  2    2    2      Cl   17  --   2.27489711E+02  1.74061613E+01  2.24596297E+00  7.77080506E+00
  3    3    3      Cl   17  --   2.58776903E+02  1.72514599E+01 -1.19043560E+00  7.83247665E+00
  4    4    4      Cl   17  --   2.29546514E+02  1.79121411E+01 -8.31264084E-01  7.82380642E+00
  5    5    5      Cl   17  --   2.28764824E+02  1.74274008E+01 -3.07866073E+00  7.76982975E+00
  6    6    6      Cl   17  --   2.34728723E+02  1.83007112E+01 -7.10048828E+00  7.82701952E+00
  7    7    7      Cl   17  --   2.26114391E+02  1.73934911E+01  1.00288979E+00  7.76248937E+00
  8    8    8      Cl   17  --   2.14357880E+02  1.74463246E+01  9.51428099E+00  7.72028552E+00
  9    9    9      Cl   17  --   2.10169958E+02  1.69455830E+01 -8.94677446E+00  7.71525485E+00
  10   10   10     Cl   17  --   2.34502078E+02  1.75082619E+01 -3.06664485E-01  7.78255582E+00
  11   11   11     Cl   17  --   2.39988923E+02  1.70864425E+01 -7.37719674E-01  7.75279939E+00
  12   12   12     Cl   17  --   2.40529413E+02  1.70887039E+01  2.63900466E+00  7.77027322E+00
  13   13   13     Cl   17  --   2.35622282E+02  1.74146420E+01 -4.10925454E+00  7.82756303E+00
  14   14   14     Cl   17  --   2.44622385E+02  1.76453005E+01 -5.05722329E+01  7.82632730E+00
  15   15   15     Cl   17  --   2.24842983E+02  2.30686643E+01  6.20272342E+00  7.75969181E+00
  16   16   16     Cl   17  --   2.32316535E+02  1.76057307E+01 -3.56461430E+00  7.75744681E+00
  17   17   17     Cl   17  --   2.45135737E+02  1.89616501E+01  5.93755021E+00  7.82337492E+00
  18   18   18     Cl   17  --   2.32586685E+02  1.72559078E+01 -3.65830705E+01  7.76194213E+00
  19   19   19     Cl   17  --   2.64928345E+02  1.73171404E+01  4.08740877E-01  7.83135814E+00
  20   20   20     Cl   17  --   2.30526930E+02  1.75523308E+01  1.53753129E+00  7.77363170E+00
  21   21   21     Cl   17  --   2.31636855E+02  1.86075698E+01 -1.03852381E+00  7.78565763E+00
  22   22   22     Cl   17  --   2.29523591E+02  1.71642919E+01  6.35736686E-01  7.77383382E+00
  23   23   23     Cl   17  --   2.30149729E+02  1.71502602E+01 -2.34231206E+00  7.77220095E+00
  24   24   24     Cl   17  --   2.28778416E+02  1.72613283E+01  3.79965092E+00  7.82599560E+00
  25   25   25     Cl   17  --   2.17407269E+02  1.71294807E+01 -2.66592826E+00  7.75977607E+00
  26   26   26     Cl   17  --   2.14835767E+02  2.07782016E+01  2.37973136E+01  7.72571351E+00
  27   27   27     Cl   17  --   2.28037895E+02  1.72660783E+01  1.55925704E+00  7.76152501E+00
  28   28   28     Cl   17  --   2.39668065E+02  1.73096522E+01 -6.48994163E+00  7.82731656E+00
  29   29   29     Cl   17  --   2.48490963E+02  1.72788030E+01  7.88653600E+00  7.83052439E+00
  30   30   30     Cl   17  --   2.39497437E+02  1.72355145E+01  1.11787793E+00  7.77201557E+00
  31   31   31     Cl   17  --   2.38067125E+02  1.71255597E+01 -1.08070186E+01  7.82585272E+00
  32   32   32     Cl   17  --   2.47143358E+02  1.82800780E+01 -4.36485753E+01  7.82817920E+00
  33   33   33     Cl   17  --   2.35473450E+02  1.83186154E+01  2.69026648E+00  7.82112492E+00
  34   34   34     Cl   17  --   2.47712602E+02  1.74379616E+01 -5.10421082E+00  7.82539973E+00
  35   35   35     Cl   17  --   2.36409277E+02  1.71943771E+01  6.83888367E+00  7.82292203E+00
  36   36   36     Cl   17  --   2.25437536E+02  1.72557495E+01 -2.83240332E+01  7.76046306E+00
  37   37   37     Ca   20  --   8.63043680E+01  1.79186925E+01  6.39981048E+00  8.40871069E+00
  38   38   38     Ca   20  --   8.63430736E+01  1.73913707E+01  3.23752509E+00  8.41000557E+00
  39   39   39     Ca   20  --   8.73750328E+01  1.80238342E+01  5.36185289E+00  8.40898901E+00
  40   40   40     Ca   20  --   8.72041509E+01  2.02418432E+01  4.21734771E+00  8.40363711E+00
  41   41   41     Rb   37  --   2.03857149E+02  3.45833620E+01 -1.09360281E+01  8.11388305E+00
  42   42   42     Rb   37  --   1.99190762E+02  3.46166548E+01  7.57622495E-01  8.11730212E+00
  43   43   43     Rb   37  --   2.05361027E+02  3.49272154E+01  5.91575602E-01  8.11436910E+00
  44   44   44     Rb   37  --   2.04025750E+02  3.56885102E+01 -5.21648173E+00  8.11310843E+00
  45   45   45     Rb   37  --   2.03024748E+02  3.44514832E+01  1.44618693E+00  8.11957476E+00
  46   46   46     Rb   37  --   2.04401824E+02  3.60098227E+01  2.90927850E-01  8.11202357E+00
  47   47   47     Rb   37  --   2.03995526E+02  3.45826593E+01  1.28675889E+00  8.11431273E+00
  48   48   48     Rb   37  --   2.06022211E+02  3.44689335E+01  9.69930954E-01  8.11165010E+00
  49   49   49     Rb   37  --   2.02741104E+02  3.45777327E+01 -1.76499678E+00  8.12136823E+00
  50   50   50     Rb   37  --   2.01575812E+02  4.05241078E+01  6.77614794E+00  8.11320650E+00
  51   51   51     Rb   37  --   2.04105151E+02  3.45546489E+01  7.61138704E-01  8.11820095E+00
  52   52   52     Rb   37  --   2.02555273E+02  3.44707138E+01 -2.75865246E+00  8.11292710E+00
  53   53   53     Sr   38  --   1.22029065E+02  3.47817429E+01 -1.10009408E+01  8.38785717E+00
  54   54   54     Sr   38  --   1.22229023E+02  3.59440711E+01  5.27345224E+00  8.39048226E+00
  55   55   55     Sr   38  --   1.22478752E+02  9.67712063E+01  1.02049983E+02  8.38901897E+00
  56   56   56     Sr   38  --   1.23387599E+02  5.66422583E+01  6.27778838E+01  8.39074337E+00
  57   57   57     Cd   48  --   1.06145537E+02  4.49198794E+01 -8.30457411E+00  1.07694071E+01
  58   58   58     Cd   48  --   1.06335001E+02  4.58858022E+01  1.31075149E+01  1.07608318E+01
  59   59   59     Cd   48  --   1.06128449E+02  4.52010563E+01 -4.64953659E+00  1.07629468E+01
  60   60   60     Cd   48  --   1.06037065E+02  4.68053593E+01 -2.77653517E+01  1.07663495E+01
------------------------------------------------------------------------------------------------
  Sum                            1.21348436E+04  1.54407120E+03 -1.01003650E-11  4.88000002E+02
```

The error bar is the root of the sum of the squares of the two changes in each element's mean. It covers the settings and the choice between these two functionals, and not the choice of how to divide space.

| Element | First run (e) | Lighter settings (e) | HSE06 (e) | ± |
| --- | --- | --- | --- | --- |
| Rb | +0.883 | +0.885 | +0.885 | 0.002 |
| Sr | +1.606 | +1.609 | +1.610 | 0.003 |
| Ca | +1.581 | +1.582 | +1.592 | 0.010 |
| Cd | +1.230 | +1.231 | +1.235 | 0.004 |
| Cl | -0.785 | -0.786 | -0.788 | 0.002 |

Hirshfeld's rule divides space otherwise. It shares the density at each point among the atoms in proportion to their free, neutral densities, and usually gives smaller charges. Here it was applied to the smooth valence density of the first run.

```
* Integrated atomic properties
# Integrable properties 1 to 4
# Id   cp   ncp   Name  Z   mult     Volume            Pop             Lap          electrons
  1    1    1      Cl   17  --   1.65863375E+02  1.78444985E+01 -1.24827352E+00  7.19988487E+00
  2    2    2      Cl   17  --   1.62321612E+02  1.76821346E+01 -1.26975893E+00  7.19379653E+00
  3    3    3      Cl   17  --   1.68742588E+02  1.67282305E+01 -1.48393154E+00  7.18967228E+00
  4    4    4      Cl   17  --   1.59699064E+02  1.70967134E+01 -1.47425949E+00  7.18144450E+00
  5    5    5      Cl   17  --   1.63570026E+02  1.70262427E+01 -1.22640146E+00  7.20407181E+00
  6    6    6      Cl   17  --   1.60308058E+02  1.67801210E+01 -1.48071610E+00  7.17480645E+00
  7    7    7      Cl   17  --   1.62440731E+02  1.67685951E+01 -1.22791939E+00  7.19615721E+00
  8    8    8      Cl   17  --   1.62310595E+02  1.75229818E+01 -1.02923440E+00  7.22481816E+00
  9    9    9      Cl   17  --   1.60456442E+02  1.70876220E+01 -1.02548908E+00  7.22234772E+00
  10   10   10     Cl   17  --   1.65406313E+02  1.83381879E+01 -1.27345916E+00  7.20347682E+00
  11   11   11     Cl   17  --   1.67443387E+02  1.72736881E+01 -1.21563089E+00  7.19925965E+00
  12   12   12     Cl   17  --   1.67045963E+02  1.67147046E+01 -1.25494980E+00  7.19851238E+00
  13   13   13     Cl   17  --   1.61534693E+02  1.80657752E+01 -1.47086013E+00  7.19585664E+00
  14   14   14     Cl   17  --   1.63577081E+02  1.74278283E+01 -1.44319068E+00  7.21270302E+00
  15   15   15     Cl   17  --   1.61973371E+02  1.81304824E+01 -1.20211420E+00  7.20929273E+00
  16   16   16     Cl   17  --   1.64838829E+02  1.68823736E+01 -1.18773234E+00  7.20778813E+00
  17   17   17     Cl   17  --   1.63757119E+02  1.72402082E+01 -1.44305940E+00  7.21228430E+00
  18   18   18     Cl   17  --   1.64535330E+02  1.76194506E+01 -1.19205238E+00  7.21235865E+00
  19   19   19     Cl   17  --   1.70255250E+02  1.69230823E+01 -1.46817160E+00  7.19569615E+00
  20   20   20     Cl   17  --   1.63068878E+02  1.68498704E+01 -1.25980112E+00  7.20382598E+00
  21   21   21     Cl   17  --   1.64159774E+02  1.69482526E+01 -1.26584278E+00  7.20520841E+00
  22   22   22     Cl   17  --   1.63676474E+02  1.68826407E+01 -1.26384583E+00  7.19915316E+00
  23   23   23     Cl   17  --   1.63647309E+02  1.70257983E+01 -1.24449845E+00  7.20113133E+00
  24   24   24     Cl   17  --   1.59010642E+02  1.71011109E+01 -1.47594832E+00  7.17725841E+00
  25   25   25     Cl   17  --   1.59108835E+02  1.70645061E+01 -1.23679585E+00  7.19330142E+00
  26   26   26     Cl   17  --   1.62270555E+02  1.69783836E+01 -1.05195185E+00  7.22323509E+00
  27   27   27     Cl   17  --   1.62517471E+02  1.74252256E+01 -1.23871049E+00  7.19478724E+00
  28   28   28     Cl   17  --   1.62894982E+02  1.67982355E+01 -1.47102709E+00  7.19197175E+00
  29   29   29     Cl   17  --   1.65617262E+02  1.73713304E+01 -1.48856840E+00  7.19153435E+00
  30   30   30     Cl   17  --   1.67148397E+02  1.72783175E+01 -1.26951818E+00  7.19125384E+00
  31   31   31     Cl   17  --   1.62043598E+02  1.69349724E+01 -1.44787473E+00  7.19528633E+00
  32   32   32     Cl   17  --   1.64786879E+02  1.71138828E+01 -1.44558206E+00  7.21044884E+00
  33   33   33     Cl   17  --   1.61465722E+02  1.69089894E+01 -1.42790125E+00  7.20169702E+00
  34   34   34     Cl   17  --   1.66542285E+02  1.67988523E+01 -1.43751880E+00  7.21202684E+00
  35   35   35     Cl   17  --   1.61741361E+02  1.77419994E+01 -1.46002701E+00  7.19636323E+00
  36   36   36     Cl   17  --   1.61994565E+02  1.68738984E+01 -1.18176946E+00  7.21033183E+00
  37   37   37     Ca   20  --   2.27545446E+02  2.06903034E+01  2.96404502E+00  9.76748648E+00
  38   38   38     Ca   20  --   2.25519513E+02  1.95840624E+01  2.96962906E+00  9.77036508E+00
  39   39   39     Ca   20  --   2.35187614E+02  2.05123223E+01  2.97199095E+00  9.76065845E+00
  40   40   40     Ca   20  --   2.31154731E+02  2.26487297E+01  2.94772311E+00  9.75797340E+00
  41   41   41     Rb   37  --   2.92326607E+02  3.54136600E+01  1.60753882E+00  8.72968169E+00
  42   42   42     Rb   37  --   2.89297467E+02  3.53984214E+01  1.57863087E+00  8.72904319E+00
  43   43   43     Rb   37  --   2.95657074E+02  3.53070256E+01  1.60609175E+00  8.72983243E+00
  44   44   44     Rb   37  --   2.94855415E+02  3.61258527E+01  1.60773091E+00  8.72996455E+00
  45   45   45     Rb   37  --   2.92414750E+02  3.53027217E+01  1.53357799E+00  8.71936336E+00
  46   46   46     Rb   37  --   2.93943051E+02  3.68079234E+01  1.60681630E+00  8.72693171E+00
  47   47   47     Rb   37  --   2.91364135E+02  5.33457430E+01  1.60445094E+00  8.72846223E+00
  48   48   48     Rb   37  --   2.94843678E+02  3.52746621E+01  1.53800742E+00  8.71097895E+00
  49   49   49     Rb   37  --   2.93235729E+02  3.80869587E+01  1.60215993E+00  8.73698102E+00
  50   50   50     Rb   37  --   2.91561547E+02  3.59454226E+01  1.63302434E+00  8.73768053E+00
  51   51   51     Rb   37  --   2.92274841E+02  3.57292929E+01  1.52967947E+00  8.71651529E+00
  52   52   52     Rb   37  --   2.90490643E+02  3.58336590E+01  1.61499269E+00  8.73146382E+00
  53   53   53     Sr   38  --   2.95136940E+02  5.52646223E+01  3.04626753E+00  9.69802870E+00
  54   54   54     Sr   38  --   2.83497069E+02  3.72944355E+01  3.07627020E+00  9.70859276E+00
  55   55   55     Sr   38  --   2.89170257E+02  3.62288881E+01  3.06576320E+00  9.70194877E+00
  56   56   56     Sr   38  --   2.89801719E+02  3.68477699E+01  3.06178580E+00  9.69918193E+00
  57   57   57     Cd   48  --   1.63322095E+02  4.59389516E+01  1.05777854E+00  1.15458846E+01
  58   58   58     Cd   48  --   1.65845435E+02  1.08978535E+02  9.25929446E-01  1.15430028E+01
  59   59   59     Cd   48  --   1.65216022E+02  4.59498238E+01  1.07683986E+00  1.15436985E+01
  60   60   60     Cd   48  --   1.63406956E+02  4.65918064E+01  1.05766204E+00  1.15432369E+01
------------------------------------------------------------------------------------------------
  Sum                            1.21348436E+04  1.56435078E+03 -4.62366079E-09  4.88000000E+02
```

critic2 took 43.0 s, reading the grids included, with 16 threads (Intel(R) Xeon(R) Processor).

| Element | Valence | Mean N | Hirshfeld charge (e) | Bader charge (e) |
| --- | --- | --- | --- | --- |
| Rb | 9 | 8.727 | +0.273 | +0.883 |
| Sr | 10 | 9.702 | +0.298 | +1.606 |
| Ca | 10 | 9.764 | +0.236 | +1.581 |
| Cd | 12 | 11.544 | +0.456 | +1.230 |
| Cl | 7 | 7.201 | -0.201 | -0.785 |

The nominal charges are oxidation states that were assumed with the composition, and not calculated, so they need not be this structure's. Against them the mean Bader charges are Rb +0.88 for +1 (88%), Sr +1.61 for +2 (80%), Ca +1.58 for +2 (79%), Cd +1.23 for +2 (62%) and Cl -0.79 for -1 (79%).

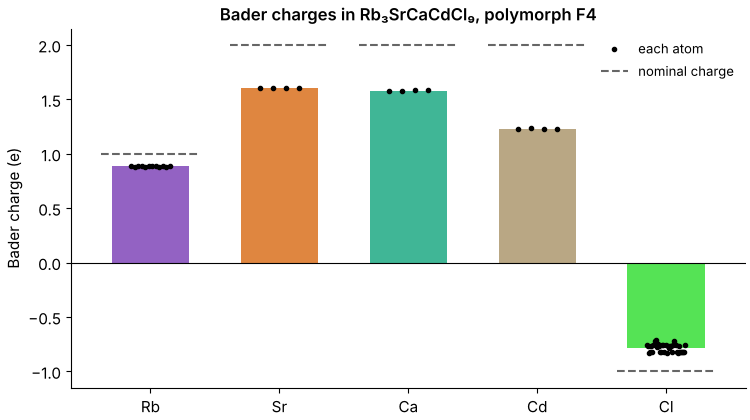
Ordering F4-916 (P1). The Bader charge of each atom (dots) and each element's mean (bars), with the assumed nominal charges (dashed).

Neighbours are pairs with no third atom in the sphere that they span, and within 1.2 times either atom's nearest distance, with each distance scaled by the two covalent radii. A contact with under a fifth of the density of the densest one between the same elements is left out, as is one whose line dips twice. Along each pair's straight line the density of all electrons was interpolated, and its least value found. That lies close to the bond critical point of an unbent bond. It is low where closed shells touch, and higher where electrons are shared. Its place divides the distance into two radii.

| Pair | Distance (Å) | In the cell | Least density (e/Å³) | First radius (Å) | Second radius (Å) |
| --- | --- | --- | --- | --- | --- |
| Cd3–Cl11 | 2.555 | 1 | 0.349 | 1.23 | 1.33 |
| Cd3–Cl1 | 2.583 | 1 | 0.328 | 1.24 | 1.34 |
| Cd2–Cl16 | 2.597 | 1 | 0.319 | 1.25 | 1.35 |
| Cd2–Cl36 | 2.599 | 1 | 0.317 | 1.25 | 1.35 |
| Cd4–Cl25 | 2.600 | 1 | 0.315 | 1.25 | 1.35 |
| Cd1–Cl12 | 2.602 | 1 | 0.314 | 1.25 | 1.35 |
| Cd2–Cl18 | 2.603 | 1 | 0.315 | 1.25 | 1.35 |
| Cd2–Cl15 | 2.604 | 1 | 0.313 | 1.25 | 1.35 |
| Cd4–Cl27 | 2.604 | 1 | 0.312 | 1.25 | 1.35 |
| Cd1–Cl7 | 2.608 | 1 | 0.309 | 1.25 | 1.36 |
| Cd1–Cl9 | 2.614 | 1 | 0.307 | 1.25 | 1.36 |
| Cd4–Cl30 | 2.616 | 1 | 0.305 | 1.26 | 1.36 |
| Cd1–Cl2 | 2.618 | 1 | 0.303 | 1.26 | 1.36 |
| Cd4–Cl20 | 2.621 | 1 | 0.301 | 1.26 | 1.36 |
| Cd3–Cl5 | 2.628 | 1 | 0.296 | 1.26 | 1.37 |
| Cd3–Cl23 | 2.633 | 1 | 0.293 | 1.26 | 1.37 |
| Cd4–Cl8 | 2.648 | 1 | 0.283 | 1.27 | 1.38 |
| Cd3–Cl22 | 2.656 | 1 | 0.278 | 1.27 | 1.38 |
| Cd1–Cl8 | 2.659 | 1 | 0.276 | 1.28 | 1.38 |
| Cd2–Cl10 | 2.669 | 1 | 0.270 | 1.28 | 1.39 |
| Cd1–Cl26 | 2.672 | 1 | 0.269 | 1.28 | 1.39 |
| Cd4–Cl26 | 2.676 | 1 | 0.267 | 1.28 | 1.39 |
| Cd2–Cl21 | 2.693 | 1 | 0.256 | 1.29 | 1.40 |
| Cd3–Cl9 | 2.699 | 1 | 0.252 | 1.30 | 1.40 |
| Ca4–Cl33 | 2.660 | 1 | 0.223 | 1.22 | 1.44 |
| Ca1–Cl24 | 2.664 | 1 | 0.218 | 1.23 | 1.44 |
| Ca2–Cl28 | 2.666 | 1 | 0.219 | 1.23 | 1.44 |
| Ca4–Cl31 | 2.669 | 1 | 0.218 | 1.23 | 1.44 |
| Ca4–Cl35 | 2.670 | 1 | 0.218 | 1.23 | 1.44 |
| Ca3–Cl19 | 2.672 | 1 | 0.217 | 1.23 | 1.44 |
| Ca4–Cl13 | 2.674 | 1 | 0.216 | 1.23 | 1.44 |
| Ca2–Cl24 | 2.675 | 1 | 0.213 | 1.23 | 1.44 |
| Ca2–Cl6 | 2.677 | 1 | 0.211 | 1.23 | 1.45 |
| Ca1–Cl6 | 2.685 | 1 | 0.208 | 1.24 | 1.45 |
| Ca3–Cl29 | 2.685 | 1 | 0.210 | 1.24 | 1.45 |
| Ca1–Cl3 | 2.686 | 1 | 0.209 | 1.24 | 1.45 |
| Ca2–Cl21 | 2.693 | 1 | 0.204 | 1.24 | 1.45 |
| Ca1–Cl4 | 2.694 | 1 | 0.205 | 1.24 | 1.45 |
| Ca3–Cl5 | 2.698 | 1 | 0.201 | 1.24 | 1.46 |
| Ca3–Cl4 | 2.702 | 1 | 0.200 | 1.24 | 1.46 |
| Ca1–Cl7 | 2.704 | 1 | 0.197 | 1.24 | 1.46 |
| Ca1–Cl10 | 2.705 | 1 | 0.198 | 1.24 | 1.46 |
| Ca2–Cl22 | 2.713 | 1 | 0.194 | 1.25 | 1.47 |
| Ca3–Cl27 | 2.714 | 1 | 0.192 | 1.25 | 1.47 |
| Ca2–Cl25 | 2.716 | 1 | 0.191 | 1.25 | 1.47 |
| Ca3–Cl23 | 2.727 | 1 | 0.188 | 1.25 | 1.47 |
| Ca4–Cl30 | 2.765 | 1 | 0.169 | 1.27 | 1.49 |
| Ca4–Cl2 | 2.770 | 1 | 0.167 | 1.27 | 1.50 |
| Sr3–Cl14 | 2.790 | 1 | 0.216 | 1.34 | 1.45 |
| Sr1–Cl32 | 2.793 | 1 | 0.214 | 1.34 | 1.45 |
| Sr3–Cl32 | 2.799 | 1 | 0.212 | 1.34 | 1.46 |
| Sr2–Cl17 | 2.802 | 1 | 0.211 | 1.34 | 1.46 |
| Sr4–Cl34 | 2.803 | 1 | 0.210 | 1.35 | 1.46 |
| Sr1–Cl14 | 2.807 | 1 | 0.208 | 1.35 | 1.46 |
| Sr2–Cl31 | 2.807 | 1 | 0.207 | 1.35 | 1.46 |
| Sr1–Cl34 | 2.808 | 1 | 0.208 | 1.35 | 1.46 |
| Sr1–Cl17 | 2.811 | 1 | 0.206 | 1.35 | 1.46 |
| Sr4–Cl33 | 2.816 | 1 | 0.204 | 1.35 | 1.46 |
| Sr2–Cl15 | 2.824 | 1 | 0.199 | 1.36 | 1.47 |
| Sr2–Cl13 | 2.829 | 1 | 0.198 | 1.36 | 1.47 |
| Sr4–Cl3 | 2.829 | 1 | 0.196 | 1.36 | 1.47 |
| Sr3–Cl29 | 2.830 | 1 | 0.195 | 1.36 | 1.47 |
| Sr3–Cl35 | 2.834 | 1 | 0.195 | 1.36 | 1.47 |
| Sr4–Cl28 | 2.835 | 1 | 0.193 | 1.36 | 1.47 |
| Sr1–Cl19 | 2.843 | 1 | 0.190 | 1.36 | 1.48 |
| Sr3–Cl1 | 2.845 | 1 | 0.186 | 1.37 | 1.48 |
| Sr4–Cl18 | 2.845 | 1 | 0.190 | 1.37 | 1.48 |
| Sr2–Cl12 | 2.848 | 1 | 0.185 | 1.37 | 1.48 |
| Sr2–Cl20 | 2.849 | 1 | 0.185 | 1.37 | 1.48 |
| Sr3–Cl16 | 2.860 | 1 | 0.184 | 1.37 | 1.49 |
| Sr4–Cl36 | 2.868 | 1 | 0.180 | 1.38 | 1.49 |
| Sr1–Cl11 | 2.870 | 1 | 0.176 | 1.38 | 1.49 |
| Rb5–Cl34 | 3.216 | 1 | 0.089 | 1.58 | 1.64 |
| Rb9–Cl9 | 3.257 | 1 | 0.084 | 1.60 | 1.66 |
| Rb11–Cl14 | 3.259 | 1 | 0.082 | 1.60 | 1.66 |
| Rb9–Cl17 | 3.271 | 1 | 0.081 | 1.60 | 1.67 |
| Rb5–Cl6 | 3.302 | 1 | 0.075 | 1.62 | 1.68 |
| Rb11–Cl22 | 3.302 | 1 | 0.076 | 1.62 | 1.68 |
| Rb11–Cl36 | 3.304 | 1 | 0.076 | 1.62 | 1.69 |
| Rb11–Cl4 | 3.304 | 1 | 0.075 | 1.62 | 1.69 |
| Rb1–Cl33 | 3.310 | 1 | 0.074 | 1.62 | 1.69 |
| Rb9–Cl35 | 3.310 | 1 | 0.074 | 1.62 | 1.69 |
| Rb5–Cl16 | 3.317 | 1 | 0.074 | 1.63 | 1.69 |
| Rb9–Cl27 | 3.320 | 1 | 0.073 | 1.63 | 1.69 |
| Rb1–Cl25 | 3.325 | 1 | 0.072 | 1.63 | 1.70 |
| Rb5–Cl23 | 3.336 | 1 | 0.071 | 1.63 | 1.70 |
| Rb3–Cl32 | 3.338 | 1 | 0.070 | 1.64 | 1.70 |
| Rb1–Cl15 | 3.345 | 1 | 0.069 | 1.64 | 1.71 |
| Rb7–Cl18 | 3.351 | 1 | 0.069 | 1.64 | 1.71 |
| Rb2–Cl14 | 3.354 | 1 | 0.068 | 1.64 | 1.71 |
| Rb3–Cl8 | 3.357 | 1 | 0.068 | 1.64 | 1.71 |
| Rb2–Cl36 | 3.361 | 1 | 0.067 | 1.65 | 1.71 |
| Rb7–Cl24 | 3.361 | 1 | 0.067 | 1.65 | 1.71 |
| Rb3–Cl5 | 3.369 | 1 | 0.066 | 1.65 | 1.72 |
| Rb6–Cl13 | 3.372 | 1 | 0.065 | 1.65 | 1.72 |
| Rb7–Cl13 | 3.373 | 1 | 0.066 | 1.65 | 1.72 |
| Rb12–Cl33 | 3.373 | 1 | 0.065 | 1.65 | 1.72 |
| Rb1–Cl7 | 3.378 | 1 | 0.065 | 1.66 | 1.72 |
| Rb4–Cl8 | 3.378 | 1 | 0.065 | 1.66 | 1.72 |
| Rb6–Cl7 | 3.389 | 1 | 0.064 | 1.66 | 1.73 |
| Rb4–Cl17 | 3.404 | 1 | 0.061 | 1.67 | 1.74 |
| Rb4–Cl5 | 3.407 | 1 | 0.061 | 1.67 | 1.74 |
| Rb2–Cl6 | 3.408 | 1 | 0.061 | 1.67 | 1.74 |
| Rb7–Cl26 | 3.409 | 1 | 0.061 | 1.67 | 1.74 |
| Rb10–Cl27 | 3.416 | 1 | 0.060 | 1.67 | 1.74 |
| Rb2–Cl23 | 3.421 | 1 | 0.060 | 1.68 | 1.74 |
| Rb10–Cl31 | 3.421 | 1 | 0.059 | 1.68 | 1.74 |
| Rb6–Cl18 | 3.426 | 1 | 0.059 | 1.64 | 1.78 |
| Rb6–Cl25 | 3.426 | 1 | 0.059 | 1.68 | 1.75 |
| Rb8–Cl19 | 3.428 | 1 | 0.059 | 1.68 | 1.75 |
| Rb3–Cl31 | 3.434 | 1 | 0.058 | 1.68 | 1.75 |
| Rb12–Cl26 | 3.434 | 1 | 0.058 | 1.68 | 1.75 |
| Rb12–Cl24 | 3.441 | 1 | 0.057 | 1.69 | 1.75 |
| Rb8–Cl16 | 3.444 | 1 | 0.057 | 1.65 | 1.79 |
| Rb8–Cl22 | 3.454 | 1 | 0.056 | 1.66 | 1.80 |
| Rb12–Cl15 | 3.455 | 1 | 0.056 | 1.66 | 1.80 |
| Rb12–Cl28 | 3.469 | 1 | 0.054 | 1.67 | 1.80 |
| Rb10–Cl9 | 3.470 | 1 | 0.054 | 1.67 | 1.80 |
| Rb10–Cl11 | 3.484 | 1 | 0.052 | 1.67 | 1.81 |
| Rb9–Cl20 | 3.491 | 1 | 0.052 | 1.68 | 1.82 |
| Rb8–Cl3 | 3.495 | 1 | 0.051 | 1.68 | 1.82 |
| Rb4–Cl11 | 3.497 | 1 | 0.051 | 1.68 | 1.82 |
| Rb10–Cl32 | 3.500 | 1 | 0.050 | 1.68 | 1.82 |
| Rb9–Cl2 | 3.502 | 1 | 0.051 | 1.68 | 1.82 |
| Rb3–Cl2 | 3.505 | 1 | 0.051 | 1.68 | 1.82 |
| Rb2–Cl1 | 3.523 | 1 | 0.049 | 1.69 | 1.83 |
| Rb7–Cl20 | 3.524 | 1 | 0.049 | 1.69 | 1.83 |
| Rb10–Cl29 | 3.525 | 1 | 0.048 | 1.69 | 1.83 |
| Rb2–Cl19 | 3.526 | 1 | 0.048 | 1.69 | 1.83 |
| Rb4–Cl35 | 3.526 | 1 | 0.048 | 1.69 | 1.83 |
| Rb8–Cl1 | 3.543 | 1 | 0.047 | 1.70 | 1.84 |
| Rb8–Cl21 | 3.555 | 1 | 0.046 | 1.71 | 1.85 |
| Rb7–Cl21 | 3.559 | 1 | 0.045 | 1.71 | 1.85 |
| Rb5–Cl4 | 3.564 | 1 | 0.046 | 1.71 | 1.85 |
| Rb1–Cl2 | 3.568 | 1 | 0.044 | 1.71 | 1.86 |
| Rb3–Cl9 | 3.568 | 1 | 0.044 | 1.71 | 1.86 |
| Rb2–Cl21 | 3.571 | 1 | 0.044 | 1.71 | 1.86 |
| Rb6–Cl28 | 3.575 | 1 | 0.044 | 1.72 | 1.86 |
| Rb8–Cl4 | 3.575 | 1 | 0.044 | 1.72 | 1.86 |
| Rb4–Cl29 | 3.582 | 1 | 0.043 | 1.72 | 1.86 |
| Rb12–Cl10 | 3.592 | 1 | 0.042 | 1.72 | 1.87 |
| Rb9–Cl26 | 3.600 | 1 | 0.042 | 1.73 | 1.87 |
| Rb11–Cl28 | 3.601 | 1 | 0.042 | 1.73 | 1.87 |
| Rb4–Cl30 | 3.605 | 1 | 0.041 | 1.73 | 1.87 |
| Rb1–Cl20 | 3.609 | 1 | 0.041 | 1.73 | 1.88 |
| Rb10–Cl12 | 3.628 | 1 | 0.039 | 1.74 | 1.89 |
| Rb2–Cl3 | 3.633 | 1 | 0.039 | 1.74 | 1.89 |
| Rb12–Cl12 | 3.634 | 1 | 0.039 | 1.74 | 1.89 |
| Rb5–Cl29 | 3.645 | 1 | 0.039 | 1.75 | 1.90 |
| Rb3–Cl1 | 3.678 | 1 | 0.036 | 1.77 | 1.91 |
| Rb5–Cl10 | 3.687 | 1 | 0.035 | 1.77 | 1.92 |
| Rb6–Cl30 | 3.696 | 1 | 0.034 | 1.77 | 1.92 |
| Rb10–Cl30 | 3.697 | 1 | 0.034 | 1.77 | 1.92 |
| Rb6–Cl10 | 3.698 | 1 | 0.034 | 1.78 | 1.92 |
| Rb11–Cl10 | 3.702 | 1 | 0.034 | 1.78 | 1.93 |
| Rb4–Cl12 | 3.744 | 1 | 0.031 | 1.80 | 1.95 |
| Rb12–Cl30 | 3.750 | 1 | 0.031 | 1.80 | 1.95 |
| Rb7–Cl25 | 3.754 | 1 | 0.031 | 1.80 | 1.95 |
| Rb6–Cl12 | 3.766 | 1 | 0.030 | 1.81 | 1.96 |
| Rb11–Cl34 | 3.821 | 1 | 0.028 | 1.83 | 1.99 |
| Rb7–Cl2 | 3.849 | 1 | 0.025 | 1.85 | 2.00 |
| Rb3–Cl20 | 3.873 | 1 | 0.024 | 1.86 | 2.01 |
| Rb1–Cl21 | 3.881 | 1 | 0.024 | 1.86 | 2.02 |
| Rb10–Cl26 | 3.896 | 1 | 0.023 | 1.87 | 2.03 |
| Rb10–Cl23 | 3.898 | 1 | 0.023 | 1.87 | 2.03 |
| Rb6–Cl8 | 3.933 | 1 | 0.022 | 1.89 | 2.05 |
| Rb8–Cl24 | 3.938 | 1 | 0.022 | 1.89 | 2.05 |
| Rb1–Cl8 | 3.941 | 1 | 0.021 | 1.89 | 2.05 |
| Rb6–Cl6 | 3.981 | 1 | 0.020 | 1.91 | 2.07 |
| Rb8–Cl5 | 3.992 | 1 | 0.019 | 1.92 | 2.08 |
| Rb12–Cl7 | 3.998 | 1 | 0.019 | 1.92 | 2.08 |
| Rb4–Cl27 | 4.004 | 1 | 0.019 | 1.92 | 2.08 |
| Rb2–Cl22 | 4.008 | 1 | 0.019 | 1.92 | 2.08 |
| Rb8–Cl34 | 4.036 | 1 | 0.018 | 1.94 | 2.10 |
| Rb3–Cd1 | 4.240 | 1 | 0.023 | 1.99 | 2.25 |

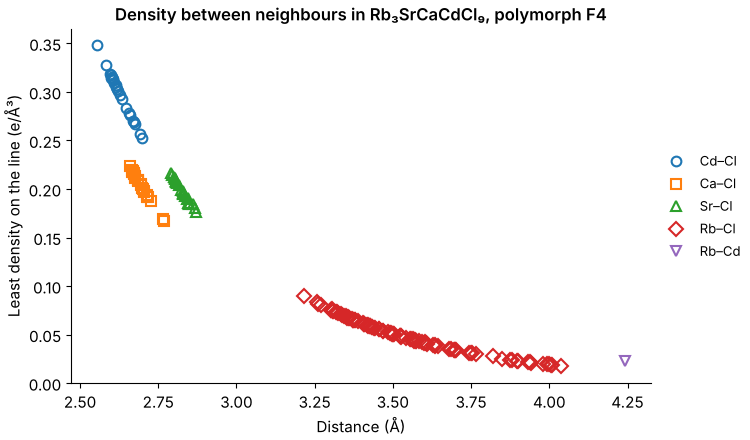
Ordering F4-916 (P1). The least electron density on the straight line between each pair of neighbours, against their distance.

This is the density in e/Å³ along the densest contact of each pair of elements, against the share of the way from the first atom to the second.

| Share | Cd–Cl, 2.56 Å | Ca–Cl, 2.66 Å | Sr–Cl, 2.79 Å | Rb–Cl, 3.22 Å | Rb–Cd, 4.24 Å |
| --- | --- | --- | --- | --- | --- |
| 0.15 | 19.9 | 6.12 | 9.91 | 5.58 | 2.52 |
| 0.20 | 11.2 | 4.19 | 3.76 | 2.46 | 1.17 |
| 0.25 | 4.99 | 2.31 | 2.23 | 1.38 | 0.466 |
| 0.30 | 2.12 | 1.13 | 1.24 | 0.711 | 0.173 |
| 0.35 | 0.969 | 0.544 | 0.654 | 0.347 | 0.0668 |
| 0.40 | 0.523 | 0.298 | 0.355 | 0.173 | 0.0319 |
| 0.45 | 0.37 | 0.225 | 0.234 | 0.103 | 0.0233 |
| 0.50 | 0.355 | 0.247 | 0.221 | 0.0906 | 0.0245 |
| 0.55 | 0.433 | 0.339 | 0.283 | 0.121 | 0.031 |
| 0.60 | 0.6 | 0.507 | 0.422 | 0.2 | 0.044 |
| 0.65 | 0.869 | 0.775 | 0.661 | 0.354 | 0.0716 |
| 0.70 | 1.25 | 1.17 | 1.03 | 0.635 | 0.143 |
| 0.75 | 1.7 | 1.65 | 1.52 | 1.09 | 0.37 |
| 0.80 | 2.18 | 2.12 | 2.02 | 1.69 | 1.25 |
| 0.85 | 4.8 | 4.09 | 3.43 | 2.4 | 5.04 |

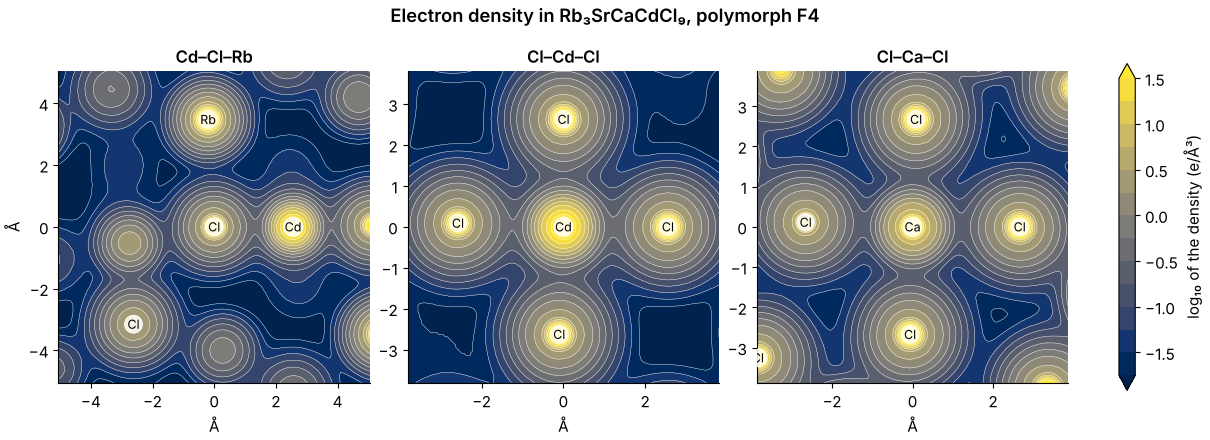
Ordering F4-916 (P1). The density of all electrons in planes through Cd–Cl–Rb, Cl–Cd–Cl and Cl–Ca–Cl, with contours a quarter of a decade apart. Atoms within 0.35 Å of a plane are labelled.

The electron localisation function, ELF, is near 1 where electrons pair, 0.5 in a uniform gas, and near 0 between closed shells. It was found from the smooth valence orbitals on a grid of 64×72×100 points, so it is only qualitative near a nucleus, and means nothing inside the cores. These are its values along the same lines.

| Share | Cd–Cl | Ca–Cl | Sr–Cl | Rb–Cl | Rb–Cd |
| --- | --- | --- | --- | --- | --- |
| 0.25 | 0.12 | 0.86 | 0.88 | 0.89 | 0.81 |
| 0.30 | 0.21 | 0.77 | 0.85 | 0.84 | 0.56 |
| 0.35 | 0.23 | 0.43 | 0.67 | 0.67 | 0.13 |
| 0.40 | 0.18 | 0.14 | 0.30 | 0.27 | 0.02 |
| 0.45 | 0.14 | 0.08 | 0.09 | 0.05 | 0.01 |
| 0.50 | 0.24 | 0.22 | 0.14 | 0.05 | 0.01 |
| 0.55 | 0.51 | 0.58 | 0.40 | 0.20 | 0.02 |
| 0.60 | 0.75 | 0.80 | 0.71 | 0.60 | 0.04 |
| 0.65 | 0.84 | 0.86 | 0.84 | 0.80 | 0.06 |
| 0.70 | 0.86 | 0.88 | 0.88 | 0.87 | 0.10 |
| 0.75 | 0.84 | 0.87 | 0.87 | 0.89 | 0.20 |

| Pair | Mean ELF where the density is least |
| --- | --- |
| Cd–Cl | 0.15 |
| Ca–Cl | 0.08 |
| Sr–Cl | 0.08 |
| Rb–Cl | 0.02 |
| Rb–Cd | 0.01 |

Its maxima above 0.6 that lie over 0.45 Å from every nucleus mark bonding pairs, lone pairs, or the closed outer shell of an anion or a cation. One this close to a heavy atom can lie inside its core. In a void with almost no density the function is unreliable. Those over 0.5 Å beyond the nearest atom's covalent radius aren't listed. This is the highest beside each site.

| Nearest site | ELF | Fractional position | Distance (Å) | Next nearest | Its distance (Å) |
| --- | --- | --- | --- | --- | --- |
| Rb11 | 0.90 | 0.828 0.458 0.980 | 0.77 | Cl36 | 2.91 |
| Rb5 | 0.90 | 0.250 0.486 0.960 | 0.78 | Cl16 | 2.98 |
| Rb12 | 0.90 | 0.906 0.486 0.710 | 0.78 | Cl28 | 3.00 |
| Rb4 | 0.90 | 0.609 0.472 0.300 | 0.75 | Cl17 | 2.98 |
| Rb6 | 0.90 | 0.375 0.472 0.670 | 0.77 | Cl18 | 3.02 |
| Rb10 | 0.90 | 0.031 0.486 0.340 | 0.76 | Cl31 | 3.06 |
| Rb8 | 0.90 | 0.438 0.986 0.990 | 0.77 | Cl21 | 2.97 |
| Rb9 | 0.90 | 0.844 0.931 0.390 | 0.77 | Cl26 | 2.84 |
| Rb3 | 0.90 | 0.297 0.931 0.350 | 0.75 | Cl8 | 2.84 |
| Rb7 | 0.90 | 0.641 0.931 0.670 | 0.78 | Cl24 | 2.88 |
| Rb1 | 0.90 | 0.219 0.931 0.640 | 0.76 | Cl25 | 2.85 |
| Rb2 | 0.90 | 0.953 0.042 0.990 | 0.77 | Cl36 | 2.87 |
| Cl9 | 0.90 | 0.078 0.819 0.340 | 0.77 | Rb9 | 2.49 |
| Cl8 | 0.89 | 0.422 0.722 0.430 | 0.78 | Rb4 | 2.69 |
| Cl26 | 0.89 | 0.812 0.792 0.570 | 0.80 | Rb7 | 2.68 |
| Cl16 | 0.89 | 0.234 0.306 0.990 | 0.80 | Rb5 | 2.57 |
| Cl36 | 0.89 | 0.969 0.194 0.910 | 0.76 | Rb2 | 2.62 |
| Cl18 | 0.89 | 0.469 0.306 0.750 | 0.79 | Rb6 | 2.64 |
| Cl25 | 0.89 | 0.422 0.819 0.660 | 0.80 | Rb1 | 2.53 |
| Cl15 | 0.89 | 0.172 0.208 0.680 | 0.83 | Rb1 | 2.65 |
| Cl11 | 0.89 | 0.438 0.514 0.230 | 0.82 | Rb4 | 2.68 |
| Sr4 | 0.89 | 0.672 0.222 0.860 | 0.68 | Cl34 | 2.39 |
| Cl7 | 0.89 | 0.172 0.708 0.660 | 0.82 | Rb6 | 2.60 |
| Cl5 | 0.89 | 0.469 0.819 0.230 | 0.82 | Rb3 | 2.55 |
| Sr1 | 0.89 | 0.531 0.222 0.140 | 0.70 | Cl34 | 2.44 |
| Cl27 | 0.89 | 0.781 0.806 0.340 | 0.81 | Rb9 | 2.55 |
| Cl22 | 0.89 | 0.500 0.681 0.000 | 0.78 | Rb11 | 2.53 |
| Sr2 | 0.89 | 0.375 0.222 0.470 | 0.69 | Cl31 | 2.43 |
| Cl23 | 0.89 | 0.047 0.806 0.110 | 0.77 | Rb2 | 2.65 |
| Sr3 | 0.89 | 0.016 0.208 0.180 | 0.69 | Cl1 | 2.48 |
| Cl2 | 0.89 | 0.016 0.000 0.550 | 0.77 | Cd1 | 2.76 |
| Cl1 | 0.89 | 0.250 0.000 0.120 | 0.78 | Rb8 | 2.78 |
| Cl4 | 0.89 | 0.844 0.653 0.000 | 0.80 | Rb11 | 2.55 |
| Cl34 | 0.89 | 0.453 0.361 0.000 | 0.78 | Rb5 | 2.43 |
| Cl35 | 0.89 | 0.875 0.181 0.340 | 0.79 | Rb9 | 2.53 |
| Cl13 | 0.89 | 0.609 0.208 0.590 | 0.80 | Rb7 | 2.63 |
| Cl33 | 0.89 | 0.891 0.306 0.670 | 0.79 | Rb12 | 2.61 |
| Cl31 | 0.89 | 0.141 0.306 0.410 | 0.82 | Rb10 | 2.67 |
| Cl30 | 0.89 | 0.828 0.500 0.480 | 0.78 | Ca4 | 2.75 |
| Cl12 | 0.89 | 0.219 0.500 0.460 | 0.82 | Sr2 | 2.77 |
| Cl10 | 0.89 | 0.078 0.500 0.780 | 0.78 | Ca1 | 2.80 |
| Cl20 | 0.89 | 0.422 0.000 0.530 | 0.77 | Cd4 | 2.81 |
| Cl17 | 0.89 | 0.625 0.194 0.340 | 0.76 | Rb9 | 2.54 |
| Cl14 | 0.89 | 0.812 0.306 0.070 | 0.77 | Rb11 | 2.50 |
| Cl32 | 0.89 | 0.281 0.194 0.260 | 0.80 | Rb3 | 2.57 |
| Cl21 | 0.89 | 0.359 0.000 0.880 | 0.78 | Rb8 | 2.79 |
| Cl28 | 0.89 | 0.672 0.500 0.770 | 0.79 | Rb12 | 2.71 |
| Cl24 | 0.88 | 0.719 0.792 0.760 | 0.76 | Rb7 | 2.65 |
| Cl6 | 0.88 | 0.156 0.792 0.900 | 0.78 | Rb2 | 2.66 |
| Cl19 | 0.88 | 0.750 0.014 0.100 | 0.82 | Rb2 | 2.74 |
| Cl29 | 0.88 | 0.953 0.500 0.220 | 0.82 | Rb10 | 2.72 |
| Cl3 | 0.88 | 0.875 0.000 0.880 | 0.82 | Rb2 | 2.83 |

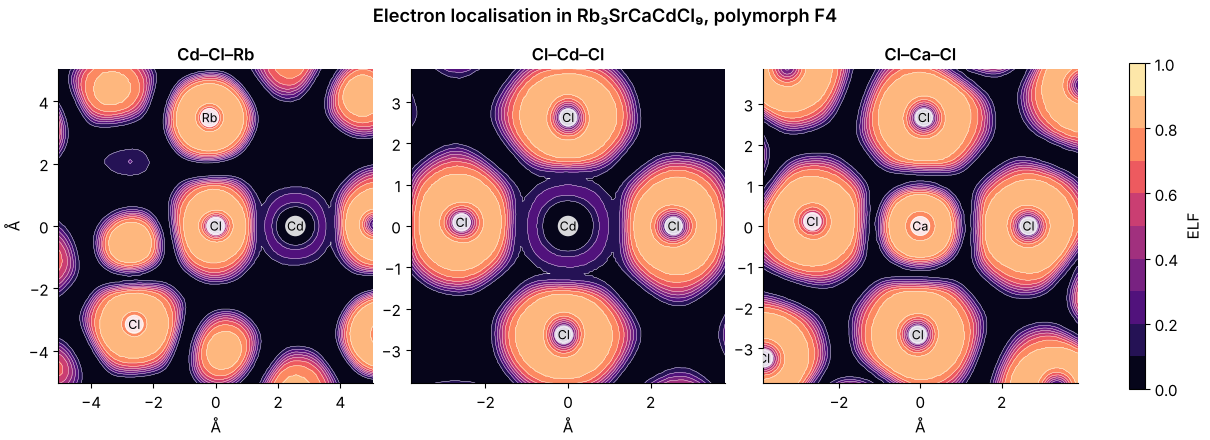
Ordering F4-916 (P1). The electron localisation function of the valence electrons in planes through Cd–Cl–Rb, Cl–Cd–Cl and Cl–Ca–Cl. Atoms within 0.35 Å of a plane are labelled, and values inside their cores mean nothing. Any specks or ragged edges where the density is low are numerical noise.

VASP averages an electron's electrostatic energy in the smooth density over a small sphere round each nucleus. Between atoms of one element, a lower energy tends to bind the core electrons more tightly. It isn't a core level, which also feels exchange and correlation, and the true shape of the atom's own shells inside its sphere. So calculated core levels can split by more or less. These are VASP's values in eV, with the atoms in order of atomic number.

```
 average (electrostatic) potential at core
       1-151.3606       2-151.3962       3-151.2618       4-151.2745       5-151.2652
       6-151.4044       7-151.4064       8-151.3761       9-151.3868      10-151.2625
      11-151.2839      12-151.4464      13-151.1398      14-151.0204      15-151.1561
      16-151.1792      17-151.0219      18-151.1307      19-151.1744      20-151.3879
      21-151.2846      22-151.3489      23-151.3143      24-151.3406      25-151.4064
      26-151.4330      27-151.4134      28-151.1939      29-151.2166      30-151.4234
      31-151.0888      32-150.9910      33-151.0564      34-150.9846      35-151.0512
      36-151.1153      37-101.5258      38-101.5389      39-101.5369      40-101.4240
      41 -58.7683      42 -58.6691      43 -58.7630      44 -58.7599      45 -58.7030
      46 -58.8176      47 -58.8087      48 -58.8434      49 -58.6803      50 -58.7388
      51 -58.7109      52 -58.7737      53 -62.8924      54 -63.0923      55 -63.0029
      56 -63.0384      57 -75.1495      58 -74.8732      59 -75.0379      60 -75.1492
```

| Site | Energy at the core (eV) | Below the element's mean (eV) | Madelung potential of the Bader charges (V) | Of the nominal charges (V) |
| --- | --- | --- | --- | --- |
| Rb1 | -58.768 | +0.02 | -6.57 | -7.66 |
| Rb2 | -58.669 | -0.08 | -6.67 | -7.83 |
| Rb3 | -58.763 | +0.01 | -6.52 | -7.56 |
| Rb4 | -58.760 | +0.01 | -6.60 | -7.67 |
| Rb5 | -58.703 | -0.05 | -6.51 | -7.65 |
| Rb6 | -58.818 | +0.06 | -6.52 | -7.57 |
| Rb7 | -58.809 | +0.06 | -6.46 | -7.49 |
| Rb8 | -58.843 | +0.09 | -6.41 | -7.48 |
| Rb9 | -58.680 | -0.07 | -6.52 | -7.60 |
| Rb10 | -58.739 | -0.01 | -6.63 | -7.70 |
| Rb11 | -58.711 | -0.04 | -6.53 | -7.67 |
| Rb12 | -58.774 | +0.02 | -6.59 | -7.66 |
| Sr1 | -62.892 | -0.11 | -12.58 | -15.81 |
| Sr2 | -63.092 | +0.09 | -12.24 | -15.50 |
| Sr3 | -63.003 | 0.00 | -12.41 | -15.65 |
| Sr4 | -63.038 | +0.03 | -12.46 | -15.68 |
| Ca1 | -101.526 | +0.02 | -12.83 | -16.25 |
| Ca2 | -101.539 | +0.03 | -12.75 | -16.22 |
| Ca3 | -101.537 | +0.03 | -12.88 | -16.35 |
| Ca4 | -101.424 | -0.08 | -13.06 | -16.58 |
| Cd1 | -75.150 | +0.10 | -11.24 | -16.70 |
| Cd2 | -74.873 | -0.18 | -11.86 | -17.35 |
| Cd3 | -75.038 | -0.01 | -11.57 | -17.04 |
| Cd4 | -75.149 | +0.10 | -11.31 | -16.74 |
| Cl1 | -151.361 | +0.11 | +6.42 | +8.75 |
| Cl2 | -151.396 | +0.15 | +6.57 | +8.91 |
| Cl3 | -151.262 | +0.01 | +7.28 | +8.66 |
| Cl4 | -151.274 | +0.02 | +7.37 | +8.91 |
| Cl5 | -151.265 | +0.02 | +6.43 | +8.77 |
| Cl6 | -151.404 | +0.15 | +7.57 | +9.12 |
| Cl7 | -151.406 | +0.16 | +6.57 | +9.02 |
| Cl8 | -151.376 | +0.13 | +5.81 | +8.95 |
| Cl9 | -151.387 | +0.14 | +5.82 | +8.99 |
| Cl10 | -151.262 | +0.01 | +6.51 | +8.73 |
| Cl11 | -151.284 | +0.03 | +6.18 | +8.55 |
| Cl12 | -151.446 | +0.20 | +6.55 | +8.88 |
| Cl13 | -151.140 | -0.11 | +7.15 | +8.53 |
| Cl14 | -151.020 | -0.23 | +7.00 | +8.32 |
| Cl15 | -151.156 | -0.09 | +6.13 | +8.38 |
| Cl16 | -151.179 | -0.07 | +6.15 | +8.44 |
| Cl17 | -151.022 | -0.23 | +7.00 | +8.29 |
| Cl18 | -151.131 | -0.12 | +6.08 | +8.34 |
| Cl19 | -151.174 | -0.08 | +7.21 | +8.58 |
| Cl20 | -151.388 | +0.14 | +6.59 | +8.87 |
| Cl21 | -151.285 | +0.03 | +6.60 | +8.78 |
| Cl22 | -151.349 | +0.10 | +6.61 | +8.93 |
| Cl23 | -151.314 | +0.06 | +6.51 | +8.82 |
| Cl24 | -151.341 | +0.09 | +7.50 | +9.08 |
| Cl25 | -151.406 | +0.16 | +6.55 | +9.00 |
| Cl26 | -151.433 | +0.18 | +5.96 | +9.07 |
| Cl27 | -151.413 | +0.16 | +6.58 | +9.03 |
| Cl28 | -151.194 | -0.06 | +7.20 | +8.59 |
| Cl29 | -151.217 | -0.03 | +7.26 | +8.63 |
| Cl30 | -151.423 | +0.17 | +6.50 | +8.84 |
| Cl31 | -151.089 | -0.16 | +7.03 | +8.37 |
| Cl32 | -150.991 | -0.26 | +6.97 | +8.23 |
| Cl33 | -151.056 | -0.19 | +7.00 | +8.36 |
| Cl34 | -150.985 | -0.27 | +6.92 | +8.20 |
| Cl35 | -151.051 | -0.20 | +6.97 | +8.33 |
| Cl36 | -151.115 | -0.13 | +6.00 | +8.25 |

The Madelung potentials are Ewald sums over point charges at the other nuclei. A higher one binds electrons more tightly, but it leaves out the atom's own charge and the shapes of its neighbours, so it need not follow small shifts. Their energy, E = ½ Σ qV, is -3.97 eV per atom with the Bader charges and -6.63 with the nominal ones.

### Means over the orderings

The weights are scaled to add to one: 0.544, 0.251 and 0.205. The spread is the weighted standard deviation.

| Element | Bader charge (e) | Spread between orderings (e) | Volume (Å³) |
| --- | --- | --- | --- |
| Rb | +0.883 | 0.000 | 30.05 |
| Sr | +1.603 | 0.002 | 18.07 |
| Ca | +1.584 | 0.002 | 12.91 |
| Cd | +1.230 | 0.001 | 15.78 |
| Cl | -0.785 | 0.000 | 34.67 |

| Pair | Distance (Å) | Least density (e/Å³) | Orderings that have it |
| --- | --- | --- | --- |
| Cd–Cl | 2.627 | 0.298 | F4-294 (P1), F4-1518 (P1) and F4-916 (P1) |
| Ca–Cl | 2.701 | 0.201 | F4-294 (P1), F4-1518 (P1) and F4-916 (P1) |
| Sr–Cl | 2.823 | 0.199 | F4-294 (P1), F4-1518 (P1) and F4-916 (P1) |
| Rb–Cl | 3.523 | 0.052 | F4-294 (P1), F4-1518 (P1) and F4-916 (P1) |
| Rb–Cd | 4.260 | 0.023 | F4-1518 (P1) and F4-916 (P1) |
| Rb–Sr | 4.476 | 0.015 | F4-1518 (P1) |

## Elastic constants of Rb3SrCaCdCl9, polymorph F4

The elastic tensor says how hard the crystal is to deform in each way, and so whether it is mechanically stable, how stiff a polycrystal or a film of it would be, and how fast sound travels in it. It is found here by straining the cell a little, relaxing the atoms and reading the stress.

This polymorph has several orderings, and the values are for one of them: F4-294, 60 atoms in P1, standing for 46% of the weight at 300 K.

### The set-up

The calculations are in VASP, with the projector augmented-wave method, plane waves up to 600 eV and r²SCAN+rVV10. The cell has 60 atoms, and its k-mesh is 2×2×1, centred on Γ. There is no spin polarisation or spin–orbit coupling. Every distorted cell keeps that mesh and the same Fourier grids, of which the finer is 150×180×240, so that the errors of the grids cancel between cells. VASP calculates one fixed geometry at a time, which is called a point, and a quasi-Newton optimiser outside it moves the atoms between points, with a first guess at the curvatures that it corrects as it goes. The first point of a run starts from rough orbitals in PBE.

These settings move the minimum a little, so the cell was relaxed again, from where an earlier relaxation had ended, and then the atoms alone. The points' volumes were 1794.91, 1831.03, 1831.03, 1794.65, 1794.65, 1794.65, 1794.65, 1794.65, 1794.65, 1794.65, 1794.65, 1794.65, 1794.65 and 1794.65 Å³. The second is a deliberate change, which tests the stress against the energy. A soft crystal's stress depends strongly on where its atoms sit, so the limit on forces is 3 meV/Å, or 6 after eight points. VASP's input for the last of these points was:

```
ENCUT = 600
PREC = Normal
LASPH = True
GGA_COMPAT = False
LMAXMIX = 6
LREAL = False
ISIF = 2
ALGO = Normal
EDIFF = 3e-06
NELM = 100
NELMIN = 14
NBANDS = 298
ISMEAR = 0
SIGMA = 0.03
NGXF = 150
NGYF = 180
NGZF = 240
NGX = 72
NGY = 80
NGZ = 108
AMIX = 0.4
AMIX_MAG = 0.6
BMIX_MAG = 0.3
AMIN = 0.1
METAGGA = R2SCAN
LUSE_VDW = True
IVDW_NL = 2
BPARAM = 11.95
CPARAM = 0.0093
```

The run was last resumed at point 3, which starts the electrons afresh. There they settled in these cycles, whose columns are the step, the energy in eV, its change, the change of the band energy, the number of evaluations, and the residuals of the orbitals and of the density:

```
DAV:   1    -0.741752735584E+03   -0.74175E+03   -0.13972E+01  2640   0.102E+01    0.157E+01
DAV:   2    -0.741793461681E+03   -0.40726E-01   -0.25776E+00  3750   0.456E+00    0.252E+01
DAV:   3    -0.741792137591E+03    0.13241E-02   -0.23643E-01  4515   0.135E+00    0.205E+01
DAV:   4    -0.741748336321E+03    0.43801E-01   -0.54427E-02  4140   0.609E-01    0.135E+01
DAV:   5    -0.741689655004E+03    0.58681E-01   -0.34637E-01  3015   0.161E+00    0.295E+00
DAV:   6    -0.741707451734E+03   -0.17797E-01   -0.22183E-01  3570   0.954E-01    0.506E+00
DAV:   7    -0.741703743217E+03    0.37085E-02   -0.16921E-02  4335   0.371E-01    0.559E+00
DAV:   8    -0.741701278336E+03    0.24649E-02   -0.85772E-03  3885   0.203E-01    0.398E+00
DAV:   9    -0.741700963639E+03    0.31470E-03   -0.22145E-03  3660   0.130E-01    0.287E+00
DAV:  10    -0.741700755268E+03    0.20837E-03   -0.55236E-04  4410   0.541E-02    0.215E+00
DAV:  11    -0.741700550128E+03    0.20514E-03   -0.22942E-04  3600   0.449E-02    0.141E+00
DAV:  12    -0.741700457516E+03    0.92612E-04   -0.18947E-04  3915   0.331E-02    0.109E+00
DAV:  13    -0.741700352316E+03    0.10520E-03   -0.72477E-05  3735   0.338E-02    0.712E-01
DAV:  14    -0.741700283858E+03    0.68457E-04   -0.12441E-04  3720   0.345E-02    0.315E-01
DAV:  15    -0.741700278228E+03    0.56300E-05   -0.11022E-04  3585   0.212E-02    0.158E-01
DAV:  16    -0.741700275373E+03    0.28551E-05   -0.14089E-05  2895   0.117E-02
```

For each point the next listing has VASP's last cycle, its energy in eV and its stress, and then the largest force. The stress is in kbar, in the order xx, yy, zz, xy, yz, zx, and is positive in compression. Below, stresses are multiplied by −0.1, to be in GPa and positive in tension, and are put in the order xx, yy, zz, yz, xz, xy.

```
point 1
DAV:  16    -0.741763175918E+03    0.88342E-06   -0.10557E-05  2352   0.910E-03
   1 F= -.74176318E+03 E0= -.74176318E+03  d E =-.831371E-18
  in kB      -0.34740    -0.33288    -0.33547     0.00478    -0.00961    -0.00369
  largest force 8.2 meV/Å
point 2
DAV:   5    -0.741700269469E+03    0.21217E-07   -0.26569E-06  1536   0.782E-03
   1 F= -.74170027E+03 E0= -.74170027E+03  d E =-.131728E-40
  in kB      -5.62183    -5.71717    -5.66079    -0.00505    -0.01340    -0.00434
  largest force 8.2 meV/Å
point 3
DAV:  16    -0.741700275373E+03    0.28551E-05   -0.14089E-05  2895   0.117E-02
   1 F= -.74170028E+03 E0= -.74170028E+03  d E =-.371662E-42
  in kB      -5.61607    -5.71159    -5.65393    -0.00507    -0.01319    -0.00415
  largest force 8.1 meV/Å
point 4
DAV:  19    -0.741762900321E+03   -0.65216E-06   -0.71834E-06  2055   0.892E-03
   1 F= -.74176290E+03 E0= -.74176290E+03  d E =-.444001E-15
  in kB      -0.32163    -0.24473    -0.38546    -0.00385    -0.01361    -0.01079
  largest force 10.4 meV/Å
point 5
DAV:   5    -0.741762904587E+03   -0.57901E-06   -0.21024E-06  1530   0.769E-03
   1 F= -.74176290E+03 E0= -.74176290E+03  d E =-.886978E-15
  in kB      -0.29654    -0.25823    -0.35836    -0.00330    -0.01157    -0.01110
  largest force 11.9 meV/Å
point 6
DAV:  13    -0.741763750554E+03    0.98148E-06   -0.18958E-05  3150   0.949E-03
   1 F= -.74176375E+03 E0= -.74176375E+03  d E =-.917325E-14
  in kB      -0.45280    -0.20939    -0.34595    -0.00794     0.00756    -0.02398
  largest force 25.9 meV/Å
point 7
DAV:  19    -0.741758264275E+03   -0.10641E-05   -0.47932E-06  1935   0.664E-03
   1 F= -.74175826E+03 E0= -.74175826E+03  d E =-.932539E-12
  in kB      -0.87405    -0.12247    -0.32435     0.00076     0.09981    -0.04966
  largest force 39.8 meV/Å
point 8
DAV:  19    -0.741763855083E+03    0.12940E-05   -0.55637E-06  2265   0.746E-03
   1 F= -.74176386E+03 E0= -.74176386E+03  d E =-.322248E-13
  in kB      -0.52715    -0.17768    -0.33218    -0.00277     0.03278    -0.03097
  largest force 9.0 meV/Å
point 9
DAV:  16    -0.741763368869E+03   -0.11508E-05   -0.54403E-06  2160   0.605E-03
   1 F= -.74176337E+03 E0= -.74176337E+03  d E =-.105267E-12
  in kB      -0.62345    -0.15608    -0.36447    -0.02850     0.07570    -0.05373
  largest force 21.9 meV/Å
point 10
DAV:  17    -0.741763956416E+03    0.17379E-05   -0.24674E-06  1575   0.704E-03
   1 F= -.74176396E+03 E0= -.74176396E+03  d E =-.477362E-13
  in kB      -0.53540    -0.17464    -0.35759    -0.00503     0.04402    -0.03531
  largest force 12.7 meV/Å
point 11
DAV:  14    -0.741763914835E+03   -0.77278E-07   -0.50684E-07  1485   0.313E-03
   1 F= -.74176391E+03 E0= -.74176391E+03  d E =-.462063E-13
  in kB      -0.45419    -0.19120    -0.37449     0.00568     0.03654    -0.02741
  largest force 6.1 meV/Å
point 12
DAV:  14    -0.741764091457E+03   -0.17724E-07   -0.31611E-07  1380   0.291E-03
   1 F= -.74176409E+03 E0= -.74176409E+03  d E =-.278540E-13
  in kB      -0.49649    -0.19015    -0.35308    -0.00440     0.04217    -0.03181
  largest force 2.6 meV/Å
point 13
DAV:  14    -0.741764147505E+03   -0.24687E-07   -0.23430E-07  1380   0.224E-03
   1 F= -.74176415E+03 E0= -.74176415E+03  d E =-.253930E-13
  in kB      -0.47966    -0.18943    -0.35504    -0.00871     0.03567    -0.03191
  largest force 1.1 meV/Å
point 14
DAV:  14    -0.741764147603E+03   -0.15425E-08   -0.16904E-08  1380   0.633E-04
   1 F= -.74176415E+03 E0= -.74176415E+03  d E =-.255343E-13
  in kB      -0.47961    -0.18950    -0.35497    -0.00874     0.03564    -0.03190
  largest force 1.2 meV/Å
```

The last point's cell, and its atoms' positions in Å and forces in eV/Å, follow. The atoms are in the order 36 Cl, 4 Ca, 12 Rb, 4 Sr and 4 Cd.

```
  volume of cell :     1794.65
      direct lattice vectors                 reciprocal lattice vectors
    10.451303687  0.000476580  0.000673373     0.095685972 -0.045648979 -0.031779092
     5.218552732 10.938410433  0.000472924    -0.000004160  0.091422952 -0.000134655
     5.225090770  0.023360620 15.699048334    -0.000004104 -0.000000796  0.063699496

 POSITION                                       TOTAL-FORCE (eV/Angst)
 -----------------------------------------------------------------------------------
     18.29580     10.91119     13.16471        -0.000002     -0.000396     -0.000662
      2.66472      0.13554      7.77238        -0.000491     -0.000641      0.000703
      7.79797     10.81912      2.54697         0.000586     -0.000683     -0.000439
     13.63967      8.24731     15.67225         0.000712     -0.000221      0.000353
     15.59204      8.28921     12.50449        -0.000115     -0.000054      0.001189
      5.30604      8.20131      1.88461        -0.000041      0.000172      0.000806
      7.09357      8.21638      5.06031        -0.000097      0.000362     -0.000252
     15.55840      8.27319      8.58739        -0.000307      0.000059     -0.000894
      8.48884      8.22883     10.50906         0.000678     -0.000372      0.000002
      7.83930      5.51302      2.60943         0.000104      0.000358      0.000111
      7.81507      5.50579     13.02105        -0.000200      0.000700      0.000545
      7.82673      5.42718      7.84191        -0.000059      0.000436     -0.000138
      5.21159      2.79949      7.17067         0.000243     -0.000077     -0.000192
     15.75434      2.81740     13.88535        -0.000309     -0.000226      0.000285
      8.47881      2.78285      5.20447        -0.000078      0.000394     -0.000865
      7.08901      2.80056      0.16824        -0.000054     -0.000714      0.000588
      7.13073      2.70241     10.44722        -0.000364     -0.000435      0.000174
      5.33287      2.78000      3.37938         0.000080     -0.000034     -0.000373
     13.02223     10.94898     13.11571        -0.000028     -0.000523      0.000199
     13.01246     10.93312      7.84954         0.000102     -0.000615     -0.000246
      7.83320      0.17813      2.67482        -0.000243     -0.000549      0.000656
     17.60727      8.19919     15.66457        -0.000360      0.000691      0.000118
     10.49007      8.26024     13.66013        -0.000193     -0.000123     -0.000756
     10.28002      8.25003      3.27275         0.000542      0.000359     -0.000995
     13.75936      8.26036      5.42818         0.000041      0.000004     -0.000807
     10.59105      8.20022      7.20869        -0.000575      0.000084      0.000903
     12.45242      8.33218     10.49957        -0.000837     -0.000097     -0.000068
     13.03511      5.50531      2.66457        -0.000488      0.000455     -0.000458
     13.04373      5.66478     13.06799        -0.000290      0.000769     -0.000177
     13.06811      5.57431      7.96598        -0.000225      0.000914     -0.000192
     10.42828      2.74368      8.51468        -0.000145      0.000280      0.000151
     10.37766      2.79339     12.27169        -0.000168      0.000050     -0.000029
     12.33205      2.83762      5.31089        -0.000146     -0.000461     -0.000479
      8.62699      2.77948     15.59358         0.000433      0.000097      0.000563
     13.82635      2.79815     10.43681         0.000273      0.000344      0.000214
     10.30279      2.77679      1.94734        -0.000167     -0.000189      0.000028
      7.82760      2.78162     13.04218        -0.000257     -0.000347      0.000102
     18.26536      8.21449     13.08403        -0.000061     -0.000005      0.000025
      7.81567      2.72760      7.83712        -0.000149     -0.000209     -0.000392
     13.05638      2.84184      7.88198         0.000418      0.000426     -0.000072
     10.44053      0.08661      5.29701        -0.000782     -0.000341     -0.000054
     10.52493     10.94272     15.68131         0.000093     -0.000073      0.000272
     15.32708     10.95365     10.48603         0.000407     -0.000200     -0.000148
     15.67467      5.55159     10.50290        -0.000135      0.000157      0.000056
     10.48606      5.57856     15.66190         0.000468      0.000330     -0.000004
      5.21069      5.49301      5.24232         0.000623      0.000132      0.000064
      5.34112      0.04648      5.28554         0.000201     -0.000596     -0.000193
     15.65599     10.91299     15.67375        -0.000526     -0.000349     -0.000075
     10.41538     10.93972     10.47792        -0.000069     -0.000006      0.000148
     10.50364      5.57628     10.42166         0.000335      0.000271      0.000048
     10.34557      5.54629      0.06010         0.000891      0.000428     -0.000110
     10.37167      5.50214      5.19228         0.000217     -0.000205      0.000159
      7.81757      8.25712      7.78197         0.000134      0.000408     -0.000126
     13.05355      8.30598      2.69578        -0.000152      0.000203      0.000279
     13.04621      2.80518     13.13925         0.000187      0.000034      0.000329
      2.61263      2.69873      2.59501        -0.000044     -0.000214     -0.000172
      7.79912      8.17661      2.54522        -0.000135     -0.000293     -0.000420
      7.81811      2.83113      2.66552         0.000203      0.000073      0.000440
     13.06433      8.23643      7.93906         0.000381      0.000355      0.000255
     13.04157      8.29501     13.09207        -0.000056     -0.000098      0.000024
 -----------------------------------------------------------------------------------
    total drift:                               -0.000265      0.007265      0.004974
```

This is the unstrained structure of polymorph F4. Reduced by its symmetry, with the conventional cell in Å and degrees and one atom of each site, it is:

```
P1; a 10.451, b 12.119, c 16.545, α 82.3, β 71.6, γ 64.5
Rb 0.836 0.993 0.337
Rb 0.992 0.002 0.999
Rb 0.699 0.000 0.668
Rb 0.418 0.494 0.669
Rb 0.751 0.492 0.998
Rb 0.585 0.499 0.334
Rb 0.322 0.996 0.337
Rb 0.500 0.004 0.998
Rb 0.168 0.001 0.667
Rb 0.917 0.492 0.664
Rb 0.261 0.493 0.004
Rb 0.093 0.498 0.331
Sr 0.381 0.246 0.496
Sr 0.044 0.241 0.172
Sr 0.460 0.745 0.837
Sr 0.790 0.754 0.165
Ca 0.962 0.747 0.831
Ca 0.210 0.251 0.833
Ca 0.127 0.752 0.499
Ca 0.629 0.741 0.502
Cd 0.546 0.253 0.162
Cd 0.296 0.742 0.170
Cd 0.873 0.248 0.506
Cd 0.713 0.243 0.834
Cl 0.327 0.004 0.839
Cl 0.503 0.989 0.495
Cl 0.666 0.011 0.162
Cl 0.571 0.248 0.998
Cl 0.487 0.244 0.796
Cl 0.807 0.250 0.120
Cl 0.535 0.250 0.322
Cl 0.615 0.245 0.547
Cl 0.228 0.249 0.669
Cl 0.418 0.496 0.166
Cl 0.088 0.498 0.829
Cl 0.249 0.505 0.499
Cl 0.400 0.745 0.457
Cl 0.178 0.744 0.884
Cl 0.150 0.746 0.331
Cl 0.444 0.744 0.011
Cl 0.108 0.754 0.665
Cl 0.509 0.746 0.215
Cl 0.835 0.001 0.835
Cl 0.003 0.002 0.500
Cl 0.173 0.984 0.170
Cl 0.190 0.253 0.998
Cl 0.937 0.247 0.870
Cl 0.289 0.246 0.208
Cl 0.887 0.246 0.346
Cl 0.131 0.251 0.459
Cl 0.854 0.240 0.669
Cl 0.919 0.497 0.170
Cl 0.593 0.484 0.832
Cl 0.750 0.492 0.507
Cl 0.856 0.750 0.542
Cl 0.743 0.746 0.782
Cl 0.780 0.741 0.338
Cl 0.804 0.748 0.993
Cl 0.472 0.746 0.665
Cl 0.079 0.746 0.124
Rb has 7 or 8 Cl at 3.27–3.89 Å; Sr has 6 Cl at 2.80–2.86 Å; Ca has 6 Cl at 2.66–2.77 Å; Cd has 6 Cl at 2.58–2.70 Å.
```

Tensors and directions refer to the frame that has x along a and y in the plane of a and b. In it the conventional cell's vectors, in Å, are:

```
a = -10.4513 -0.0005 -0.0007
b = -5.2186 -10.9384 -0.0005
c = -5.2262 0.0229 15.6984
```

### The strained cells

Hooke's law in Voigt's notation is σ = C ε, where the indices 1 to 6 stand for xx, yy, zz, yz, xz and xy, and a shear is the engineering strain, twice the tensor's entry. The symmetry of this cell leaves 21 independent constants. Each strain gives six stresses, and 6 strains fix them all. Each is taken with both signs, and half the difference of the two stresses is used, which cancels the stress at rest and the term of second order. In each run the first point has the atoms carried along by the strain, and the later ones relax them at a fixed cell. The last geometry is calculated again, from its own orbitals, since the stress settles later than the energy. The forces' change between such repeats is their noise, and can take them a little over the limit.

Strain 1 is ε₁ = 1%.

```
point 1
DAV:  17    -0.741729094878E+03   -0.13704E-06   -0.19774E-06  1888   0.606E-03
   1 F= -.74172909E+03 E0= -.74172909E+03  d E =-.135638E-23
  in kB      -6.30400    -1.70812    -1.89374    -0.00480     0.03807    -0.03129
  largest force 53.4 meV/Å
point 2
DAV:  12    -0.741736178497E+03    0.52919E-06   -0.10586E-05  2344   0.975E-03
   1 F= -.74173618E+03 E0= -.74173618E+03  d E =-.933345E-19
  in kB      -5.07771    -2.07968    -1.59237    -0.00849     0.06460    -0.02866
  largest force 5.8 meV/Å
point 3
DAV:  10    -0.741736333133E+03    0.16421E-06   -0.16786E-06  1584   0.603E-03
   1 F= -.74173633E+03 E0= -.74173633E+03  d E =-.168870E-15
  in kB      -5.09910    -2.07690    -1.58933    -0.01045     0.05357    -0.02979
  largest force 5.2 meV/Å
point 4
DAV:   5    -0.741726826510E+03   -0.53812E-06   -0.24538E-06  1536   0.862E-03
   1 F= -.74172683E+03 E0= -.74172683E+03  d E =-.363000E-14
  in kB      -5.18585    -2.15977    -1.46618    -0.03582    -0.07846    -0.03430
  largest force 62.4 meV/Å
point 5
DAV:  15    -0.741736443585E+03   -0.10008E-05   -0.40272E-06  1952   0.745E-03
   1 F= -.74173644E+03 E0= -.74173644E+03  d E =-.256653E-41
  in kB      -5.09010    -2.06006    -1.55590    -0.01768     0.04157    -0.03182
  largest force 25.4 meV/Å
point 6
DAV:  14    -0.741735170499E+03   -0.22839E-07   -0.21483E-06  1584   0.802E-03
   1 F= -.74173517E+03 E0= -.74173517E+03  d E =-.942201E-41
  in kB      -5.09069    -2.13096    -1.55306    -0.03305    -0.00598    -0.03235
  largest force 16.6 meV/Å
point 7
DAV:  20    -0.741736332112E+03   -0.45252E-06   -0.92225E-06  2328   0.902E-03
   1 F= -.74173633E+03 E0= -.74173633E+03  d E =-.380357E-40
  in kB      -5.08005    -2.08795    -1.56104    -0.02228     0.02752    -0.03112
  largest force 13.8 meV/Å
point 8
DAV:  17    -0.741736333275E+03   -0.13170E-05   -0.13811E-05  2584   0.954E-03
   1 F= -.74173633E+03 E0= -.74173633E+03  d E =-.577864E-21
  in kB      -5.10379    -2.08245    -1.59304    -0.00992     0.05373    -0.02945
  largest force 4.5 meV/Å
point 9
DAV:  14    -0.741736417311E+03   -0.35951E-07   -0.81026E-07  1488   0.447E-03
   1 F= -.74173642E+03 E0= -.74173642E+03  d E =-.195813E-15
  in kB      -5.07612    -2.07742    -1.57806    -0.01757     0.05302    -0.02771
  largest force 3.8 meV/Å
point 10
DAV:  14    -0.741736421688E+03   -0.13024E-08   -0.28346E-07  1440   0.231E-03
   1 F= -.74173642E+03 E0= -.74173642E+03  d E =-.293277E-11
  in kB      -5.09101    -2.07762    -1.57362    -0.01480     0.05019    -0.02829
  largest force 2.5 meV/Å
point 11
DAV:  14    -0.741736421734E+03   -0.12951E-08   -0.20994E-08  1344   0.649E-04
   1 F= -.74173642E+03 E0= -.74173642E+03  d E =-.818243E-41
  in kB      -5.09129    -2.07774    -1.57366    -0.01476     0.05014    -0.02827
  largest force 2.0 meV/Å
```

The last point's cell, positions and forces are:

```
  volume of cell :     1812.59
      direct lattice vectors                 reciprocal lattice vectors
    10.555816700  0.000476600  0.000673400     0.094738587 -0.045648978 -0.031779092
     5.270738200 10.938410400  0.000472900    -0.000004119  0.091422953 -0.000134655
     5.277341700  0.023360600 15.699048300    -0.000004064 -0.000000796  0.063699496

 POSITION                                       TOTAL-FORCE (eV/Angst)
 -----------------------------------------------------------------------------------
     18.49563     10.90929     13.18212         0.001096      0.000333      0.000369
      2.70765      0.13843      7.75619         0.001186      0.001520     -0.000567
      7.86781     10.81587      2.53157        -0.000586      0.001371     -0.000907
     13.75624      8.23659     15.67317         0.000035     -0.000666     -0.000414
     15.74902      8.29201     12.52626         0.000741      0.000714     -0.000565
      5.35148      8.19761      1.91241        -0.000971     -0.000430      0.000261
      7.17351      8.21836      5.05911        -0.000170      0.000311      0.001045
     15.71951      8.27695      8.55871         0.000448      0.000862      0.000457
      8.57419      8.23558     10.50990         0.000326     -0.000151      0.000710
      7.91946      5.51374      2.60897        -0.000122     -0.000795      0.000386
      7.89459      5.50584     13.01016        -0.000091     -0.001116     -0.000726
      7.90893      5.42907      7.84663         0.000123     -0.001257      0.000420
      5.26599      2.80931      7.19209         0.000005      0.000923      0.000653
     15.91477      2.82036     13.85977         0.000556      0.000192     -0.000464
      8.54832      2.78917      5.20083         0.000101      0.000313      0.000950
      7.16883      2.80001      0.16899        -0.000139     -0.000272     -0.000872
      7.21752      2.68711     10.44934         0.000759     -0.000680     -0.000004
      5.38038      2.78344      3.35476        -0.000775      0.000329      0.000155
     13.15060     10.94420     13.12925        -0.000354      0.001595      0.000756
     13.14419     10.93208      7.83785        -0.000230      0.001801     -0.000315
      7.90383      0.18014      2.68505        -0.000343      0.000488      0.000296
     17.78071      8.19642     15.66318        -0.000088     -0.000574     -0.000955
     10.59586      8.25071     13.63678        -0.000679     -0.000387     -0.000226
     10.37960      8.25530      3.24555         0.000302      0.000528      0.000153
     13.88865      8.25431      5.42682         0.000179     -0.000520     -0.000084
     10.69917      8.19919      7.23595         0.000043      0.000260      0.000034
     12.60046      8.34628     10.49810         0.000531      0.001014     -0.000044
     13.14997      5.50522      2.66802        -0.001175     -0.000981      0.000325
     13.17567      5.66628     13.05867         0.000189     -0.001321     -0.000960
     13.19906      5.57776      7.97943         0.000255     -0.001480      0.000884
     10.53264      2.74103      8.49550        -0.000179     -0.000316      0.000153
     10.48494      2.78733     12.30052        -0.000391     -0.000580      0.000029
     12.45251      2.83978      5.31250        -0.000212      0.000228      0.000813
      8.71408      2.78552     15.59727         0.000327      0.001077     -0.000384
     13.96674      2.79332     10.43579         0.000650     -0.000292     -0.000442
     10.40369      2.77213      1.96841         0.000369     -0.000336      0.000034
      7.90995      2.78273     13.04731        -0.000336      0.000378      0.000102
     18.44831      8.21465     13.08414         0.000235     -0.000134     -0.000221
      7.89463      2.73022      7.83670        -0.000329      0.000131     -0.000052
     13.18733      2.84264      7.88174         0.000193     -0.000056      0.000215
     10.53667      0.08794      5.30235         0.000141      0.000403     -0.000019
     10.63254     10.93590     15.67728        -0.000163      0.000460     -0.000195
     15.43874     10.94978     10.48600        -0.001182     -0.000148     -0.000099
     15.83404      5.54854     10.49909        -0.000239     -0.000635      0.000086
     10.60494      5.57801     15.66642        -0.000056     -0.000293     -0.000228
      5.27148      5.49756      5.23557         0.000252     -0.000128     -0.000387
      5.40317      0.05145      5.28901        -0.000466     -0.000097      0.000380
     15.80281     10.90639     15.67004         0.000264      0.000444     -0.000276
     10.52234     10.93708     10.47859        -0.000425      0.000251     -0.000052
     10.61485      5.58713     10.42832         0.000251     -0.000861      0.000008
     10.44567      5.54790      0.06686         0.000137     -0.000267      0.000044
     10.47159      5.50251      5.18562         0.000081     -0.000540     -0.000034
      7.90133      8.26057      7.78312         0.000041     -0.000015      0.000445
     13.17694      8.30593      2.69312        -0.000113     -0.000200     -0.000090
     13.18145      2.80274     13.13767         0.000066     -0.000241     -0.000364
      2.63369      2.69803      2.59687        -0.000053      0.000314     -0.000110
      7.87136      8.17760      2.54644         0.000101      0.000098     -0.000111
      7.89286      2.82975      2.66376         0.000109     -0.000265      0.000103
     13.19976      8.23515      7.93498        -0.000124     -0.000066     -0.000374
     13.17264      8.29252     13.09271        -0.000102     -0.000240      0.000274
 -----------------------------------------------------------------------------------
    total drift:                               -0.003222      0.005060      0.002842
```

Strain 1 reversed is ε₁ = −1%.

```
point 1
DAV:  17    -0.741730594646E+03    0.45917E-06   -0.58183E-06  2072   0.621E-03
   1 F= -.74173059E+03 E0= -.74173059E+03  d E =-.242896E-23
  in kB       5.97966     1.39545     1.30855    -0.01293     0.03464    -0.03305
  largest force 60.0 meV/Å
point 2
DAV:  16    -0.741738500962E+03   -0.11248E-05   -0.19193E-06  1536   0.574E-03
   1 F= -.74173850E+03 E0= -.74173850E+03  d E =-.440940E-21
  in kB       4.28900     1.88490     0.96226    -0.00571     0.01366    -0.04042
  largest force 9.6 meV/Å
point 3
DAV:  10    -0.741738550524E+03   -0.61469E-06   -0.12497E-05  2576   0.116E-02
   1 F= -.74173855E+03 E0= -.74173855E+03  d E =-.164882E-20
  in kB       4.11649     1.91147     0.89213    -0.00794     0.03587    -0.04686
  largest force 12.3 meV/Å
point 4
DAV:  24    -0.741733674846E+03    0.56584E-06   -0.25842E-06  1712   0.705E-03
   1 F= -.74173367E+03 E0= -.74173367E+03  d E =-.158261E-18
  in kB       4.16438     1.75535     0.91396    -0.01067     0.13168    -0.06233
  largest force 26.5 meV/Å
point 5
DAV:  18    -0.741738725845E+03   -0.60469E-06   -0.35975E-06  1792   0.679E-03
   1 F= -.74173873E+03 E0= -.74173873E+03  d E =-.752078E-19
  in kB       4.26003     1.85843     0.93103    -0.01040     0.06116    -0.05027
  largest force 6.4 meV/Å
point 6
DAV:  14    -0.741738778094E+03   -0.99077E-07   -0.12425E-06  1440   0.396E-03
   1 F= -.74173878E+03 E0= -.74173878E+03  d E =-.781868E-18
  in kB       4.50962     1.76856     0.98527    -0.00652     0.06511    -0.04887
  largest force 9.8 meV/Å
point 7
DAV:  14    -0.741738976989E+03    0.27896E-07   -0.27678E-07  1344   0.219E-03
   1 F= -.74173898E+03 E0= -.74173898E+03  d E =-.686105E-18
  in kB       4.38131     1.81542     0.95795    -0.00761     0.05587    -0.04830
  largest force 2.3 meV/Å
point 8
DAV:  14    -0.741739052318E+03    0.11228E-06   -0.64227E-07  1416   0.345E-03
   1 F= -.74173905E+03 E0= -.74173905E+03  d E =-.946633E-18
  in kB       4.38383     1.82231     0.95927    -0.00997     0.04727    -0.04604
  largest force 3.2 meV/Å
point 9
DAV:  17    -0.741736870095E+03   -0.87442E-06   -0.27359E-06  1928   0.572E-03
   1 F= -.74173687E+03 E0= -.74173687E+03  d E =-.716022E-18
  in kB       4.39339     1.75763     0.94355    -0.03081    -0.02073    -0.02790
  largest force 70.8 meV/Å
point 10
DAV:  14    -0.741738960639E+03    0.60703E-07   -0.10127E-05  2288   0.799E-03
   1 F= -.74173896E+03 E0= -.74173896E+03  d E =-.158598E-17
  in kB       4.40303     1.82675     0.97111    -0.01499     0.03081    -0.04216
  largest force 6.2 meV/Å
point 11
DAV:  16    -0.741738980119E+03   -0.22802E-05   -0.29371E-05  2992   0.120E-02
   1 F= -.74173898E+03 E0= -.74173898E+03  d E =-.878330E-26
  in kB       4.36959     1.80251     0.94671    -0.00749     0.05564    -0.04836
  largest force 3.0 meV/Å
point 12
DAV:  14    -0.741738977169E+03   -0.11678E-07   -0.10798E-07  1488   0.174E-03
   1 F= -.74173898E+03 E0= -.74173898E+03  d E =-.101866E-21
  in kB       4.38206     1.81684     0.95870    -0.00761     0.05587    -0.04841
  largest force 2.7 meV/Å
```

The last point's cell, positions and forces are:

```
  volume of cell :     1776.70
      direct lattice vectors                 reciprocal lattice vectors
    10.346790700  0.000476600  0.000673400     0.096652497 -0.045648979 -0.031779092
     5.166367200 10.938410400  0.000472900    -0.000004202  0.091422953 -0.000134655
     5.172839900  0.023360600 15.699048300    -0.000004146 -0.000000796  0.063699496

 POSITION                                       TOTAL-FORCE (eV/Angst)
 -----------------------------------------------------------------------------------
     18.08709     10.91459     13.11415         0.000394     -0.000556      0.001308
     12.94322      0.13192      7.82382         0.000054     -0.000570     -0.000369
      7.74684     10.82006      2.54311         0.000064     -0.000693     -0.000461
     13.52598      8.24674     15.66788        -0.000508     -0.000202     -0.000355
     15.43285      8.28592     12.48644        -0.000113      0.000482     -0.000694
      5.26574      8.20718      1.85375         0.000259     -0.000394     -0.000088
      7.01655      8.23181      5.05760         0.000025      0.000338     -0.000102
     15.39245      8.26380      8.62077        -0.000336      0.000086      0.000884
      8.39882      8.21171     10.50720        -0.000034      0.000122     -0.000048
      7.75943      5.51180      2.60829        -0.000386      0.000587      0.000181
      7.72465      5.50726     13.04925         0.000360      0.000887     -0.001081
      7.72869      5.42597      7.82760         0.000285      0.000752      0.000836
      5.15244      2.77264      7.14483        -0.000100      0.000226      0.000275
     15.58965      2.81049     13.91355         0.000151      0.000475      0.000111
      8.41095      2.79112      5.21176        -0.000148      0.000027     -0.000634
      7.01044      2.78158      0.17161         0.000182     -0.000159      0.000229
      7.03373      2.72777     10.44454         0.000243     -0.000491     -0.000018
      5.28834      2.77824      3.40428         0.000387      0.000001      0.000105
     12.89671     10.95354     13.09650         0.000212     -0.000761      0.000847
     12.89121     10.93412      7.86097         0.000335     -0.000640     -0.000525
      7.77220      0.17581      2.69299         0.000024     -0.000391      0.000307
     17.43894      8.22839     15.66705         0.000335      0.000057     -0.000330
     10.38227      8.27251     13.68453         0.000442      0.000041      0.000203
     10.18656      8.23154      3.29974        -0.001142      0.000262      0.000812
     13.62776      8.25362      5.43239         0.000019     -0.000384     -0.000123
     10.47727      8.21230      7.18739         0.001007     -0.000391     -0.001205
     12.29739      8.31297     10.50108         0.000293     -0.000148      0.000043
     12.92466      5.50447      2.65135        -0.000057      0.000653      0.000579
     12.90713      5.66366     13.07924         0.000339      0.000801     -0.000720
     12.92851      5.57057      7.93992         0.000061      0.000702      0.000925
     10.31887      2.75957      8.53380        -0.000001     -0.000384     -0.000306
     10.26580      2.80615     12.24197         0.000328     -0.000597      0.000018
     12.21440      2.81494      5.30743        -0.000198     -0.000186      0.000096
      8.53863      2.77740     15.58662         0.000112      0.000106      0.000365
     13.67893      2.81240     10.43883        -0.000045     -0.000277     -0.000217
     10.20509      2.78349      1.92380        -0.000686     -0.000325     -0.000018
      7.73991      2.78035     13.03493         0.001351     -0.000276      0.000513
     18.08160      8.21495     13.08350        -0.000021      0.000336      0.000066
      7.73144      2.72499      7.83910         0.001007      0.000097     -0.000710
     12.92212      2.84159      7.88252        -0.000192     -0.000129     -0.000039
     10.32471      0.08474      5.30468         0.000153     -0.000476     -0.000960
     10.41456     10.95008     15.68703        -0.000839     -0.000642      0.000136
     10.09757      0.02249     10.48375        -0.002635     -0.000175     -0.000606
     15.50952      5.55877     10.51420        -0.000409      0.000641     -0.000532
     10.38233      5.57530     15.66214         0.000996      0.001279     -0.000112
      5.16936      5.48708      5.25158         0.000052      0.000339     -0.001009
      5.27020      0.03610      5.27148        -0.000387     -0.000856     -0.000576
     15.49251     10.91752     15.66019         0.000279     -0.000217      0.000716
     10.30357     10.94302     10.46983         0.000589     -0.000631      0.000627
     10.39289      5.56678     10.41527        -0.000189      0.000380      0.001026
     10.27021      5.55012      0.05214        -0.001352     -0.000506      0.001116
     10.29256      5.49950      5.21090        -0.000353      0.001307     -0.000444
      7.72685      8.25254      7.77994         0.000884      0.001160     -0.000375
     12.93682      8.30584      2.69982        -0.001084      0.000155      0.000432
     12.90680      2.80948     13.14317         0.000688     -0.000486      0.000325
      2.59547      2.69730      2.59084        -0.000961     -0.000159      0.000110
      7.73321      8.17391      2.54059        -0.000401      0.000268     -0.000475
      7.74832      2.83230      2.67073        -0.000644     -0.000009      0.000145
     12.92532      8.23928      7.94587         0.000518     -0.000088     -0.000411
     12.90728      8.29849     13.08931         0.000791     -0.000369      0.000206
 -----------------------------------------------------------------------------------
    total drift:                                0.000255      0.006937      0.001324
```

Strain 2 is ε₂ = 1%.

```
point 1
DAV:  19    -0.741728292111E+03   -0.11253E-05   -0.70536E-06  2064   0.848E-03
   1 F= -.74172829E+03 E0= -.74172829E+03  d E =-.580787E-41
  in kB      -1.97177    -6.72208    -1.80369    -0.01182     0.03479    -0.03534
  largest force 34.2 meV/Å
point 2
DAV:  10    -0.741730500060E+03    0.29157E-06   -0.44153E-06  1984   0.753E-03
   1 F= -.74173050E+03 E0= -.74173050E+03  d E =-.198599E-40
  in kB      -2.35329    -6.31832    -2.20883    -0.00295     0.04561    -0.03996
  largest force 5.3 meV/Å
point 3
DAV:  10    -0.741729830685E+03   -0.22302E-05   -0.19159E-05  2768   0.127E-02
   1 F= -.74172983E+03 E0= -.74172983E+03  d E =-.569516E-40
  in kB      -2.51518    -6.16231    -2.39825    -0.00134     0.07460    -0.04237
  largest force 11.9 meV/Å
point 4
DAV:  13    -0.741730498944E+03   -0.14068E-05   -0.49895E-06  1712   0.791E-03
   1 F= -.74173050E+03 E0= -.74173050E+03  d E =-.269259E-39
  in kB      -2.39605    -6.30004    -2.27044    -0.00268     0.05735    -0.03993
  largest force 8.3 meV/Å
point 5
DAV:  14    -0.741730440580E+03    0.46251E-06   -0.16192E-06  1416   0.560E-03
   1 F= -.74173044E+03 E0= -.74173044E+03  d E =-.117893E-38
  in kB      -2.37635    -6.30176    -2.27864    -0.00600     0.05807    -0.03611
  largest force 5.6 meV/Å
point 6
DAV:  16    -0.741730441950E+03    0.19905E-05   -0.39367E-06  1656   0.739E-03
   1 F= -.74173044E+03 E0= -.74173044E+03  d E =-.683272E-39
  in kB      -2.33675    -6.35877    -2.16059    -0.00728     0.02486    -0.03758
  largest force 5.6 meV/Å
point 7
DAV:  14    -0.741730543356E+03    0.19990E-06   -0.67300E-07  1344   0.357E-03
   1 F= -.74173054E+03 E0= -.74173054E+03  d E =-.137209E-38
  in kB      -2.33974    -6.34644    -2.18977    -0.00489     0.03603    -0.03837
  largest force 3.9 meV/Å
point 8
DAV:  14    -0.741730318203E+03   -0.44929E-07   -0.20453E-06  1576   0.756E-03
   1 F= -.74173032E+03 E0= -.74173032E+03  d E =-.341998E-38
  in kB      -2.35668    -6.31697    -2.26024    -0.01506     0.07244    -0.04292
  largest force 13.9 meV/Å
point 9
DAV:  15    -0.741730572491E+03   -0.16049E-05   -0.87367E-06  1960   0.943E-03
   1 F= -.74173057E+03 E0= -.74173057E+03  d E =-.184080E-38
  in kB      -2.33797    -6.33261    -2.20563    -0.00621     0.04706    -0.03819
  largest force 11.5 meV/Å
point 10
DAV:  14    -0.741730442163E+03   -0.13085E-06   -0.72659E-07  1392   0.406E-03
   1 F= -.74173044E+03 E0= -.74173044E+03  d E =-.333960E-38
  in kB      -2.34505    -6.33838    -2.24472    -0.00907     0.06358    -0.03744
  largest force 8.5 meV/Å
point 11
DAV:  14    -0.741730562076E+03   -0.23472E-07   -0.25392E-07  1328   0.217E-03
   1 F= -.74173056E+03 E0= -.74173056E+03  d E =-.243518E-38
  in kB      -2.34300    -6.34503    -2.22029    -0.00813     0.05643    -0.03811
  largest force 3.6 meV/Å
point 12
DAV:  14    -0.741730562232E+03   -0.81855E-08   -0.22383E-08  1272   0.743E-04
   1 F= -.74173056E+03 E0= -.74173056E+03  d E =-.247706E-38
  in kB      -2.34295    -6.34521    -2.22034    -0.00813     0.05637    -0.03811
  largest force 3.8 meV/Å
```

The last point's cell, positions and forces are:

```
  volume of cell :     1812.59
      direct lattice vectors                 reciprocal lattice vectors
    10.451303700  0.000481400  0.000673400     0.095685972 -0.045197008 -0.031779092
     5.218552700 11.047794500  0.000472900    -0.000004161  0.090517775 -0.000134655
     5.225090800  0.023594200 15.699048300    -0.000004104 -0.000000788  0.063699496

 POSITION                                       TOTAL-FORCE (eV/Angst)
 -----------------------------------------------------------------------------------
     18.29374     11.01965     13.15330         0.000492     -0.001147     -0.000177
      2.65003      0.13298      7.78430         0.000151     -0.002116      0.001093
      7.80775     10.93398      2.53880         0.000599      0.000539     -0.001049
     13.65066      8.32699     15.67061        -0.001202      0.000058     -0.000125
     15.58585      8.37321     12.49648         0.001795     -0.000579     -0.000618
      5.31139      8.28848      1.87490        -0.000849      0.000626     -0.000287
      7.08675      8.30776      5.05566         0.000774      0.000591      0.001114
     15.55230      8.35400      8.59960         0.000638     -0.001419      0.000040
      8.50102      8.30900     10.50929        -0.001673     -0.001512      0.000604
      7.83749      5.56984      2.60772        -0.001746      0.000044     -0.000335
      7.80936      5.56600     13.02543         0.000283      0.001318      0.000574
      7.81736      5.48512      7.83029         0.000148      0.001995      0.000221
      5.20851      2.82192      7.15878        -0.000674     -0.000870      0.000821
     15.75441      2.84563     13.89468         0.001064     -0.001710     -0.000244
      8.48672      2.81687      5.20247         0.000155      0.000256     -0.000028
      7.08801      2.81865      0.17398        -0.000042     -0.001308     -0.000994
      7.12043      2.73636     10.44653         0.000291      0.000092      0.000287
      5.33802      2.80681      3.38447        -0.000263      0.000213      0.000140
     13.02181     11.06066     13.11220        -0.000615     -0.000410     -0.000495
     13.01636     11.04871      7.84886         0.000282     -0.000906      0.001147
      7.83749      0.16973      2.68945        -0.000166     -0.001595      0.000725
     17.59506      8.29376     15.66427         0.002169     -0.001003     -0.000439
     10.49408      8.34022     13.67020        -0.001234      0.000205     -0.000111
     10.27791      8.32695      3.27898         0.000956     -0.001983      0.001021
     13.76584      8.33669      5.43318        -0.000430     -0.001396      0.000310
     10.59321      8.28719      7.20497        -0.000383      0.000589     -0.000065
     12.44014      8.41201     10.50029         0.000551     -0.000745     -0.000457
     13.04252      5.55953      2.66320        -0.000059      0.001400     -0.000122
     13.04339      5.71570     13.07302        -0.000101      0.000617      0.000522
     13.06377      5.62368      7.96287         0.000002      0.001249     -0.000993
     10.42466      2.78025      8.52043        -0.000480      0.000651     -0.000267
     10.37658      2.82166     12.26459        -0.000422      0.000268      0.000686
     12.32195      2.85517      5.30989         0.000816      0.000563      0.000038
      8.63633      2.81345     15.59185        -0.000918      0.000213     -0.000416
     13.83128      2.82624     10.43625        -0.000058      0.000352     -0.000111
     10.30074      2.80473      1.94299         0.001253      0.000479      0.000074
      7.82654      2.81492     13.04152        -0.000467      0.000820      0.000579
     18.26466      8.29900     13.08380         0.000115     -0.000742      0.000584
      7.81249      2.75873      7.83638        -0.000681      0.002412     -0.000510
     13.05408      2.86510      7.88119         0.000142      0.000232     -0.000910
     10.42876      0.08814      5.29066         0.000466     -0.001251      0.001007
     10.52794     11.05330     15.67900        -0.000474     -0.000797      0.000604
     10.11645      0.01935     10.48201         0.000576     -0.000231      0.000176
     15.66255      5.60689     10.50393         0.000073      0.000914      0.000312
     10.50555      5.63190     15.67161         0.000073      0.000729      0.000253
      5.22528      5.54587      5.24009         0.000284      0.000459     -0.000351
      5.34087      0.04667      5.28114        -0.001116     -0.000680      0.000856
     15.64589     11.02434     15.67392         0.000389     -0.000621     -0.000533
     10.41774     11.05157     10.47618         0.000687     -0.000750     -0.001180
     10.50449      5.62993     10.42692        -0.000301      0.001111      0.000315
     10.35034      5.60298      0.05897        -0.000360      0.000346      0.000158
     10.37858      5.55335      5.19922         0.000397      0.001518     -0.000741
      7.81445      8.34042      7.78214         0.000019     -0.000098     -0.000609
     13.05565      8.38377      2.69637        -0.000226     -0.000358     -0.000197
     13.04594      2.82884     13.14021        -0.000244      0.000176      0.000546
      2.61445      2.72845      2.59419        -0.000770      0.000089      0.000147
      7.80143      8.26099      2.54332         0.000120      0.003752      0.000526
      7.82083      2.85458      2.66811        -0.000240     -0.002454     -0.001540
     13.06305      8.31424      7.94126         0.000426      0.002439     -0.000618
     13.04056      8.37566     13.09193         0.000008     -0.000636     -0.000957
 -----------------------------------------------------------------------------------
    total drift:                               -0.002019      0.005587      0.001819
```

Strain 2 reversed is ε₂ = −1%.

```
point 1
DAV:  16    -0.741722336833E+03   -0.28041E-05   -0.22597E-05  2784   0.114E-02
   1 F= -.74172234E+03 E0= -.74172234E+03  d E =-.287358E-24
  in kB       1.05015     7.04515     1.13129    -0.00642     0.03733    -0.02882
  largest force 32.9 meV/Å
point 2
DAV:   9    -0.741724876889E+03    0.59822E-06   -0.28289E-05  3128   0.145E-02
   1 F= -.74172488E+03 E0= -.74172488E+03  d E =-.394078E-23
  in kB       1.59734     6.57561     1.65094    -0.01803     0.03064    -0.02058
  largest force 7.5 meV/Å
point 3
DAV:  11    -0.741723604014E+03   -0.25421E-06   -0.24950E-05  3272   0.113E-02
   1 F= -.74172360E+03 E0= -.74172360E+03  d E =-.117023E-20
  in kB       1.88498     6.26683     1.97010    -0.04672     0.00351    -0.00988
  largest force 15.8 meV/Å
point 4
DAV:  11    -0.741724862561E+03    0.29737E-05   -0.29168E-06  1776   0.608E-03
   1 F= -.74172486E+03 E0= -.74172486E+03  d E =-.127702E-18
  in kB       1.66177     6.52224     1.75139    -0.02381     0.02250    -0.01996
  largest force 6.7 meV/Å
point 5
DAV:  14    -0.741724864280E+03    0.52154E-07   -0.69382E-07  1440   0.464E-03
   1 F= -.74172486E+03 E0= -.74172486E+03  d E =-.409400E-18
  in kB       1.63007     6.56152     1.73829    -0.02366     0.03721    -0.02532
  largest force 6.3 meV/Å
point 6
DAV:  14    -0.741724922161E+03    0.13119E-07   -0.49568E-07  1416   0.361E-03
   1 F= -.74172492E+03 E0= -.74172492E+03  d E =-.112590E-18
  in kB       1.59347     6.60071     1.63754    -0.03238     0.04403    -0.02031
  largest force 5.5 meV/Å
point 7
DAV:  14    -0.741725017810E+03   -0.61213E-06   -0.37207E-06  1752   0.589E-03
   1 F= -.74172502E+03 E0= -.74172502E+03  d E =-.260831E-18
  in kB       1.57653     6.60450     1.65192    -0.02421     0.03035    -0.02294
  largest force 4.2 meV/Å
point 8
DAV:  17    -0.741721712438E+03    0.18717E-05   -0.19191E-05  2768   0.100E-02
   1 F= -.74172171E+03 E0= -.74172171E+03  d E =-.172570E-16
  in kB       1.48719     6.67994     1.76226     0.01988    -0.06186    -0.03422
  largest force 30.3 meV/Å
point 9
DAV:  18    -0.741725060575E+03   -0.19460E-05   -0.15611E-05  2584   0.105E-02
   1 F= -.74172506E+03 E0= -.74172506E+03  d E =-.402364E-18
  in kB       1.56460     6.62312     1.65985    -0.01848     0.02340    -0.02538
  largest force 17.2 meV/Å
point 10
DAV:  16    -0.741725015802E+03    0.65262E-06   -0.18247E-06  1920   0.656E-03
   1 F= -.74172502E+03 E0= -.74172502E+03  d E =-.124288E-26
  in kB       1.49766     6.52523     1.57631    -0.02400     0.03004    -0.02291
  largest force 3.9 meV/Å
point 11
DAV:  14    -0.741725017528E+03   -0.68176E-08   -0.89094E-08  1464   0.146E-03
   1 F= -.74172502E+03 E0= -.74172502E+03  d E =-.126965E-20
  in kB       1.57798     6.60717     1.65444    -0.02418     0.03038    -0.02289
  largest force 2.6 meV/Å
```

The last point's cell, positions and forces are:

```
  volume of cell :     1776.70
      direct lattice vectors                 reciprocal lattice vectors
    10.451303700  0.000471800  0.000673400     0.095685972 -0.046110079 -0.031779092
     5.218552700 10.829026300  0.000472900    -0.000004160  0.092346417 -0.000134655
     5.225090800  0.023127000 15.699048300    -0.000004104 -0.000000804  0.063699496

 POSITION                                       TOTAL-FORCE (eV/Angst)
 -----------------------------------------------------------------------------------
     18.30126     10.80356     13.16831        -0.000154      0.000107     -0.001019
      2.67713      0.13895      7.76753         0.000853     -0.000378      0.000115
      7.78955     10.70214      2.54317        -0.000627      0.002319     -0.001003
     13.62938      8.15519     15.67300         0.000054      0.000022     -0.000372
     15.59706      8.20921     12.51536        -0.001033     -0.000267     -0.001438
      5.30173      8.10797      1.89785         0.000422     -0.000021     -0.000967
      7.10236      8.13180      5.06350        -0.000262      0.000277     -0.000699
     15.56223      8.19383      8.57244        -0.001238      0.000377      0.001998
      8.47629      8.14528     10.50803        -0.000255      0.000155      0.000353
      7.85132      5.45542      2.61384         0.000357     -0.000211      0.000186
      7.81381      5.44634     13.01846        -0.000324      0.000260      0.000240
      7.83116      5.37011      7.85551         0.000122      0.000401     -0.000408
      5.21359      2.77768      7.18283        -0.000038      0.000421     -0.000226
     15.75312      2.78888     13.87750         0.000473     -0.000549      0.000171
      8.47052      2.75632      5.20819         0.000514      0.000296     -0.000516
      7.09380      2.77611      0.16447        -0.000449     -0.000294      0.000512
      7.14119      2.66358     10.44905        -0.000314     -0.000215      0.000045
      5.32896      2.75615      3.37139         0.000823      0.000266      0.000571
     13.02147     10.83716     13.12946         0.000491      0.000451     -0.000046
     13.00878     10.81859      7.84115         0.000151      0.001835      0.000210
      7.83122      0.18537      2.67107        -0.000377     -0.002058      0.000816
     17.62161      8.11814     15.66447        -0.000239     -0.000344     -0.000410
     10.48518      8.17701     13.64670         0.000772     -0.000463      0.000397
     10.28388      8.17709      3.26416        -0.001509     -0.000197      0.001353
     13.75072      8.17662      5.42253         0.000654     -0.000690      0.001590
     10.58632      8.11480      7.21535         0.001667      0.000136     -0.000539
     12.46437      8.25914     10.49874         0.000002      0.000778     -0.000233
     13.01503      5.44963      2.65919        -0.000967      0.000052      0.000994
     13.04339      5.61355     13.05491         0.000142     -0.001064     -0.000342
     13.06824      5.52516      7.97024         0.000267     -0.000764      0.000584
     10.43058      2.71009      8.50787         0.000229      0.000113      0.000795
     10.37761      2.76527     12.28059        -0.000304     -0.000078     -0.000742
     12.34497      2.81270      5.31117        -0.000675      0.000235      0.000331
      8.62100      2.75269     15.59536         0.000184      0.001067     -0.000552
     13.81943      2.77483     10.43800         0.001143     -0.000794     -0.000163
     10.30657      2.74140      1.95263        -0.000774      0.000301     -0.000943
      7.82738      2.74820     13.04445        -0.000265      0.000697      0.000725
     18.26486      8.13077     13.08297         0.000129      0.000236     -0.000418
      7.81743      2.69655      7.83849        -0.000552      0.000528      0.000749
     13.05762      2.81916      7.88349         0.000425     -0.000161     -0.000807
     10.44298      0.08552      5.30138         0.000198      0.000543      0.000353
     10.51412     10.82833     15.68321        -0.000667      0.000003      0.000187
     15.31652     10.84210     10.48740        -0.001734     -0.000632      0.000591
     15.68765      5.49758     10.50214         0.000810     -0.000304     -0.000188
     10.48015      5.52399     15.65262        -0.000738     -0.000196     -0.001143
      5.20640      5.44081      5.24403        -0.000287     -0.000503      0.000215
      5.33932      0.04714      5.28790         0.000070      0.000578      0.000700
     15.65644     10.80044     15.67263        -0.000488     -0.000185     -0.000548
     10.40593     10.82894     10.48184        -0.000723      0.000655      0.000335
     10.50655      5.52368     10.41908         0.000533     -0.000194     -0.000145
     10.35596      5.48873      0.06336         0.001991     -0.000771      0.000673
     10.37401      5.45111      5.18978         0.000156     -0.000049     -0.001009
      7.81830      8.17507      7.78163         0.000783     -0.000088      0.000348
     13.05241      8.22707      2.69525        -0.000353     -0.000849     -0.000763
     13.04592      2.78178     13.13908         0.000460     -0.000351     -0.000618
      2.61241      2.66687      2.59471        -0.000387      0.000872      0.000090
      7.79925      8.08927      2.54559         0.000310      0.000250      0.000396
      7.81840      2.80745      2.66510         0.000346     -0.000445      0.000056
     13.06344      8.15795      7.93680         0.000061     -0.000582     -0.000364
     13.04176      8.21436     13.09236         0.000139     -0.000536     -0.000058
 -----------------------------------------------------------------------------------
    total drift:                               -0.001254      0.006765      0.005490
```

Strain 3 is ε₃ = 1%.

```
point 1
DAV:  19    -0.741730463222E+03    0.17477E-06   -0.26606E-06  1824   0.775E-03
   1 F= -.74173046E+03 E0= -.74173046E+03  d E =-.329267E-16
  in kB      -2.03353    -1.67857    -6.21043    -0.00874     0.02826    -0.03515
  largest force 50.6 meV/Å
point 2
DAV:  14    -0.741737516707E+03    0.18681E-06   -0.14099E-06  1584   0.479E-03
   1 F= -.74173752E+03 E0= -.74173752E+03  d E =-.375936E-12
  in kB      -1.66527    -2.03289    -4.98877    -0.00092     0.05132    -0.02569
  largest force 4.7 meV/Å
point 3
DAV:  10    -0.741737602947E+03    0.23536E-06   -0.11948E-05  2496   0.870E-03
   1 F= -.74173760E+03 E0= -.74173760E+03  d E =-.191024E-11
  in kB      -1.71841    -2.03971    -5.00852    -0.00868     0.03831    -0.03333
  largest force 7.6 meV/Å
point 4
DAV:   6    -0.741737614718E+03   -0.19812E-05   -0.77758E-06  2032   0.759E-03
   1 F= -.74173761E+03 E0= -.74173761E+03  d E =-.206274E-11
  in kB      -1.70895    -2.02986    -5.00195    -0.00816     0.04695    -0.03167
  largest force 19.4 meV/Å
point 5
DAV:  14    -0.741737600976E+03    0.50037E-07   -0.88476E-07  1368   0.444E-03
   1 F= -.74173760E+03 E0= -.74173760E+03  d E =-.313913E-11
  in kB      -1.68718    -2.04295    -4.99510    -0.00653     0.04131    -0.03118
  largest force 3.9 meV/Å
point 6
DAV:  14    -0.741737673078E+03   -0.30537E-07   -0.35536E-07  1392   0.273E-03
   1 F= -.74173767E+03 E0= -.74173767E+03  d E =-.548838E-11
  in kB      -1.68379    -2.05003    -4.98025    -0.00980     0.03760    -0.03169
  largest force 1.5 meV/Å
point 7
DAV:  14    -0.741737693126E+03    0.66131E-07   -0.75968E-07  1400   0.407E-03
   1 F= -.74173769E+03 E0= -.74173769E+03  d E =-.664847E-11
  in kB      -1.67713    -2.05468    -4.97374    -0.01316     0.03313    -0.03113
  largest force 4.1 meV/Å
point 8
DAV:  14    -0.741737700200E+03   -0.72265E-07   -0.59317E-07  1320   0.392E-03
   1 F= -.74173770E+03 E0= -.74173770E+03  d E =-.676389E-11
  in kB      -1.67934    -2.05032    -4.97911    -0.01109     0.03476    -0.03232
  largest force 2.5 meV/Å
point 9
DAV:  14    -0.741737709252E+03    0.84066E-07   -0.77351E-07  1320   0.504E-03
   1 F= -.74173771E+03 E0= -.74173771E+03  d E =-.644596E-11
  in kB      -1.67525    -2.05337    -4.97661    -0.01086     0.03415    -0.03269
  largest force 2.2 meV/Å
point 10
DAV:  14    -0.741737708901E+03   -0.27067E-08   -0.15760E-08  1296   0.649E-04
   1 F= -.74173771E+03 E0= -.74173771E+03  d E =-.666681E-11
  in kB      -1.67621    -2.05426    -4.97697    -0.01084     0.03431    -0.03273
  largest force 1.7 meV/Å
```

The last point's cell, positions and forces are:

```
  volume of cell :     1812.59
      direct lattice vectors                 reciprocal lattice vectors
    10.451303700  0.000476600  0.000680100     0.095685972 -0.045648978 -0.031464448
     5.218552700 10.938410400  0.000477600    -0.000004160  0.091422953 -0.000133322
     5.225090800  0.023360600 15.856038800    -0.000004104 -0.000000796  0.063068808

 POSITION                                       TOTAL-FORCE (eV/Angst)
 -----------------------------------------------------------------------------------
     18.30960     10.90956     13.29439         0.000180      0.000001      0.000104
      2.67882      0.13732      7.85303         0.000162     -0.000111     -0.000154
      7.80421     10.81609      2.55960        -0.000002     -0.000128     -0.000720
     13.62192      8.23725     15.82908        -0.000025     -0.000361      0.000095
     15.58795      8.29927     12.64144         0.000062      0.000389     -0.000019
      5.31509      8.19639      1.91752         0.000148      0.000181     -0.000206
      7.12177      8.21907      5.11671         0.000207      0.000243     -0.000245
     15.55019      8.28248      8.65806        -0.000088     -0.000123      0.000228
      8.45845      8.21797     10.61509        -0.000351      0.000768     -0.000086
      7.84988      5.51253      2.63700        -0.000123      0.000046      0.000108
      7.80340      5.50428     13.14797        -0.000188      0.000160      0.000121
      7.82686      5.42797      7.92659         0.000063      0.000155     -0.000319
      5.21294      2.80676      7.24824         0.000027      0.000058     -0.000184
     15.74999      2.81513     14.02564        -0.000250      0.000281      0.000005
      8.46207      2.78794      5.26035        -0.000122      0.000097     -0.000133
      7.10962      2.79933      0.16626         0.000066     -0.000064      0.000254
      7.15050      2.68932     10.55298        -0.000165      0.000589     -0.000024
      5.34001      2.78768      3.40331         0.000151     -0.000778      0.000082
     13.01294     10.94510     13.25656         0.000220     -0.000103      0.000136
     13.00551     10.93268      7.91922        -0.000076     -0.000249      0.000023
      7.83488      0.18163      2.71259        -0.000029     -0.000339      0.000805
     17.64132      8.20439     15.81969        -0.000157      0.000413      0.000225
     10.49055      8.25068     13.78664         0.000114     -0.000265     -0.000055
     10.28456      8.25186      3.29728        -0.000010     -0.000034     -0.000187
     13.73634      8.25726      5.47571        -0.000125     -0.000321     -0.000061
     10.58847      8.20143      7.28677        -0.000169     -0.000549      0.000298
     12.47050      8.34210     10.60217        -0.000137     -0.000455     -0.000116
     13.02801      5.50558      2.69198        -0.000247      0.000105     -0.000019
     13.04412      5.66628     13.19173         0.000462     -0.000023     -0.000215
     13.06349      5.57871      8.04907        -0.000122     -0.000067      0.000065
     10.42912      2.73621      8.59386         0.000194      0.000041      0.000081
     10.37226      2.78383     12.40273         0.000124      0.000616     -0.000212
     12.36342      2.83321      5.36376        -0.000318     -0.000305     -0.000085
      8.60089      2.78391     15.75069        -0.000009      0.000309      0.000100
     13.80145      2.81117     10.54134        -0.000563     -0.000615     -0.000025
     10.30450      2.77298      1.97447        -0.000076     -0.000548      0.000247
      7.82132      2.78052     13.17499         0.000542     -0.000009     -0.000358
     18.26436      8.21349     13.21357        -0.000134      0.000114      0.000040
      7.81575      2.72935      7.91654         0.000130     -0.000024     -0.000021
     13.05794      2.84356      7.96131        -0.000289      0.000015      0.000205
     10.43687      0.08736      5.36166        -0.000025      0.000504     -0.000034
     10.53290     10.93448     15.83510        -0.000754     -0.000456      0.000390
     15.27522     10.95105     10.59030         0.000310      0.000036     -0.000071
     15.67321      5.56326     10.60606         0.001545      0.000443     -0.000258
     10.49719      5.58235     15.82299         0.000159     -0.000004      0.000291
      5.21915      5.49324      5.29192         0.000298     -0.000131      0.000086
      5.35046      0.05084      5.33984        -0.000720      0.001510     -0.000444
     15.64961     10.90911     15.81538        -0.000198     -0.000154     -0.000191
     10.39937     10.93799     10.57895        -0.001106     -0.000237      0.000005
     10.51003      5.57244     10.52857         0.000885     -0.000412      0.000438
     10.35355      5.54342      0.06561         0.000398      0.000095     -0.000178
     10.37673      5.50468      5.24077         0.000571     -0.000062      0.000107
      7.81505      8.25872      7.86379        -0.000216     -0.000196     -0.000256
     13.05830      8.30761      2.71934        -0.000025      0.000025     -0.000089
     13.04412      2.80408     13.26896        -0.000223      0.000146      0.000028
      2.61672      2.69776      2.62188        -0.000148     -0.000094      0.000077
      7.80605      8.17658      2.57474         0.000009     -0.000216     -0.000230
      7.82259      2.83085      2.68993        -0.000308     -0.000219      0.000254
     13.05880      8.23772      8.01224         0.000253      0.000093      0.000201
     13.03919      8.29268     13.22395         0.000218      0.000222      0.000096
 -----------------------------------------------------------------------------------
    total drift:                               -0.000261      0.004778      0.005636
```

Strain 3 reversed is ε₃ = −1%.

```
point 1
DAV:  18    -0.741729108072E+03    0.18618E-05   -0.75394E-06  2120   0.698E-03
   1 F= -.74172911E+03 E0= -.74172911E+03  d E =-.551052E-29
  in kB       1.17643     1.34103     6.11652    -0.00883     0.04331    -0.02849
  largest force 58.4 meV/Å
point 2
DAV:  10    -0.741737417632E+03   -0.28732E-05   -0.20101E-05  2936   0.120E-02
   1 F= -.74173742E+03 E0= -.74173742E+03  d E =-.220930E-25
  in kB       0.89180     1.84585     4.49380    -0.02307     0.03122    -0.03447
  largest force 11.8 meV/Å
point 3
DAV:  11    -0.741735955759E+03   -0.23058E-05   -0.10752E-05  2224   0.881E-03
   1 F= -.74173596E+03 E0= -.74173596E+03  d E =-.263152E-22
  in kB       0.68397     1.99705     3.96090    -0.04021     0.04975    -0.03879
  largest force 17.1 meV/Å
point 4
DAV:  16    -0.741737401755E+03   -0.10544E-06   -0.22437E-06  1832   0.539E-03
   1 F= -.74173740E+03 E0= -.74173740E+03  d E =-.113436E-20
  in kB       0.81457     1.84334     4.35990    -0.02208     0.03735    -0.03606
  largest force 10.9 meV/Å
point 5
DAV:  14    -0.741737304938E+03    0.48356E-07   -0.66992E-07  1464   0.373E-03
   1 F= -.74173730E+03 E0= -.74173730E+03  d E =-.696387E-19
  in kB       0.81236     1.83768     4.35862    -0.00855     0.04230    -0.03673
  largest force 8.3 meV/Å
point 6
DAV:  14    -0.741737577081E+03   -0.56112E-07   -0.47703E-07  1440   0.300E-03
   1 F= -.74173758E+03 E0= -.74173758E+03  d E =-.561320E-18
  in kB       0.84722     1.80239     4.47585    -0.01318     0.04805    -0.03512
  largest force 3.3 meV/Å
point 7
DAV:  14    -0.741737498961E+03   -0.45652E-06   -0.76536E-06  1968   0.738E-03
   1 F= -.74173750E+03 E0= -.74173750E+03  d E =-.437389E-17
  in kB       0.89378     1.75834     4.65979    -0.01930     0.07203    -0.03633
  largest force 7.2 meV/Å
point 8
DAV:  14    -0.741737670874E+03    0.20045E-07   -0.18731E-06  1464   0.713E-03
   1 F= -.74173767E+03 E0= -.74173767E+03  d E =-.107383E-16
  in kB       0.85718     1.78377     4.55868    -0.01728     0.05424    -0.03547
  largest force 4.8 meV/Å
point 9
DAV:  14    -0.741737648822E+03    0.43630E-06   -0.94487E-06  2136   0.742E-03
   1 F= -.74173765E+03 E0= -.74173765E+03  d E =-.258296E-16
  in kB       0.85418     1.78608     4.56184    -0.01829     0.05393    -0.03873
  largest force 3.2 meV/Å
point 10
DAV:  14    -0.741737610334E+03    0.65215E-06   -0.15429E-06  1440   0.679E-03
   1 F= -.74173761E+03 E0= -.74173761E+03  d E =-.502869E-16
  in kB       0.85242     1.78533     4.56914    -0.02204     0.06697    -0.03908
  largest force 6.2 meV/Å
point 11
DAV:  14    -0.741737672438E+03   -0.28638E-07   -0.25802E-07  1416   0.256E-03
   1 F= -.74173767E+03 E0= -.74173767E+03  d E =-.816938E-16
  in kB       0.85648     1.78320     4.56566    -0.02551     0.05855    -0.03970
  largest force 2.0 meV/Å
point 12
DAV:  14    -0.741737672517E+03   -0.14552E-08   -0.22350E-08  1296   0.691E-04
   1 F= -.74173767E+03 E0= -.74173767E+03  d E =-.108911E-15
  in kB       0.85651     1.78335     4.56576    -0.02552     0.05847    -0.03968
  largest force 1.9 meV/Å
```

The last point's cell, positions and forces are:

```
  volume of cell :     1776.70
      direct lattice vectors                 reciprocal lattice vectors
    10.451303700  0.000476600  0.000666700     0.095685972 -0.045648978 -0.032100093
     5.218552700 10.938410400  0.000468200    -0.000004160  0.091422953 -0.000136015
     5.225090800  0.023360600 15.542057800    -0.000004104 -0.000000796  0.064342925

 POSITION                                       TOTAL-FORCE (eV/Angst)
 -----------------------------------------------------------------------------------
     18.27907     10.91281     13.00073         0.000523      0.000130     -0.000042
     13.09455      0.13421      7.72725        -0.000092      0.000238     -0.000083
      7.80048     10.82016      2.50133        -0.000067      0.000189      0.000012
     13.65938      8.23626     15.51188         0.000975     -0.000317      0.000519
     15.59490      8.28234     12.36921         0.000077     -0.000190     -0.000090
      5.29687      8.19802      1.85475        -0.000913      0.000375      0.000213
      7.06715      8.23621      5.00228        -0.000485      0.000353     -0.000103
     15.56547      8.26696      8.51353         0.000429      0.000098      0.000645
      8.52310      8.22295     10.40197         0.001521     -0.000494      0.000486
      7.83336      5.51305      2.58168        -0.000701     -0.000114     -0.000054
      7.81134      5.50795     12.90610        -0.000115     -0.000275      0.000238
      7.81843      5.42828      7.75472         0.000002     -0.000309     -0.000244
      5.20838      2.78852      7.09161        -0.000232      0.000706     -0.000538
     15.75614      2.81129     13.75094        -0.000104      0.000155     -0.000220
      8.49724      2.79540      5.15235         0.000400     -0.000077     -0.000199
      7.07031      2.77863      0.17179        -0.000190     -0.000588     -0.000199
      7.10553      2.71588     10.34313         0.000638     -0.000889      0.000054
      5.32606      2.77901      3.35232        -0.000527     -0.000113     -0.000256
     13.03335     10.95213     12.98270        -0.000507      0.000228      0.000404
     13.02439     10.93505      7.77242         0.000214     -0.000066     -0.000128
      7.83834      0.17435      2.66899        -0.000128      0.000168      0.000230
     17.57744      8.22226     15.50862        -0.001091      0.000663      0.000237
     10.48837      8.26922     13.53217        -0.000574     -0.000541      0.000518
     10.27589      8.24663      3.24896        -0.000864     -0.000034      0.000390
     13.78399      8.24688      5.38073         0.001342     -0.000161     -0.000297
     10.59265      8.20725      7.13013         0.000168     -0.000452     -0.000127
     12.43126      8.32489     10.39562        -0.000491      0.001093      0.000448
     13.02328      5.50413      2.63487         0.000765     -0.000203     -0.000338
     13.04132      5.66231     12.93804         0.000078     -0.000128     -0.000102
     13.06560      5.57052      7.87701        -0.000016     -0.000397      0.000133
     10.42550      2.75594      8.43414        -0.000288      0.000061      0.000408
     10.38025      2.80415     12.14587        -0.000422      0.000044     -0.000600
     12.30432      2.81708      5.25784        -0.000658     -0.000721     -0.000151
      8.65730      2.79162     15.43576         0.000655      0.000650      0.000318
     13.85258      2.79841     10.33316         0.000778      0.000307      0.000027
     10.30131      2.77814      1.91954        -0.000949     -0.000079     -0.000353
      7.82953      2.78257     12.91157         0.000965     -0.000186     -0.000343
     18.26605      8.21491     12.95189         0.000063     -0.000312     -0.000130
      7.81272      2.72755      7.75948         0.000376      0.000186      0.000111
     13.05486      2.84120      7.80417        -0.000958      0.000262      0.000081
     10.42040      0.08542      5.25381         0.000865      0.000056     -0.001723
     10.49783     10.94557     15.53194         0.000086      0.000753      0.000073
     10.17762      0.02090     10.38076        -0.000767      0.000411      0.000007
     15.67559      5.54784     10.39965         0.000028     -0.001005      0.000197
     10.50096      5.57278     15.50040        -0.000129     -0.000633      0.000032
      5.22520      5.49451      5.19057         0.000295      0.000465      0.000000
      5.31981      0.04309      5.22630        -0.000046     -0.000025     -0.000256
     15.63821     10.91460     15.51001         0.000827      0.000483      0.001309
     10.42236     10.94165     10.37642        -0.000932      0.000223     -0.000277
     10.50479      5.57660     10.31612        -0.000105      0.000143      0.000118
     10.36560      5.54920      0.05595         0.000502      0.000028     -0.000029
     10.38962      5.49850      5.14788        -0.000619      0.000085      0.000017
      7.82017      8.25596      7.70014        -0.000099      0.000074     -0.000398
     13.04833      8.30427      2.67384         0.000622     -0.000075     -0.000131
     13.04819      2.80656     13.00970         0.000023     -0.000266      0.000076
      2.60855      2.69746      2.56545         0.000704     -0.000014     -0.000072
      7.79423      8.17597      2.51309        -0.000202      0.000085      0.000088
      7.81593      2.83079      2.64343         0.000059     -0.000136      0.000333
     13.06884      8.23676      7.86526        -0.000301      0.000004     -0.000145
     13.04254      8.29702     12.95894        -0.000407      0.000082     -0.000096
 -----------------------------------------------------------------------------------
    total drift:                                0.001960      0.008064      0.002898
```

Strain 4 is ε₄ = 1.5%.

```
point 1
DAV:  17    -0.741749389495E+03   -0.24538E-05   -0.31622E-06  1856   0.720E-03
   1 F= -.74174939E+03 E0= -.74174939E+03  d E =-.330418E-18
  in kB      -0.46296    -0.14978    -0.35454    -0.01020    -1.80422    -0.03317
  largest force 23.2 meV/Å
point 2
DAV:  12    -0.741753283982E+03    0.13972E-05   -0.60050E-06  2120   0.854E-03
   1 F= -.74175328E+03 E0= -.74175328E+03  d E =-.617087E-16
  in kB      -0.44346    -0.19065    -0.34865    -0.00495    -1.28622    -0.02141
  largest force 10.9 meV/Å
point 3
DAV:  17    -0.741743710011E+03    0.41887E-06   -0.49834E-06  1664   0.692E-03
   1 F= -.74174371E+03 E0= -.74174371E+03  d E =-.819881E-15
  in kB      -0.41832    -0.22281    -0.24582    -0.00973    -0.62321     0.00345
  largest force 40.8 meV/Å
point 4
DAV:  14    -0.741753285752E+03   -0.22968E-05   -0.10734E-05  2320   0.106E-02
   1 F= -.74175329E+03 E0= -.74175329E+03  d E =-.473428E-14
  in kB      -0.38522    -0.15932    -0.30676    -0.01174    -1.18473    -0.01767
  largest force 19.6 meV/Å
point 5
DAV:  14    -0.741751951176E+03   -0.14215E-06   -0.20405E-06  1608   0.761E-03
   1 F= -.74175195E+03 E0= -.74175195E+03  d E =-.205316E-13
  in kB      -0.41419    -0.21852    -0.33832    -0.02142    -1.02796    -0.01132
  largest force 12.7 meV/Å
point 6
DAV:  14    -0.741753092183E+03    0.79061E-06   -0.22911E-06  1624   0.657E-03
   1 F= -.74175309E+03 E0= -.74175309E+03  d E =-.247232E-13
  in kB      -0.43755    -0.20386    -0.35303    -0.01406    -1.15838    -0.01663
  largest force 8.9 meV/Å
point 7
DAV:  14    -0.741753242742E+03    0.37486E-07   -0.33011E-06  1448   0.647E-03
   1 F= -.74175324E+03 E0= -.74175324E+03  d E =-.323389E-13
  in kB      -0.43281    -0.20078    -0.35179    -0.01239    -1.18613    -0.01771
  largest force 8.2 meV/Å
point 8
DAV:  14    -0.741753431129E+03   -0.24462E-07   -0.24851E-07  1344   0.224E-03
   1 F= -.74175343E+03 E0= -.74175343E+03  d E =-.480875E-13
  in kB      -0.43593    -0.20083    -0.35875    -0.01614    -1.21633    -0.01728
  largest force 4.0 meV/Å
point 9
DAV:  14    -0.741753557597E+03   -0.23960E-07   -0.28577E-07  1352   0.246E-03
   1 F= -.74175356E+03 E0= -.74175356E+03  d E =-.560948E-13
  in kB      -0.44717    -0.19937    -0.36402    -0.01776    -1.24198    -0.01715
  largest force 3.3 meV/Å
point 10
DAV:  15    -0.741753678587E+03   -0.77212E-07   -0.69360E-06  2120   0.765E-03
   1 F= -.74175368E+03 E0= -.74175368E+03  d E =-.656049E-13
  in kB      -0.46268    -0.20002    -0.37409    -0.02197    -1.27269    -0.01694
  largest force 3.1 meV/Å
point 11
DAV:  14    -0.741753694210E+03   -0.31025E-06   -0.65161E-06  2120   0.717E-03
   1 F= -.74175369E+03 E0= -.74175369E+03  d E =-.798270E-13
  in kB      -0.49274    -0.20368    -0.39569    -0.02990    -1.33515    -0.01613
  largest force 6.6 meV/Å
point 12
DAV:  14    -0.741753368262E+03    0.42439E-06   -0.13553E-06  1544   0.543E-03
   1 F= -.74175337E+03 E0= -.74175337E+03  d E =-.103958E-12
  in kB      -0.51137    -0.21606    -0.41069    -0.03362    -1.38906    -0.01398
  largest force 8.8 meV/Å
point 13
DAV:  14    -0.741753731969E+03    0.81786E-06   -0.10858E-05  2216   0.100E-02
   1 F= -.74175373E+03 E0= -.74175373E+03  d E =-.882806E-13
  in kB      -0.48052    -0.20931    -0.39188    -0.02674    -1.32286    -0.01408
  largest force 2.4 meV/Å
point 14
DAV:  14    -0.741753731930E+03   -0.11751E-07   -0.29129E-08  1296   0.838E-04
   1 F= -.74175373E+03 E0= -.74175373E+03  d E =-.906383E-13
  in kB      -0.48082    -0.21115    -0.39340    -0.02673    -1.32225    -0.01398
  largest force 2.6 meV/Å
```

The last point's cell, positions and forces are:

```
  volume of cell :     1794.55
      direct lattice vectors                 reciprocal lattice vectors
    10.451303700  0.000481700  0.000677000     0.095685973 -0.045413190 -0.031438493
     5.218552700 10.938413900  0.082511000    -0.000004161  0.091429106 -0.000820373
     5.225090800  0.141103500 15.699223500    -0.000004104 -0.000478569  0.063703085

 POSITION                                       TOTAL-FORCE (eV/Angst)
 -----------------------------------------------------------------------------------
     18.26096     11.00842     13.20289         0.000028     -0.000180     -0.000501
     13.09285      0.19619      7.81940         0.000209      0.000918      0.000536
      7.78020     10.83642      2.58342        -0.000177     -0.000159     -0.001455
     13.63825      8.35182     15.73212        -0.000768      0.000092      0.000534
     15.59004      8.35100     12.56828        -0.000004     -0.000579      0.000808
      5.30330      8.17598      1.95446         0.000205      0.000172      0.000617
      7.09096      8.27005      5.11865         0.000422      0.000002     -0.000061
     15.56059      8.35260      8.65476         0.000519      0.000192      0.000134
      8.48491      8.29607     10.56901         0.000457     -0.000452      0.000238
      7.87016      5.53219      2.65556         0.000663     -0.000107      0.000052
      7.81673      5.60260     13.08225         0.000467     -0.000488      0.000197
      7.80523      5.48880      7.85994        -0.000754      0.000452     -0.000445
      5.20910      2.83410      7.18329         0.000383     -0.000242     -0.000720
     15.75204      2.91308     13.89285         0.000849      0.000107     -0.000446
      8.47534      2.82368      5.22702        -0.000548     -0.000255      0.000007
      7.08846      2.79076      0.19161        -0.000025     -0.000225     -0.000022
      7.12147      2.79431     10.46719        -0.000384      0.000168     -0.000125
      5.33236      2.82561      3.38994         0.000073     -0.000281     -0.000877
     13.04472     11.04495     13.18949        -0.000446     -0.000278      0.000275
     13.02586     10.99503      7.93846        -0.000779      0.000480     -0.000185
      7.83511      0.19718      2.70463        -0.000255     -0.000058      0.001000
     17.60766      8.33378     15.72667         0.000197      0.000262      0.000235
     10.48647      8.39190     13.72098         0.000054      0.000098      0.000948
     10.27776      8.30767      3.34527        -0.000058      0.000601      0.000238
     13.75422      8.30402      5.49265        -0.000257     -0.000015      0.000545
     10.59290      8.24584      7.28269         0.000425     -0.000513      0.000540
     12.44793      8.40319     10.56380        -0.000544      0.000103      0.000738
     12.99484      5.52334      2.71145        -0.000253     -0.000269     -0.000198
     13.02369      5.76123     13.12531        -0.001529     -0.000385      0.001028
     13.08432      5.63563      8.00281         0.001293      0.000607     -0.000137
     10.42592      2.83809      8.52794         0.000106      0.000113     -0.000267
     10.37589      2.88813     12.28092         0.000639     -0.000025     -0.000413
     12.32950      2.86240      5.33271         0.000149     -0.000085     -0.000092
      8.62443      2.89926     15.61306        -0.000063      0.000192     -0.000325
     13.82187      2.88230     10.45999         0.000363      0.000183     -0.000062
     10.30201      2.77147      1.95493         0.000136     -0.000388     -0.001044
      7.83078      2.87668     13.05886        -0.000975     -0.000275      0.001083
     18.26309      8.31032     13.14466         0.000750      0.000374      0.000249
      7.81106      2.78906      7.86056         0.000203     -0.000574      0.000319
     13.05820      2.90352      7.90325         0.000194     -0.001506      0.000158
     10.42319      0.12687      5.31582        -0.000703      0.000036     -0.000627
     10.53321     11.05046     15.77126         0.001256      0.000094     -0.000103
     10.18567      0.09773     10.48894        -0.002320      0.000932      0.000830
     15.67161      5.63125     10.55530         0.000071      0.000019      0.000562
     10.49737      5.69247     15.70332         0.000712     -0.000427      0.001570
      5.22169      5.53759      5.26571         0.000744     -0.000037     -0.002241
      5.38327      0.09146      5.29219         0.001564      0.000209      0.000339
     15.63745     11.02773     15.76728        -0.001691      0.000244     -0.000741
     10.41241     11.01744     10.58206         0.000980      0.000371     -0.000355
     10.50824      5.65777     10.43822        -0.000831      0.000299     -0.001139
     10.36004      5.54077      0.06989        -0.000251      0.000023     -0.000988
     10.37762      5.54272      5.25043        -0.000851     -0.000138      0.000554
      7.81670      8.31824      7.84012         0.000350      0.000466     -0.000355
     13.04940      8.32356      2.75898         0.000663     -0.000014      0.000283
     13.03938      2.90281     13.16193         0.000599     -0.000971      0.000203
      2.60823      2.71616      2.61597         0.000813     -0.000048     -0.000550
      7.80239      8.19418      2.60525        -0.001011      0.000298     -0.000587
      7.82424      2.85196      2.68711        -0.000767     -0.000060      0.000095
     13.06976      8.29954      8.00751        -0.000270      0.000067      0.000066
     13.03980      8.39265     13.15238        -0.000021      0.000857      0.000082
 -----------------------------------------------------------------------------------
    total drift:                                0.003323      0.000957      0.000014
```

Strain 4 reversed is ε₄ = −1.5%.

```
point 1
DAV:  17    -0.741748121083E+03   -0.46677E-06   -0.19580E-06  1824   0.677E-03
   1 F= -.74174812E+03 E0= -.74174812E+03  d E =-.140750E-25
  in kB      -0.49567    -0.17479    -0.35894    -0.00760     1.87535    -0.03176
  largest force 24.0 meV/Å
point 2
DAV:  13    -0.741751806909E+03   -0.16100E-05   -0.29709E-05  2568   0.143E-02
   1 F= -.74175181E+03 E0= -.74175181E+03  d E =-.168482E-19
  in kB      -0.53175    -0.23027    -0.40016    -0.01132     1.36887    -0.04490
  largest force 9.7 meV/Å
point 3
DAV:  10    -0.741751880977E+03   -0.98028E-06   -0.33955E-06  1848   0.698E-03
   1 F= -.74175188E+03 E0= -.74175188E+03  d E =-.831723E-17
  in kB      -0.45704    -0.21714    -0.36310    -0.01127     1.45520    -0.04436
  largest force 2.9 meV/Å
point 4
DAV:  11    -0.741751921220E+03    0.15693E-05   -0.49381E-06  2024   0.731E-03
   1 F= -.74175192E+03 E0= -.74175192E+03  d E =-.256129E-15
  in kB      -0.44213    -0.22224    -0.34674    -0.01124     1.45189    -0.04081
  largest force 12.7 meV/Å
point 5
DAV:  14    -0.741748347485E+03   -0.38148E-07   -0.56083E-07  1440   0.416E-03
   1 F= -.74174835E+03 E0= -.74174835E+03  d E =-.255995E-18
  in kB      -0.29365    -0.32791    -0.22331    -0.01731     1.35505     0.00992
  largest force 16.2 meV/Å
point 6
DAV:  17    -0.741751880188E+03   -0.80629E-06   -0.28055E-05  2864   0.979E-03
   1 F= -.74175188E+03 E0= -.74175188E+03  d E =-.911389E-22
  in kB      -0.46216    -0.22104    -0.36807    -0.01146     1.45506    -0.04403
  largest force 4.7 meV/Å
point 7
DAV:  14    -0.741752170957E+03   -0.13824E-09   -0.47963E-07  1512   0.323E-03
   1 F= -.74175217E+03 E0= -.74175217E+03  d E =-.276546E-17
  in kB      -0.47401    -0.22911    -0.36865    -0.01487     1.39263    -0.04402
  largest force 2.6 meV/Å
point 8
DAV:  14    -0.741752237601E+03    0.41982E-08   -0.38462E-07  1440   0.303E-03
   1 F= -.74175224E+03 E0= -.74175224E+03  d E =-.261606E-15
  in kB      -0.47138    -0.22974    -0.36191    -0.01540     1.38074    -0.04502
  largest force 3.0 meV/Å
point 9
DAV:  14    -0.741752307886E+03   -0.88760E-06   -0.42676E-06  1824   0.595E-03
   1 F= -.74175231E+03 E0= -.74175231E+03  d E =-.348878E-14
  in kB      -0.45841    -0.23147    -0.34659    -0.01735     1.39204    -0.04509
  largest force 5.8 meV/Å
point 10
DAV:  14    -0.741747960662E+03   -0.57065E-07   -0.59610E-07  1440   0.384E-03
   1 F= -.74174796E+03 E0= -.74174796E+03  d E =-.998177E-17
  in kB      -0.33265    -0.32989    -0.19620    -0.02769     1.42506     0.00343
  largest force 24.6 meV/Å
point 11
DAV:  18    -0.741752169266E+03   -0.22908E-05   -0.13259E-05  2480   0.892E-03
   1 F= -.74175217E+03 E0= -.74175217E+03  d E =-.104213E-20
  in kB      -0.46956    -0.22468    -0.36385    -0.01482     1.39214    -0.04387
  largest force 3.0 meV/Å
point 12
DAV:  14    -0.741752171312E+03    0.14516E-07   -0.69250E-08  1464   0.122E-03
   1 F= -.74175217E+03 E0= -.74175217E+03  d E =-.568240E-17
  in kB      -0.47372    -0.22839    -0.36795    -0.01487     1.39213    -0.04407
  largest force 2.5 meV/Å
```

The last point's cell, positions and forces are:

```
  volume of cell :     1794.55
      direct lattice vectors                 reciprocal lattice vectors
    10.451303700  0.000471500  0.000669800     0.095685972 -0.045889903 -0.032123267
     5.218552700 10.938406900 -0.081565200    -0.000004160  0.091427085  0.000551048
     5.225090800 -0.094382300 15.698873100    -0.000004104  0.000476977  0.063703073

 POSITION                                       TOTAL-FORCE (eV/Angst)
 -----------------------------------------------------------------------------------
     18.31447     10.81470     13.09103         0.001389      0.000459      0.000141
      2.66974      0.07530      7.76212        -0.000036      0.000405      0.000061
      7.81644     10.79871      2.48345         0.000847      0.000216     -0.000524
     13.64209      8.12446     15.60823         0.000013      0.000015     -0.000389
     15.59382      8.22532     12.43726        -0.000421      0.000263      0.000807
      5.30767      8.21246      1.81407         0.000518     -0.000568      0.000933
      7.09601      8.18098      4.99809         0.000493      0.000749     -0.000169
     15.55641      8.19081      8.51574        -0.000549      0.000765      0.001029
      8.49234      8.14846     10.44628        -0.000513      0.000293      0.000256
      7.81239      5.49261      2.56636         0.001560     -0.000630      0.000116
      7.79716      5.40971     12.97517         0.000325     -0.000189      0.000304
      7.83953      5.36691      7.81454        -0.000806     -0.000125     -0.000491
      5.21176      2.75846      7.15986        -0.000123     -0.000849     -0.000552
     15.75415      2.70854     13.88425        -0.000390      0.000880     -0.000256
      8.48077      2.74861      5.18561        -0.000045      0.000313     -0.000060
      7.09052      2.79368      0.14771         0.000231     -0.000551      0.000090
      7.13442      2.61478     10.43032         0.000005     -0.000158     -0.000129
      5.33292      2.73666      3.36948         0.000291      0.000545     -0.000909
     13.01053     10.85236     13.04692        -0.000636      0.000314      0.000049
     13.01056     10.87236      7.75964        -0.000329      0.000548     -0.000499
      7.83878      0.15762      2.66075         0.000114      0.000812      0.000834
     17.61240      8.09021     15.60093         0.000103      0.000224     -0.000372
     10.49221      8.13330     13.59042         0.000099      0.000310      0.000574
     10.28204      8.19426      3.19671        -0.000332     -0.000127      0.000351
     13.76374      8.20879      5.36339         0.000055     -0.000571      0.000301
     10.58868      8.16168      7.13234        -0.000663     -0.000776      0.001097
     12.45458      8.26341     10.43287         0.000518     -0.000842      0.000189
     13.05191      5.48552      2.61897         0.001379     -0.000315     -0.000112
     13.06546      5.56904     13.00389        -0.000341     -0.000407     -0.000504
     13.04661      5.51435      7.92203         0.000627     -0.000429     -0.000049
     10.42878      2.66075      8.50294         0.000250      0.000706     -0.000530
     10.37714      2.71241     12.26583        -0.000196     -0.000843     -0.000621
     12.33668      2.79185      5.29043         0.000236     -0.000344      0.000109
      8.63280      2.67295     15.57525         0.000040      0.000112     -0.000020
     13.82893      2.72264     10.41568         0.000050      0.000256     -0.000108
     10.30303      2.78111      1.94189        -0.000827     -0.000380     -0.001071
      7.82187      2.68552     13.02800        -0.000367      0.000600      0.000011
     18.26513      8.11820     13.01969         0.000076     -0.000379     -0.000189
      7.81831      2.66704      7.81786         0.000157      0.000278     -0.000093
     13.05337      2.78220      7.86300        -0.000564     -0.000258      0.000177
     10.44210      0.04515      5.29504        -0.000393      0.000765      0.000268
     10.49481     10.82816     15.59905        -0.000646      0.001034     -0.000960
     15.29897     10.87539     10.40095        -0.002373      0.000386     -0.000516
     15.67836      5.47540     10.44757         0.000468     -0.000746      0.000461
     10.49351      5.46315     15.60703         0.000056     -0.000661      0.001141
      5.21401      5.45096      5.22352         0.000538     -0.000811     -0.000043
      5.30050      0.00181      5.27656        -0.001131      0.000798     -0.000151
     15.65612     10.79607     15.57958        -0.000165      0.000451     -0.001438
     10.41281     10.86166     10.38246        -0.000784      0.000852     -0.000596
     10.50804      5.49814     10.40480         0.000268     -0.001090      0.000458
     10.35706      5.55246      0.05139         0.000675     -0.000355      0.000113
     10.37989      5.45808      5.13232         0.000665     -0.000532      0.001401
      7.81883      8.19614      7.72070         0.000384     -0.000153      0.000448
     13.05773      8.28669      2.63364         0.000265     -0.000429     -0.000526
     13.05204      2.70931     13.11855         0.000461     -0.000260     -0.000137
      2.61645      2.67833      2.57345         0.000593      0.000424     -0.000041
      7.79631      8.15668      2.48128        -0.000507     -0.000036     -0.000153
      7.81307      2.81002      2.64716        -0.000646      0.000075      0.000538
     13.05875      8.17591      7.87109        -0.000250      0.000006     -0.000581
     13.04461      8.19883     13.02828         0.000283     -0.000040      0.000532
 -----------------------------------------------------------------------------------
    total drift:                               -0.002069      0.006709      0.005326
```

Strain 5 is ε₅ = 1.5%.

```
point 1
DAV:  18    -0.741748007794E+03    0.88009E-06   -0.48536E-06  2072   0.898E-03
   1 F= -.74174801E+03 E0= -.74174801E+03  d E =-.349664E-27
  in kB      -0.40411    -0.17242    -0.28517    -0.00915     0.03578    -1.90146
  largest force 71.8 meV/Å
point 2
DAV:  11    -0.741753869718E+03   -0.17631E-05   -0.36240E-06  1976   0.683E-03
   1 F= -.74175387E+03 E0= -.74175387E+03  d E =-.190891E-23
  in kB      -0.43302    -0.19455    -0.33124    -0.00143     0.05059    -1.17073
  largest force 9.8 meV/Å
point 3
DAV:  13    -0.741751282519E+03    0.10048E-05   -0.34873E-06  1704   0.821E-03
   1 F= -.74175128E+03 E0= -.74175128E+03  d E =-.155125E-20
  in kB      -0.41106    -0.21476    -0.32939     0.00046     0.09259    -0.81977
  largest force 25.1 meV/Å
point 4
DAV:  14    -0.741753863540E+03   -0.74237E-07   -0.30894E-06  1832   0.631E-03
   1 F= -.74175386E+03 E0= -.74175386E+03  d E =-.119448E-17
  in kB      -0.42779    -0.18712    -0.33061     0.00111     0.06623    -1.11754
  largest force 15.6 meV/Å
point 5
DAV:  14    -0.741753078086E+03    0.15208E-05   -0.22451E-06  1584   0.603E-03
   1 F= -.74175308E+03 E0= -.74175308E+03  d E =-.231271E-15
  in kB      -0.44763    -0.20081    -0.35631     0.00287     0.08304    -1.02622
  largest force 13.5 meV/Å
point 6
DAV:  14    -0.741753791498E+03    0.53563E-06   -0.20157E-06  1688   0.561E-03
   1 F= -.74175379E+03 E0= -.74175379E+03  d E =-.510684E-14
  in kB      -0.44253    -0.19787    -0.34541    -0.00010     0.06811    -1.11921
  largest force 6.2 meV/Å
point 7
DAV:  14    -0.741753842686E+03    0.37139E-06   -0.84799E-07  1400   0.366E-03
   1 F= -.74175384E+03 E0= -.74175384E+03  d E =-.382416E-13
  in kB      -0.44645    -0.19397    -0.34900     0.00997     0.07597    -1.11139
  largest force 5.6 meV/Å
point 8
DAV:  14    -0.741753946275E+03   -0.55108E-07   -0.69233E-07  1440   0.414E-03
   1 F= -.74175395E+03 E0= -.74175395E+03  d E =-.946782E-13
  in kB      -0.45267    -0.19505    -0.35185     0.00700     0.08137    -1.13356
  largest force 5.0 meV/Å
point 9
DAV:  14    -0.741753786615E+03    0.54777E-06   -0.24123E-06  1568   0.661E-03
   1 F= -.74175379E+03 E0= -.74175379E+03  d E =-.185949E-12
  in kB      -0.44789    -0.21662    -0.34625     0.01766     0.09870    -1.17652
  largest force 5.1 meV/Å
point 10
DAV:  14    -0.741753990640E+03   -0.33157E-07   -0.41965E-07  1416   0.318E-03
   1 F= -.74175399E+03 E0= -.74175399E+03  d E =-.197312E-12
  in kB      -0.43272    -0.22034    -0.33347     0.01243     0.09510    -1.17462
  largest force 4.0 meV/Å
point 11
DAV:  14    -0.741753110016E+03   -0.29024E-07   -0.37132E-06  1736   0.728E-03
   1 F= -.74175311E+03 E0= -.74175311E+03  d E =-.985802E-13
  in kB      -0.41091    -0.21902    -0.32504    -0.01596     0.05349    -1.15174
  largest force 13.1 meV/Å
point 12
DAV:  14    -0.741754115092E+03   -0.31683E-06   -0.35642E-06  1688   0.815E-03
   1 F= -.74175412E+03 E0= -.74175412E+03  d E =-.208561E-12
  in kB      -0.43161    -0.21626    -0.33488     0.00750     0.08584    -1.17396
  largest force 3.0 meV/Å
point 13
DAV:  16    -0.741753813163E+03    0.53823E-06   -0.12189E-05  2208   0.882E-03
   1 F= -.74175381E+03 E0= -.74175381E+03  d E =-.159842E-12
  in kB      -0.42533    -0.20248    -0.33093     0.00634     0.06756    -1.16564
  largest force 13.9 meV/Å
point 14
DAV:  14    -0.741754116550E+03    0.39899E-06   -0.17112E-06  1600   0.699E-03
   1 F= -.74175412E+03 E0= -.74175412E+03  d E =-.205451E-12
  in kB      -0.43305    -0.21419    -0.33612     0.00919     0.08295    -1.17341
  largest force 2.9 meV/Å
point 15
DAV:  14    -0.741754115785E+03    0.52387E-09   -0.45027E-08  1320   0.997E-04
   1 F= -.74175412E+03 E0= -.74175412E+03  d E =-.204186E-12
  in kB      -0.43342    -0.21445    -0.33642     0.00888     0.08276    -1.17332
  largest force 2.0 meV/Å
```

The last point's cell, positions and forces are:

```
  volume of cell :     1794.55
      direct lattice vectors                 reciprocal lattice vectors
    10.451308800  0.000476600  0.079058200     0.095929711 -0.045648978 -0.032498565
     5.218556200 10.938410400  0.039612000    -0.000003151  0.091422953 -0.000134631
     5.342833700  0.023360600 15.738236500    -0.000481878 -0.000000796  0.063703110

 POSITION                                       TOTAL-FORCE (eV/Angst)
 -----------------------------------------------------------------------------------
     18.38647     10.91050     13.28265         0.000120      0.000149     -0.000242
      2.72276      0.13741      7.80601         0.000256      0.000069     -0.000867
      7.78134     10.81835      2.56530         0.000607     -0.000126      0.000120
     13.75603      8.21445     15.76890         0.000446      0.000596     -0.000016
     15.68838      8.29273     12.61727        -0.000095     -0.000072      0.000051
      5.32112      8.18446      1.93775        -0.000326      0.000043     -0.000884
      7.12714      8.22124      5.12124        -0.000426     -0.000457     -0.000526
     15.62163      8.27501      8.69153         0.000135      0.000663      0.000547
      8.57091      8.21990     10.56315        -0.000084      0.000340      0.000308
      7.86145      5.51023      2.68100        -0.000022     -0.000342     -0.000688
      7.89115      5.50565     13.08587         0.000162      0.000016     -0.000146
      7.88140      5.42906      7.89310        -0.000246     -0.000146      0.000063
      5.27735      2.80076      7.21604        -0.000514      0.000048     -0.000190
     15.84100      2.80056     14.00370         0.000556      0.000609      0.000301
      8.51509      2.76883      5.26511        -0.000245      0.000097      0.000248
      7.09419      2.78479      0.23353         0.000245     -0.000356     -0.000317
      7.20608      2.70080     10.51388         0.000151     -0.000158     -0.000515
      5.35429      2.76753      3.43001         0.000205      0.000133     -0.000150
     13.12288     10.94656     13.23429        -0.000264      0.000343      0.000032
     13.07794     10.93472      7.95494        -0.000361      0.000056      0.000162
      7.88842      0.17695      2.73645        -0.000490     -0.000096     -0.000028
     17.72020      8.22106     15.80373         0.000587     -0.000165     -0.000401
     10.58109      8.26167     13.74306         0.000217      0.000134     -0.000096
     10.28949      8.27579      3.35457         0.000151     -0.000432     -0.000356
     13.80242      8.26861      5.52144        -0.000124      0.000198      0.000422
     10.66028      8.18929      7.28936        -0.000266     -0.000456      0.000379
     12.53217      8.33998     10.59962        -0.000263     -0.000246      0.000019
     13.04435      5.50457      2.75996         0.000130     -0.000055      0.000969
     13.13598      5.66369     13.15467         0.000238      0.000070      0.000099
     13.14641      5.57639      8.06481        -0.000056     -0.000224     -0.000073
     10.48564      2.75664      8.59403         0.000309     -0.000578     -0.000157
     10.47336      2.79204     12.34249        -0.000397      0.000471      0.000158
     12.37625      2.83802      5.41264        -0.000126     -0.000094     -0.000397
      8.74708      2.80302     15.64825         0.000131      0.000634      0.000409
     13.90219      2.80444     10.53187         0.000179     -0.000056      0.000329
     10.33083      2.79542      2.02558        -0.000139     -0.000622      0.000184
      7.92081      2.77975     13.10466         0.000219      0.000582      0.000366
     18.35929      8.21347     13.21855         0.000252      0.000233     -0.000244
      7.87707      2.73069      7.90206         0.000108     -0.000109      0.000433
     13.11749      2.84385      7.98048         0.000098     -0.000104     -0.000015
     10.48799      0.08119      5.36827         0.000465      0.000359      0.000512
      5.24887     10.91981      0.04262         0.000320      0.000178      0.000590
     10.19482      0.01746     10.55041        -0.000186     -0.001235     -0.000648
     15.75590      5.55531     10.61268        -0.000216     -0.000651      0.000223
     10.62754      5.58141     15.74403        -0.000827     -0.000133      0.000914
      5.24818      5.49684      5.28280         0.000716     -0.000328      0.000180
      5.43993      0.05194      5.35062        -0.001221      0.001456     -0.000751
     15.74155     10.90625     15.76927        -0.000659     -0.000534      0.000509
     10.48617     10.94166     10.56513         0.000275     -0.000169      0.000411
     10.59072      5.57964     10.50137         0.000140     -0.000522      0.000716
     10.37403      5.53914      0.12199        -0.000288      0.000430     -0.000795
     10.39802      5.49414      5.25135         0.000723      0.001801     -0.000637
      7.88536      8.25937      7.83618        -0.001130     -0.000465     -0.000760
     13.06421      8.30432      2.79530        -0.000000     -0.000179     -0.000409
     13.13666      2.80476     13.23568         0.001053      0.000339     -0.000433
      2.63872      2.69593      2.61534         0.000547     -0.000103      0.000225
      7.81465      8.17718      2.60341        -0.000801     -0.000792     -0.000945
      7.84241      2.83029      2.72633        -0.000033     -0.000897      0.000542
     13.12945      8.23656      8.03733        -0.000349     -0.000264      0.001451
     13.13552      8.29461     13.19167         0.000415      0.001114     -0.000188
 -----------------------------------------------------------------------------------
    total drift:                                0.000653      0.004734      0.001834
```

Strain 5 reversed is ε₅ = −1.5%.

```
point 1
DAV:  18    -0.741749023446E+03   -0.68489E-07   -0.15680E-05  2768   0.975E-03
   1 F= -.74174902E+03 E0= -.74174902E+03  d E =-.776025E-25
  in kB      -0.40763    -0.16219    -0.27625    -0.00870     0.03672     1.83852
  largest force 70.6 meV/Å
point 2
DAV:  11    -0.741754934645E+03    0.71708E-06   -0.59332E-06  2184   0.763E-03
   1 F= -.74175493E+03 E0= -.74175493E+03  d E =-.307911E-17
  in kB      -0.45420    -0.17564    -0.34086    -0.02172     0.03158     1.10922
  largest force 9.3 meV/Å
point 3
DAV:  11    -0.741754171529E+03    0.68746E-06   -0.10796E-05  2408   0.890E-03
   1 F= -.74175417E+03 E0= -.74175417E+03  d E =-.959235E-15
  in kB      -0.47606    -0.17604    -0.35782    -0.04853     0.02824     0.92000
  largest force 15.0 meV/Å
point 4
DAV:  10    -0.741755012990E+03   -0.13265E-05   -0.18421E-05  2928   0.128E-02
   1 F= -.74175501E+03 E0= -.74175501E+03  d E =-.293030E-14
  in kB      -0.46715    -0.16698    -0.35205    -0.02914     0.02945     1.09536
  largest force 6.7 meV/Å
point 5
DAV:  14    -0.741755088636E+03    0.32305E-08   -0.34846E-07  1440   0.327E-03
   1 F= -.74175509E+03 E0= -.74175509E+03  d E =-.779433E-14
  in kB      -0.47389    -0.16819    -0.35385    -0.02616     0.02982     1.11809
  largest force 2.4 meV/Å
point 6
DAV:  14    -0.741755150661E+03    0.20693E-07   -0.62820E-07  1464   0.478E-03
   1 F= -.74175515E+03 E0= -.74175515E+03  d E =-.137279E-13
  in kB      -0.46995    -0.16985    -0.34742    -0.03382     0.03483     1.14031
  largest force 1.9 meV/Å
point 7
DAV:  14    -0.741755179497E+03   -0.21680E-05   -0.11560E-05  2320   0.904E-03
   1 F= -.74175518E+03 E0= -.74175518E+03  d E =-.177037E-13
  in kB      -0.46999    -0.16935    -0.34766    -0.04460     0.03620     1.15104
  largest force 10.1 meV/Å
point 8
DAV:  14    -0.741755165765E+03   -0.11110E-07   -0.24176E-07  1416   0.244E-03
   1 F= -.74175517E+03 E0= -.74175517E+03  d E =-.178641E-13
  in kB      -0.46788    -0.16898    -0.34706    -0.03702     0.03513     1.14055
  largest force 2.3 meV/Å
point 9
DAV:  14    -0.741755179777E+03   -0.29482E-07   -0.25978E-07  1328   0.214E-03
   1 F= -.74175518E+03 E0= -.74175518E+03  d E =-.184577E-13
  in kB      -0.46857    -0.16881    -0.34747    -0.03585     0.03440     1.13556
  largest force 1.7 meV/Å
point 10
DAV:  14    -0.741755179943E+03   -0.38053E-08   -0.36952E-08  1296   0.910E-04
   1 F= -.74175518E+03 E0= -.74175518E+03  d E =-.189737E-13
  in kB      -0.46841    -0.16866    -0.34730    -0.03587     0.03438     1.13549
  largest force 1.6 meV/Å
```

The last point's cell, positions and forces are:

```
  volume of cell :     1794.55
      direct lattice vectors                 reciprocal lattice vectors
    10.451298600  0.000476600 -0.077711400     0.095452999 -0.045648979 -0.031063195
     5.218549200 10.938410400 -0.038666200    -0.000005171  0.091422953 -0.000134694
     5.107347900  0.023360600 15.659860100     0.000473669 -0.000000796  0.063703049

 POSITION                                       TOTAL-FORCE (eV/Angst)
 -----------------------------------------------------------------------------------
     18.19264     10.91162     13.01211         0.000769     -0.000042     -0.000793
      2.60858      0.13556      7.75963        -0.000569     -0.000001      0.001444
      7.80312     10.81801      2.48877         0.001106     -0.000073     -0.000831
     13.52423      8.25181     15.57308         0.000015      0.000346     -0.000091
     15.49158      8.28463     12.39215        -0.000000     -0.000186     -0.000056
      5.28927      8.20491      1.83407         0.000204     -0.000095     -0.000268
      7.06280      8.22718      4.99672         0.000253      0.001069      0.000082
     15.49738      8.27722      8.48233         0.000185      0.000154      0.000145
      8.40880      8.22124     10.45370         0.000123     -0.000412      0.000210
      7.82149      5.51370      2.53984        -0.000063     -0.000102      0.000225
      7.71871      5.50611     12.96893        -0.000320      0.000088      0.000210
      7.76705      5.42792      7.78710        -0.000461      0.000034      0.000064
      5.14743      2.80026      7.12493        -0.000102      0.000025     -0.000108
     15.66197      2.82128     13.76954         0.000158      0.000235      0.000087
      8.44270      2.80682      5.14771        -0.000042      0.000712      0.000053
      7.08465      2.79013      0.10607         0.000089     -0.000120      0.000051
      7.05291      2.69779     10.38334        -0.000129     -0.000429     -0.000039
      5.31239      2.78886      3.32834        -0.000093      0.000036     -0.000276
     12.92521     10.95002     13.01484        -0.000121      0.000060      0.000204
     12.95522     10.93323      7.73570         0.000239      0.000067     -0.000834
      7.79670      0.17790      2.64562        -0.000294      0.000060      0.001148
     17.49539      8.20992     15.52476         0.000250      0.000343     -0.000028
     10.39469      8.25968     13.57637        -0.000040      0.000090     -0.000239
     10.26936      8.23517      3.19222         0.000110     -0.000310     -0.000414
     13.71818      8.23843      5.33470         0.000234     -0.000970      0.000254
     10.52431      8.21058      7.12821        -0.000233      0.000375      0.000556
     12.37182      8.33679     10.39924        -0.000111      0.000010      0.000145
     13.00725      5.50492      2.56080         0.000127      0.000041     -0.000554
     12.94460      5.66440     12.97280         0.000263      0.000101     -0.000390
     12.99311      5.57450      7.87124        -0.000510      0.000048      0.000382
     10.37205      2.73655      8.43759        -0.000061     -0.000298     -0.000018
     10.27645      2.80068     12.20342        -0.000113     -0.000014      0.000004
     12.28769      2.82632      5.20958        -0.000117     -0.000830      0.000091
      8.50983      2.77598     15.53964        -0.000284      0.000049      0.000116
     13.75004      2.80311     10.34332         0.000076      0.000289      0.000277
     10.27537      2.76045      1.86758         0.000014     -0.000342     -0.000054
      7.72921      2.78279     12.98368        -0.000569      0.000006      0.000396
     18.16742      8.21461     12.94671         0.000174      0.000172     -0.000043
      7.75518      2.72730      7.77562         0.000095     -0.000022     -0.000197
     12.99738      2.84226      7.78403        -0.000316     -0.000059      0.000806
     10.37786      0.09143      5.23767         0.000048      0.000549     -0.000202
     10.42935     10.93742     15.58873         0.000532     -0.000124     -0.000134
     10.02756      0.01693     10.42369        -0.000302     -0.000235      0.001466
     15.59860      5.55165     10.38790         0.000012      0.000078     -0.000049
     10.37279      5.57238     15.57930         0.000603      0.000089     -0.001434
      5.19388      5.49001      5.19520        -0.000635      0.000023     -0.000490
      5.26204      0.04199      5.22853        -0.001096     -0.000713      0.000274
     15.53889     10.91616     15.55738         0.000754      0.000291      0.000654
     10.32960     10.93905     10.40071         0.000479     -0.000362     -0.001342
     10.43116      5.57491     10.34245        -0.000539      0.000019     -0.001103
     10.35146      5.55179     -0.00649        -0.000599      0.000377      0.000797
     10.35356      5.50974      5.12735         0.000062      0.000290      0.000269
      7.75256      8.25744      7.72622        -0.000381      0.000008     -0.000169
     13.04164      8.30667      2.59755         0.000199     -0.000121      0.000031
     12.95120      2.80543     13.04332         0.000738     -0.000142     -0.000463
      2.58684      2.69842      2.57431         0.000091      0.000148     -0.000240
      7.78451      8.17594      2.48375        -0.000023     -0.000267      0.000245
      7.79684      2.83028      2.60734        -0.000042     -0.000081      0.000168
     13.00189      8.23781      7.84081         0.000103      0.000012     -0.000189
     12.94374      8.29397     12.99233         0.000060      0.000051      0.000196
 -----------------------------------------------------------------------------------
    total drift:                               -0.002719      0.007796      0.002520
```

Strain 6 is ε₆ = 1.5%.

```
point 1
DAV:  19    -0.741748438373E+03    0.18308E-05   -0.80221E-06  2272   0.947E-03
   1 F= -.74174844E+03 E0= -.74174844E+03  d E =-.364362E-17
  in kB      -0.48210    -0.17162    -0.36271    -1.87022     0.03484    -0.03257
  largest force 22.7 meV/Å
point 2
DAV:  12    -0.741752508456E+03    0.17719E-06   -0.15458E-05  2424   0.952E-03
   1 F= -.74175251E+03 E0= -.74175251E+03  d E =-.170729E-14
  in kB      -0.48279    -0.19300    -0.36555    -1.30636     0.04244    -0.02158
  largest force 6.1 meV/Å
point 3
DAV:  14    -0.741752477667E+03   -0.84560E-06   -0.78128E-06  2152   0.798E-03
   1 F= -.74175248E+03 E0= -.74175248E+03  d E =-.174324E-13
  in kB      -0.46572    -0.20005    -0.33011    -1.25346     0.04276    -0.01711
  largest force 26.4 meV/Å
point 4
DAV:   9    -0.741752692617E+03   -0.20236E-05   -0.14712E-05  2288   0.102E-02
   1 F= -.74175269E+03 E0= -.74175269E+03  d E =-.209862E-13
  in kB      -0.47574    -0.20426    -0.33176    -1.33431     0.03993    -0.01938
  largest force 7.8 meV/Å
point 5
DAV:  14    -0.741752556563E+03   -0.12290E-06   -0.10064E-06  1488   0.447E-03
   1 F= -.74175256E+03 E0= -.74175256E+03  d E =-.274993E-13
  in kB      -0.46423    -0.19451    -0.30863    -1.43349     0.03957    -0.01897
  largest force 9.6 meV/Å
point 6
DAV:  14    -0.741752721900E+03   -0.27780E-07   -0.13968E-06  1456   0.664E-03
   1 F= -.74175272E+03 E0= -.74175272E+03  d E =-.215787E-13
  in kB      -0.47556    -0.19732    -0.33529    -1.37737     0.04105    -0.02043
  largest force 4.0 meV/Å
point 7
DAV:  14    -0.741752743795E+03    0.40396E-06   -0.19958E-06  1392   0.745E-03
   1 F= -.74175274E+03 E0= -.74175274E+03  d E =-.229849E-13
  in kB      -0.47795    -0.19860    -0.33619    -1.36477     0.04001    -0.01854
  largest force 8.9 meV/Å
point 8
DAV:  14    -0.741752758464E+03   -0.18706E-07   -0.21391E-07  1368   0.246E-03
   1 F= -.74175276E+03 E0= -.74175276E+03  d E =-.235972E-13
  in kB      -0.47997    -0.19501    -0.33586    -1.37314     0.04093    -0.01839
  largest force 3.8 meV/Å
point 9
DAV:  14    -0.741752780937E+03   -0.44492E-06   -0.15331E-06  1320   0.424E-03
   1 F= -.74175278E+03 E0= -.74175278E+03  d E =-.240345E-13
  in kB      -0.47770    -0.19595    -0.33546    -1.36916     0.04059    -0.01935
  largest force 2.5 meV/Å
point 10
DAV:  14    -0.741752780186E+03    0.36001E-07   -0.29105E-08  1296   0.857E-04
   1 F= -.74175278E+03 E0= -.74175278E+03  d E =-.241393E-13
  in kB      -0.47804    -0.19633    -0.33552    -1.36919     0.04065    -0.01931
  largest force 1.5 meV/Å
```

The last point's cell, positions and forces are:

```
  volume of cell :     1794.55
      direct lattice vectors                 reciprocal lattice vectors
    10.451307300  0.078861400  0.000673400     0.096033741 -0.046369232 -0.031779092
     5.300590800 10.977549500  0.000472900    -0.000689872  0.091428127 -0.000134655
     5.225266000  0.062548800 15.699048300    -0.000004099 -0.000000765  0.063699496

 POSITION                                       TOTAL-FORCE (eV/Angst)
 -----------------------------------------------------------------------------------
     18.36297     11.04775     13.16433        -0.000515      0.000092     -0.000110
      2.67591      0.15500      7.77621         0.000101     -0.000004     -0.000204
      7.85694     10.87837      2.55712        -0.000749      0.000019      0.000213
     13.70759      8.37212     15.67268         0.000054      0.000100      0.000097
     15.65555      8.40549     12.51098        -0.000041      0.000138      0.000153
      5.36815      8.24474      1.88920        -0.000020     -0.000002     -0.000070
      7.17025      8.24814      5.06196         0.000043     -0.000231     -0.000069
     15.62246      8.38158      8.59137        -0.000076     -0.000176      0.000196
      8.56811      8.31011     10.50987         0.000260      0.000143     -0.000275
      7.88367      5.57193      2.58547         0.000084      0.000004      0.000355
      7.85378      5.56472     13.00814        -0.000063      0.000053      0.000213
      7.85822      5.48650      7.85597        -0.000183      0.000045      0.000115
      5.23111      2.83440      7.17507         0.000002     -0.000206      0.000194
     15.77175      2.93755     13.88710        -0.000031      0.000174      0.000204
      8.49195      2.86639      5.20543         0.000011      0.000158     -0.000017
      7.09610      2.83065      0.17161         0.000072     -0.000205      0.000031
      7.14182      2.74591     10.44760        -0.000080      0.000532     -0.000200
      5.35392      2.82516      3.38320         0.000064     -0.000234      0.000102
     13.09674     11.04696     13.10926        -0.000013      0.000023     -0.000414
     13.09467     11.03062      7.85586        -0.000213     -0.000010      0.000393
      7.85568      0.23699      2.68710         0.000890      0.000080      0.000296
     17.68376      8.31673     15.66395         0.000230      0.000332     -0.000060
     10.55346      8.33865     13.66594        -0.000042     -0.000407      0.000284
     10.34255      8.32996      3.26878        -0.000102      0.000237     -0.000093
     13.83145      8.38067      5.42820         0.000065     -0.000061     -0.000001
     10.65581      8.28329      7.20754        -0.000054      0.000205     -0.000015
     12.52043      8.40301     10.50058        -0.000073     -0.000519     -0.000160
     13.07514      5.60320      2.67774        -0.000085      0.000109      0.000216
     13.09714      5.76251     13.08706         0.000174     -0.000042      0.000245
     13.11642      5.67237      7.94681        -0.000021      0.000072      0.000166
     10.44797      2.82393      8.52076         0.000042      0.000202      0.000289
     10.39540      2.86419     12.27757         0.000046     -0.000192      0.000359
     12.33902      2.91428      5.31033        -0.000276      0.000179     -0.000132
      8.63608      2.85681     15.59375        -0.000344     -0.000339     -0.000094
     13.83005      2.91793     10.43829        -0.000127     -0.000046     -0.000127
     10.32354      2.85375      1.94677         0.000022      0.000124     -0.000017
      7.84291      2.84068     13.03907        -0.000180     -0.000019      0.000201
     18.33150      8.35118     13.07941        -0.000070      0.000014     -0.000042
      7.83680      2.78655      7.84050         0.000103     -0.000012      0.000121
     13.07360      2.93956      7.87723         0.000104     -0.000112      0.000013
     10.44501      0.16330      5.25158         0.000232     -0.000042     -0.001511
     10.60587     11.02212     15.68681         0.000227      0.000023      0.000130
     15.41878     11.06874     10.48603         0.000799     -0.000073     -0.000223
     15.69109      5.66740     10.50743        -0.000538      0.000128     -0.000006
     10.50560      5.65548     15.67306        -0.000171     -0.000354      0.000241
      5.27290      5.53263      5.25512        -0.000250     -0.000305      0.000217
      5.34914      0.08600      5.29335         0.000334      0.000005      0.000430
     15.73393     11.02710     15.63846         0.000107      0.000254     -0.000778
     10.50085     11.02070     10.46081         0.000563     -0.000172     -0.001108
     10.56467      5.64932     10.42527        -0.000408     -0.000567      0.000140
     10.40845      5.62975      0.05490         0.000291      0.000447     -0.000425
     10.39092      5.58426      5.18478        -0.000371      0.000404     -0.000149
      7.88157      8.31672      7.78726         0.000442     -0.000041      0.000068
     13.11530      8.40368      2.69885        -0.000119      0.000103     -0.000034
     13.06425      2.90310     13.14578        -0.000192     -0.000063      0.000049
      2.63427      2.71821      2.59884        -0.000038     -0.000073      0.000280
      7.86225      8.23547      2.54170        -0.000194     -0.000064      0.000171
      7.83833      2.89024      2.66309         0.000341      0.000125     -0.000037
     13.12999      8.33481      7.93625        -0.000237      0.000117      0.000355
     13.10247      8.39302     13.09410         0.000174     -0.000072     -0.000166
 -----------------------------------------------------------------------------------
    total drift:                               -0.002192      0.006195      0.001319
```

Strain 6 reversed is ε₆ = −1.5%.

```
point 1
DAV:  15    -0.741748747326E+03    0.23674E-05   -0.10237E-05  2312   0.104E-02
   1 F= -.74174875E+03 E0= -.74174875E+03  d E =-.761995E-22
  in kB      -0.56035    -0.23102    -0.42509     1.85326     0.03698    -0.03251
  largest force 22.5 meV/Å
point 2
DAV:  12    -0.741752978398E+03   -0.12601E-06   -0.37729E-06  1992   0.781E-03
   1 F= -.74175298E+03 E0= -.74175298E+03  d E =-.206794E-16
  in kB      -0.47134    -0.22119    -0.37976     1.29195     0.03860    -0.04408
  largest force 18.8 meV/Å
point 3
DAV:  17    -0.741743285074E+03    0.16641E-05   -0.53190E-06  1952   0.700E-03
   1 F= -.74174329E+03 E0= -.74174329E+03  d E =-.132461E-14
  in kB      -0.33473    -0.36103    -0.33710     0.59790     0.05334    -0.13803
  largest force 26.9 meV/Å
point 4
DAV:  17    -0.741752794726E+03    0.28271E-05   -0.10829E-05  2112   0.100E-02
   1 F= -.74175279E+03 E0= -.74175279E+03  d E =-.409362E-14
  in kB      -0.45541    -0.26447    -0.34542     1.16664     0.04733    -0.06388
  largest force 21.9 meV/Å
point 5
DAV:  14    -0.741753069747E+03   -0.17185E-06   -0.18060E-06  1600   0.703E-03
   1 F= -.74175307E+03 E0= -.74175307E+03  d E =-.705671E-14
  in kB      -0.46721    -0.23131    -0.35799     1.27199     0.04159    -0.04955
  largest force 4.4 meV/Å
point 6
DAV:  14    -0.741753238490E+03   -0.10715E-06   -0.90830E-07  1448   0.485E-03
   1 F= -.74175324E+03 E0= -.74175324E+03  d E =-.131062E-13
  in kB      -0.46622    -0.22608    -0.33624     1.29728     0.04295    -0.05653
  largest force 3.7 meV/Å
point 7
DAV:  15    -0.741753363737E+03   -0.29534E-05   -0.10954E-05  1944   0.883E-03
   1 F= -.74175336E+03 E0= -.74175336E+03  d E =-.181303E-13
  in kB      -0.46990    -0.22902    -0.33228     1.34240     0.04116    -0.07068
  largest force 14.0 meV/Å
point 8
DAV:  14    -0.741752676411E+03    0.38090E-06   -0.99024E-07  1600   0.452E-03
   1 F= -.74175268E+03 E0= -.74175268E+03  d E =-.266688E-13
  in kB      -0.45577    -0.24576    -0.32094     1.42467     0.05016    -0.10340
  largest force 9.5 meV/Å
point 9
DAV:  14    -0.741753400240E+03    0.14379E-05   -0.21282E-06  1816   0.699E-03
   1 F= -.74175340E+03 E0= -.74175340E+03  d E =-.225358E-13
  in kB      -0.46316    -0.22965    -0.33522     1.36109     0.04428    -0.07724
  largest force 6.5 meV/Å
point 10
DAV:  16    -0.741753497990E+03    0.18734E-05   -0.87293E-06  1912   0.648E-03
   1 F= -.74175350E+03 E0= -.74175350E+03  d E =-.316216E-13
  in kB      -0.46117    -0.24006    -0.33578     1.36105     0.03644    -0.08552
  largest force 4.5 meV/Å
point 11
DAV:  14    -0.741753364747E+03   -0.87275E-07   -0.16152E-06  1528   0.674E-03
   1 F= -.74175336E+03 E0= -.74175336E+03  d E =-.423259E-13
  in kB      -0.45444    -0.25415    -0.33674     1.35389     0.02450    -0.08805
  largest force 7.5 meV/Å
point 12
DAV:  14    -0.741752941566E+03    0.14364E-05   -0.23920E-05  2728   0.137E-02
   1 F= -.74175294E+03 E0= -.74175294E+03  d E =-.597951E-13
  in kB      -0.44772    -0.30024    -0.35012     1.34039     0.01114    -0.07553
  largest force 6.9 meV/Å
point 13
DAV:  14    -0.741753562078E+03    0.21500E-07   -0.36733E-06  1648   0.726E-03
   1 F= -.74175356E+03 E0= -.74175356E+03  d E =-.514028E-13
  in kB      -0.46040    -0.27009    -0.34042     1.34240     0.02373    -0.08447
  largest force 6.1 meV/Å
point 14
DAV:  17    -0.741753499026E+03   -0.16043E-05   -0.20210E-05  2696   0.101E-02
   1 F= -.74175350E+03 E0= -.74175350E+03  d E =-.151188E-25
  in kB      -0.49696    -0.27599    -0.37240     1.36136     0.03665    -0.08519
  largest force 4.0 meV/Å
point 15
DAV:  14    -0.741753687062E+03   -0.28314E-06   -0.29307E-06  1632   0.731E-03
   1 F= -.74175369E+03 E0= -.74175369E+03  d E =-.584546E-18
  in kB      -0.44864    -0.25516    -0.33791     1.30036     0.03838    -0.08791
  largest force 2.6 meV/Å
point 16
DAV:  14    -0.741753686735E+03   -0.17237E-07   -0.55584E-08  1416   0.123E-03
   1 F= -.74175369E+03 E0= -.74175369E+03  d E =-.121154E-15
  in kB      -0.44824    -0.25482    -0.33783     1.29961     0.03792    -0.08795
  largest force 2.0 meV/Å
```

The last point's cell, positions and forces are:

```
  volume of cell :     1794.55
      direct lattice vectors                 reciprocal lattice vectors
    10.451300100 -0.077908200  0.000673400     0.095348968 -0.044933861 -0.031779092
     5.136514600 10.899271300  0.000472900     0.000681550  0.091428064 -0.000134655
     5.224915600 -0.015827600 15.699048300    -0.000004110 -0.000000827  0.063699496

 POSITION                                       TOTAL-FORCE (eV/Angst)
 -----------------------------------------------------------------------------------
     18.23141     10.77433     13.13660         0.000261      0.000230     -0.000304
     13.10458      0.03852      7.81056        -0.000069      0.000279      0.000674
      7.76016     10.75760      2.48447         0.000336     -0.000088     -0.000175
     13.57384      8.09016     15.66706         0.000133      0.000328     -0.000127
     15.52703      8.17802     12.49848        -0.000513      0.000215      0.000257
      5.24525      8.15471      1.88647         0.000492     -0.000332      0.000104
      7.02430      8.22471      5.05548         0.000888     -0.000479     -0.000420
     15.49029      8.16964      8.57934        -0.000683      0.000124      0.000256
      8.40970      8.12771     10.50783        -0.000306     -0.000209     -0.000024
      7.79405      5.45469      2.63711         0.000245     -0.000415     -0.000558
      7.76059      5.44747     13.04099        -0.000369     -0.001019     -0.000494
      7.78562      5.37052      7.82525        -0.000359     -0.000387     -0.000062
      5.18912      2.76737      7.16007        -0.000258     -0.000251     -0.000117
     15.73521      2.68904     13.88802        -0.000167      0.000080      0.000062
      8.46899      2.72336      5.20598        -0.000812      0.000260     -0.000249
      7.08966      2.75032      0.16703        -0.000425     -0.000303      0.000397
      7.12047      2.64762     10.44800        -0.000099     -0.000072      0.000340
      5.31207      2.73864      3.37314         0.000427      0.000466     -0.000097
     12.94951     10.85023     13.14372        -0.000353      0.000119     -0.000614
     12.92808     10.83654      7.82453        -0.000074      0.000120      0.000105
      7.81232      0.11831      2.69693        -0.000048      0.000776      0.000057
     17.53656      8.10655     15.66584         0.000200     -0.000748     -0.000074
     10.42485      8.18066     13.65214         0.000581      0.000515      0.000298
     10.21933      8.16250      3.27842         0.000163      0.000003      0.000181
     13.68849      8.11418      5.42905         0.000291      0.000425      0.000372
     10.52242      8.12241      7.20923         0.000185     -0.000000     -0.000261
     12.38297      8.27617     10.49723         0.000873     -0.000699     -0.000140
     12.97906      5.40562      2.65375         0.000178     -0.000567     -0.000018
     12.98558      5.56658     13.03206         0.000023     -0.000080      0.000092
     13.00701      5.47680      7.98287         0.000682     -0.000270     -0.001281
     10.40537      2.66438      8.50379        -0.000200      0.000490      0.000194
     10.35799      2.72096     12.26590        -0.000028      0.000211     -0.000272
     12.33176      2.72380      5.31042         0.000053     -0.000175      0.000232
      8.62780      2.73127     15.59198         0.000064      0.000366      0.000040
     13.82671      2.69650     10.43625        -0.000258      0.000064      0.000231
     10.28243      2.69335      1.94853        -0.000319     -0.000186      0.000285
      7.81031      2.72322     13.04854         0.000133      0.000224      0.000058
     18.19769      8.07689     13.08690        -0.000359     -0.000046     -0.000131
      7.78925      2.67053      7.83276        -0.000002     -0.000237      0.000059
     13.03933      2.74527      7.88892        -0.000564      0.000422      0.000314
     10.40274      0.00976      5.37339        -0.000369      0.001537      0.001204
     10.41686     10.85815     15.67948        -0.000790      0.000933     -0.000703
     10.08682     -0.05873     10.48410        -0.000247      0.001154     -0.000559
     15.66790      5.44266     10.49627         0.000267     -0.001008      0.000071
     10.50173      5.50511     15.65395        -0.000501     -0.000875     -0.000372
      5.18643      5.45968      5.21813         0.000785     -0.001443      0.001014
      5.29928      0.00614      5.27162        -0.000860      0.001277      0.000580
     15.55394     10.79651     15.69084         0.000072      0.000507     -0.001374
     10.31073     10.85879     10.50360        -0.000278      0.001436      0.000741
     10.45512      5.50244     10.42000         0.000092     -0.001721     -0.000321
     10.31482      5.45858      0.07025         0.001206     -0.000988     -0.000422
     10.38791      5.41671      5.20881         0.000496     -0.001246      0.000571
      7.75126      8.19911      7.77757         0.000021      0.000240      0.000517
     12.99218      8.20801      2.69590        -0.000282      0.000133      0.000048
     13.02771      2.70777     13.13174         0.000155      0.000389     -0.000049
      2.59212      2.67614      2.58649         0.000423     -0.000121     -0.000407
      7.74101      8.11791      2.54421         0.000237      0.000204     -0.000178
      7.79993      2.77068      2.67222        -0.000119     -0.000147      0.000564
     12.99416      8.13869      7.94023         0.000002      0.000519      0.000185
     12.97915      8.19616     13.08907        -0.000251      0.000067     -0.000300
 -----------------------------------------------------------------------------------
    total drift:                               -0.000613      0.003273     -0.000294
```

### From the stresses to their changes

With a finite basis, VASP's normal stresses carry an offset, which its energies don't, and which falls as one over the volume. It can be read from any strain that changes the volume, provided that both its cells settled and stayed in the same state. Between the two signs, Simpson's rule gives the work per volume as (σ₊ + 4σ₀ + σ₋)·ε/3, and the excess of that over the rise in energy per volume, divided by the change in relative volume, is the offset.

| strain | work (MPa) | rise in energy (MPa) | change in relative volume | offset (GPa) |
| --- | --- | --- | --- | --- |
| 1 | 0.88 | 0.23 | 0.020 | 0.032 |
| 2 | 0.17 | -0.50 | 0.020 | 0.033 |
| 3 | 0.61 | 0.00 | 0.020 | 0.031 |

Their median, 0.032 GPa, times the unstrained volume over the cell's own, is taken off every normal stress from here on. The values span 0.002 GPa. That leaves the unstrained cell with a stress of 0.016 -0.013 0.003 -0.004 0.003 0.001 GPa.

Strain 1. Less the offset, the relaxed stress is 0.477 0.176 0.125 -0.005 0.003 0.001 GPa, and the opposite strain's -0.471 -0.214 -0.129 -0.006 0.005 0.001. Half their difference is 0.474 0.195 0.127 0.000 -0.001 0.000 GPa. From the first points, with the atoms clamped, it is 0.615 0.156 0.160 0.000 0.000 0.000 GPa. The atoms relaxed away from where the strain put them. Taking half the difference between the two signs, the root mean square and the largest shift of each element are, in mÅ: Cl 23.0 and 44.4; Ca 5.3 and 9.2; Rb 22.3 and 66.1; Sr 9.3 and 11.0; Cd 7.7 and 9.6.

Strain 2. Less the offset, the relaxed stress is 0.202 0.602 0.190 -0.006 0.004 0.001 GPa, and the opposite strain's -0.191 -0.693 -0.198 -0.003 0.002 0.002. Half their difference is 0.196 0.648 0.194 -0.001 0.001 -0.001 GPa. From the first points, with the atoms clamped, it is 0.151 0.689 0.147 0.000 0.000 0.000 GPa. The atoms relaxed away from where the strain put them. Taking half the difference between the two signs, the root mean square and the largest shift of each element are, in mÅ: Cl 11.2 and 16.5; Ca 4.8 and 5.8; Rb 8.8 and 16.0; Sr 4.0 and 5.0; Cd 4.3 and 5.1.

Strain 3. Less the offset, the relaxed stress is 0.136 0.173 0.466 -0.003 0.003 0.001 GPa, and the opposite strain's -0.118 -0.211 -0.489 -0.006 0.004 0.003. Half their difference is 0.127 0.192 0.477 0.001 0.000 -0.001 GPa. From the first points, with the atoms clamped, it is 0.161 0.151 0.617 0.001 0.000 0.000 GPa. The atoms relaxed away from where the strain put them. Taking half the difference between the two signs, the root mean square and the largest shift of each element are, in mÅ: Cl 18.1 and 33.2; Ca 2.6 and 4.4; Rb 20.1 and 60.6; Sr 5.0 and 6.7; Cd 6.3 and 8.0.

Strain 4. Less the offset, the relaxed stress is 0.016 -0.011 0.007 0.132 0.001 0.003 GPa, and the opposite strain's 0.015 -0.010 0.004 -0.139 0.004 0.001. Half their difference is 0.000 -0.001 0.001 0.136 -0.002 0.001 GPa. From the first points, with the atoms clamped, it is -0.002 -0.001 0.000 0.184 0.000 0.000 GPa. The atoms relaxed away from where the strain put them. Taking half the difference between the two signs, the root mean square and the largest shift of each element are, in mÅ: Cl 21.2 and 37.3; Ca 4.7 and 7.4; Rb 26.5 and 52.7; Sr 4.9 and 6.6; Cd 5.7 and 8.8.

Strain 5. Less the offset, the relaxed stress is 0.011 -0.011 0.001 -0.008 0.117 -0.001 GPa, and the opposite strain's 0.014 -0.016 0.002 -0.003 -0.114 0.004. Half their difference is -0.002 0.002 -0.001 -0.002 0.115 -0.002 GPa. From the first points, with the atoms clamped, it is 0.000 0.001 0.000 0.000 0.187 0.000 GPa. The atoms relaxed away from where the strain put them. Taking half the difference between the two signs, the root mean square and the largest shift of each element are, in mÅ: Cl 15.3 and 36.2; Ca 3.4 and 5.4; Rb 23.9 and 53.8; Sr 7.8 and 9.1; Cd 3.7 and 4.3.

Strain 6. Less the offset, the relaxed stress is 0.015 -0.013 0.001 -0.004 0.002 0.137 GPa, and the opposite strain's 0.012 -0.007 0.001 -0.004 0.009 -0.130. Half their difference is 0.001 -0.003 0.000 0.000 -0.003 0.133 GPa. From the first points, with the atoms clamped, it is -0.004 -0.003 -0.003 0.000 0.000 0.186 GPa. The atoms relaxed away from where the strain put them. Taking half the difference between the two signs, the root mean square and the largest shift of each element are, in mÅ: Cl 21.7 and 49.0; Ca 6.4 and 7.2; Rb 31.3 and 64.3; Sr 5.8 and 7.5; Cd 4.4 and 6.5.

### Checks

The energies give a second estimate of each strain's stiffness, ε·Cε/|ε|², which owes nothing to the stresses. It can be much noisier, since the number of plane waves changes in steps with the cell, and so is only a check against gross errors. The sag is the work done on a cell, by the trapezoid rule, less its rise in energy, as a mean over the two signs. It is near zero if the response is linear, and large if the atoms or electrons fell into another state.

| strain | stiffness from the stresses (GPa) | from the energies (GPa) | mean sag (meV/atom) | largest shift of an atom (mÅ) | largest stress that the fit misses (GPa) |
| --- | --- | --- | --- | --- | --- |
| 1 | 47.4 | 47.2 | 0.002 | 90.4 | 0.001 |
| 2 | 64.8 | 64.9 | -0.001 | 21.9 | 0.001 |
| 3 | 47.7 | 47.2 | 0.005 | 69.3 | 0.001 |
| 4 | 9.0 | 8.9 | 0.003 | 77.3 | 0.000 |
| 5 | 7.7 | 7.5 | 0.003 | 64.5 | 0.001 |
| 6 | 8.9 | 8.7 | 0.005 | 84.9 | 0.001 |

To test the k-mesh, strain 1's relaxed cells were calculated again on a 3×2×2 mesh, without relaxing further. Less the offset, the stress came out, in GPa, as:

```
strain 1          0.4774 0.1756 0.1278 -0.0050 0.0037 0.0014
strain 1 reversed -0.4706 -0.2148 -0.1259 -0.0056 0.0059 0.0006
```

Divided by the strain's smallest component, 1%, the change in half their difference moves a constant by at most 0.01 GPa.

To test the strain's size, strain 6 was repeated at half of it.

For ε₆ = 0.75%, the points were:

```
point 1
DAV:  17    -0.741760156341E+03   -0.10520E-05   -0.28939E-05  2952   0.139E-02
   1 F= -.74176016E+03 E0= -.74176016E+03  d E =-.144611E-16
  in kB      -0.47974    -0.18764    -0.35722    -0.93873     0.03559    -0.03252
  largest force 11.6 meV/Å
point 2
DAV:  10    -0.741761175689E+03   -0.10739E-05   -0.67038E-06  2104   0.992E-03
   1 F= -.74176118E+03 E0= -.74176118E+03  d E =-.234083E-14
  in kB      -0.46776    -0.18603    -0.35357    -0.66769     0.04223    -0.02725
  largest force 11.4 meV/Å
point 3
DAV:  19    -0.741748854209E+03    0.26823E-05   -0.18072E-05  2512   0.953E-03
   1 F= -.74174885E+03 E0= -.74174885E+03  d E =-.157938E-13
  in kB      -0.34920    -0.16609    -0.32667     0.10226     0.06418     0.01125
  largest force 36.2 meV/Å
point 4
DAV:  20    -0.741760877786E+03    0.63548E-07   -0.43212E-06  2016   0.646E-03
   1 F= -.74176088E+03 E0= -.74176088E+03  d E =-.215473E-13
  in kB      -0.50580    -0.23362    -0.38269    -0.55894     0.04236    -0.02015
  largest force 29.0 meV/Å
point 5
DAV:  14    -0.741761201972E+03    0.16193E-06   -0.16566E-06  1472   0.689E-03
   1 F= -.74176120E+03 E0= -.74176120E+03  d E =-.199920E-13
  in kB      -0.46853    -0.18597    -0.34812    -0.64368     0.04199    -0.02468
  largest force 10.9 meV/Å
point 6
DAV:  14    -0.741761129632E+03   -0.17841E-07   -0.11092E-06  1464   0.452E-03
   1 F= -.74176113E+03 E0= -.74176113E+03  d E =-.216796E-13
  in kB      -0.47404    -0.19042    -0.34116    -0.60969     0.04096    -0.02074
  largest force 4.0 meV/Å
point 7
DAV:  14    -0.741761136960E+03   -0.26768E-07   -0.18696E-07  1368   0.214E-03
   1 F= -.74176114E+03 E0= -.74176114E+03  d E =-.269828E-13
  in kB      -0.48168    -0.18797    -0.34946    -0.61393     0.04442    -0.01954
  largest force 4.2 meV/Å
point 8
DAV:  14    -0.741761174584E+03   -0.15738E-07   -0.22899E-07  1320   0.185E-03
   1 F= -.74176117E+03 E0= -.74176117E+03  d E =-.276959E-13
  in kB      -0.47774    -0.18656    -0.35286    -0.62212     0.04418    -0.01965
  largest force 3.8 meV/Å
point 9
DAV:  14    -0.741761193924E+03    0.17060E-06   -0.10437E-06  1448   0.457E-03
   1 F= -.74176119E+03 E0= -.74176119E+03  d E =-.281133E-13
  in kB      -0.47000    -0.18142    -0.36121    -0.66460     0.04634    -0.02332
  largest force 4.1 meV/Å
point 10
DAV:  14    -0.741761194262E+03   -0.15061E-08   -0.16347E-08  1320   0.730E-04
   1 F= -.74176119E+03 E0= -.74176119E+03  d E =-.293018E-13
  in kB      -0.46982    -0.18082    -0.36140    -0.66530     0.04626    -0.02351
  largest force 4.9 meV/Å
```

For ε₆ = −0.75%, the points were:

```
point 1
DAV:  15    -0.741760401297E+03    0.21321E-06   -0.62037E-06  2144   0.936E-03
   1 F= -.74176040E+03 E0= -.74176040E+03  d E =-.997090E-30
  in kB      -0.57986    -0.27991    -0.44873     0.92151     0.03619    -0.03237
  largest force 11.6 meV/Å
point 2
DAV:  10    -0.741761474484E+03   -0.85084E-06   -0.87319E-06  2248   0.954E-03
   1 F= -.74176147E+03 E0= -.74176147E+03  d E =-.111446E-21
  in kB      -0.46576    -0.19721    -0.36452     0.64562     0.03957    -0.03822
  largest force 8.1 meV/Å
point 3
DAV:  12    -0.741758386628E+03    0.29380E-05   -0.73731E-06  2128   0.695E-03
   1 F= -.74175839E+03 E0= -.74175839E+03  d E =-.416274E-17
  in kB      -0.41332    -0.25041    -0.37476     0.23090     0.05113    -0.07877
  largest force 31.7 meV/Å
point 4
DAV:   5    -0.741761349508E+03   -0.16603E-06   -0.24394E-06  1536   0.694E-03
   1 F= -.74176135E+03 E0= -.74176135E+03  d E =-.229692E-25
  in kB      -0.45935    -0.21092    -0.36243     0.54850     0.04315    -0.04745
  largest force 4.8 meV/Å
point 5
DAV:  14    -0.741761527195E+03   -0.29664E-07   -0.31434E-07  1440   0.306E-03
   1 F= -.74176153E+03 E0= -.74176153E+03  d E =-.996470E-18
  in kB      -0.46819    -0.20767    -0.35973     0.58691     0.04452    -0.04771
  largest force 4.1 meV/Å
point 6
DAV:  15    -0.741761465048E+03    0.17137E-05   -0.30894E-06  1536   0.667E-03
   1 F= -.74176147E+03 E0= -.74176147E+03  d E =-.101275E-14
  in kB      -0.48952    -0.19611    -0.36456     0.71077     0.05717    -0.05266
  largest force 9.4 meV/Å
point 7
DAV:  14    -0.741761663627E+03   -0.26314E-05   -0.21752E-05  2648   0.110E-02
   1 F= -.74176166E+03 E0= -.74176166E+03  d E =-.578094E-14
  in kB      -0.47576    -0.20310    -0.36341     0.64515     0.04514    -0.04878
  largest force 10.8 meV/Å
point 8
DAV:  14    -0.741761657290E+03    0.17447E-05   -0.18400E-05  2264   0.714E-03
   1 F= -.74176166E+03 E0= -.74176166E+03  d E =-.127497E-13
  in kB      -0.47414    -0.20471    -0.36295     0.65258     0.03616    -0.05160
  largest force 15.4 meV/Å
point 9
DAV:  21    -0.741757873279E+03    0.92231E-06   -0.20620E-05  2288   0.898E-03
   1 F= -.74175787E+03 E0= -.74175787E+03  d E =-.393254E-13
  in kB      -0.45050    -0.26086    -0.35096     0.66560    -0.03985    -0.04464
  largest force 36.4 meV/Å
point 10
DAV:  14    -0.741761401221E+03   -0.65389E-07   -0.13911E-05  2448   0.105E-02
   1 F= -.74176140E+03 E0= -.74176140E+03  d E =-.269240E-13
  in kB      -0.48663    -0.21898    -0.37081     0.66416     0.00950    -0.05571
  largest force 27.4 meV/Å
point 11
DAV:  15    -0.741761636975E+03    0.11372E-06   -0.14488E-06  1576   0.387E-03
   1 F= -.74176164E+03 E0= -.74176164E+03  d E =-.241455E-13
  in kB      -0.47587    -0.20478    -0.36164     0.65873     0.03031    -0.05367
  largest force 5.6 meV/Å
point 12
DAV:  19    -0.741761527756E+03    0.23389E-06   -0.77530E-06  2216   0.775E-03
   1 F= -.74176153E+03 E0= -.74176153E+03  d E =-.302351E-25
  in kB      -0.46672    -0.20683    -0.35802     0.58692     0.04474    -0.04782
  largest force 3.5 meV/Å
point 13
DAV:  14    -0.741761656026E+03    0.39960E-07   -0.64606E-07  1464   0.434E-03
   1 F= -.74176166E+03 E0= -.74176166E+03  d E =-.336078E-18
  in kB      -0.47351    -0.19974    -0.35895     0.66372     0.04443    -0.04988
  largest force 1.8 meV/Å
point 14
DAV:  14    -0.741761655948E+03   -0.35870E-08   -0.43132E-08  1416   0.928E-04
   1 F= -.74176166E+03 E0= -.74176166E+03  d E =-.222934E-15
  in kB      -0.47375    -0.20002    -0.35927     0.66339     0.04443    -0.04992
  largest force 1.5 meV/Å
```

Less the offset, the relaxed stress is 0.015 -0.014 0.004 -0.005 0.002 0.067 GPa, and the opposite strain's 0.015 -0.012 0.004 -0.004 0.005 -0.066. Half their difference is 0.000 -0.001 0.000 0.000 -0.001 0.066 GPa. Doubled, that is 0.000 -0.002 0.000 0.000 -0.003 0.133 GPa, against the whole strain's 0.001 -0.003 0.000 0.000 -0.003 0.133. The difference has a part of 0.0002 GPa that is common to the three normal stresses, and at most 0.0017 GPa besides. The first is read as noise in the pressure, which any strain would have, and over a normal strain of 1% it is 0.02 GPa in a constant. The second holds noise as well as any curvature, and over the whole strain's smallest component, 1.5%, it is 0.11 GPa.

### The tensor

A least-squares fit of a tensor with the crystal's symmetry to all these stresses has 15 to spare. It leaves at most 0.09 GPa unexplained in a constant, and a standard deviation of 0.06 GPa. With the atoms relaxed it is, in GPa:

```
    47.4     19.6     12.7      0.0     -0.1      0.1
    19.6     64.8     19.3     -0.1      0.1     -0.2
    12.7     19.3     47.7      0.1      0.0      0.0
     0.0     -0.1      0.1      9.0     -0.1      0.0
    -0.1      0.1      0.0     -0.1      7.7     -0.2
     0.1     -0.2      0.0      0.0     -0.2      8.9
```

With the atoms clamped it is:

```
    61.5     15.3     16.1     -0.1      0.0     -0.2
    15.3     68.9     14.9     -0.1      0.0     -0.1
    16.1     14.9     61.7      0.0      0.0     -0.1
    -0.1     -0.1      0.0     12.3      0.0      0.0
     0.0      0.0      0.0      0.0     12.5      0.0
    -0.2     -0.1     -0.1      0.0      0.0     12.4
```

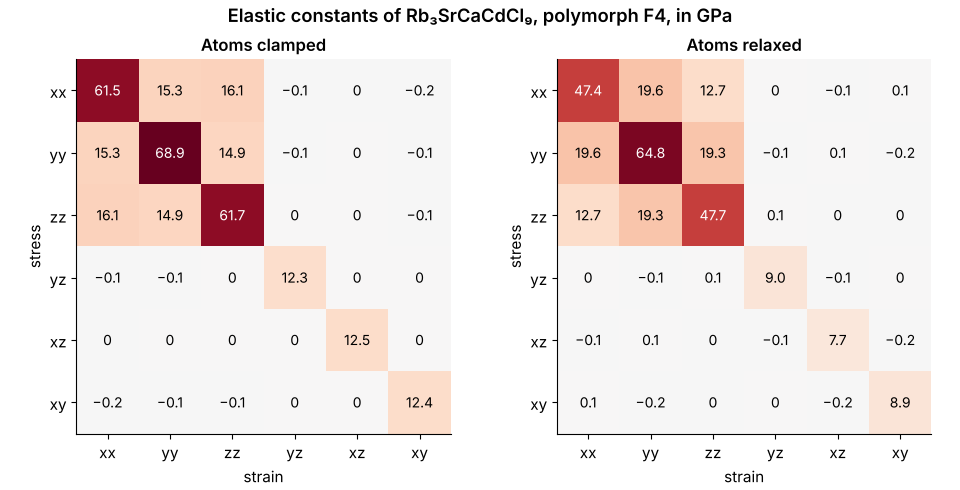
The elastic constants of polymorph F4 in GPa, with the atoms carried along by the strain (left) and after they relax (right). The atoms' own relaxation lowers the six diagonal constants by 6 to 38%.

The error bar of a constant is taken as the root of the summed squares of the fit's scatter, the change with the mesh and the change with the size of the strain, which is √(0.06² + 0.01² + 0.11²) = 0.13 GPa. A constant with an index of 1, 2 or 3 also has the noise in the pressure, which makes √(0.13² + 0.02²) = 0.13 GPa. It covers those alone, as far as the runs here test them. It leaves out the cutoff, the Fourier grids, the limit on forces, the stress left in the unstrained cell, the functional's error and the effect of temperature.

A crystal is mechanically stable if every strain costs energy, which needs all six eigenvalues to be positive in Kelvin's form, where each shear's row and column is multiplied by √2. They are 15.3, 17.8, 18.1, 34.7, 35.2 and 90.1 GPa. It is mechanically stable, since the tensor's least eigenvalue is 15.3 GPa, for a strain in the proportions ε₄ = 0.09, ε₅ = 1, ε₆ = 0.15. This tests uniform strains only. The atoms relax within each strained cell's own size and symmetry, so an unstable vibration need not show.

### A polycrystal's moduli

The compliance is the tensor's inverse. In 1/TPa it is:

```
   24.78    -6.28    -4.05    -0.07     0.44    -0.34
   -6.28    19.14    -6.07     0.24    -0.43     0.37
   -4.05    -6.07    24.48    -0.30     0.15     0.01
   -0.07     0.24    -0.30   110.56     1.87    -0.15
    0.44    -0.43     0.15     1.87   130.05     2.75
   -0.34     0.37     0.01    -0.15     2.75   112.48
```

Voigt's bound gives every grain the same strain. With A = C₁₁ + C₂₂ + C₃₃ = 159.9, B = C₁₂ + C₁₃ + C₂₃ = 51.6 and D = C₄₄ + C₅₅ + C₆₆ = 25.6 GPa, the bulk modulus is (A + 2B)/9 = 29.2 GPa and the shear modulus (A − B + 3D)/15 = 12.4 GPa. Reuss's bound gives every grain the same stress. The same sums of the compliance are A′ = 68.40, B′ = -16.40 and D′ = 353.08 per TPa, so the bulk modulus is 1/(A′ + 2B′) = 28.1 GPa and the shear modulus 15/(4A′ − 4B′ + 3D′) = 10.7 GPa.

Hill's means of the two bounds are K = 28.7 GPa and G = 11.5 GPa. Young's modulus is then 9KG/(3K + G) = 30.5 GPa, and Poisson's ratio (3K − 2G)/(6K + 2G) = 0.323. The universal index of anisotropy comes from the ratios of the bounds, as 5 × 12.352/10.726 + 29.233/28.094 − 6 = 0.80, where an isotropic solid has 0.

Pugh's ratio K/G is 2.48. The larger it is, the more easily the crystal shears for its resistance to compression.

### How it depends on direction

Written with four indices, C_ijkl is the entry of Voigt's matrix, and S_ijkl is that of the compliance above, halved for each of its two pairs of indices that is a shear. Along a unit vector n, Young's modulus is 1/(S_ijkl n_i n_j n_k n_l), and the linear compressibility, by which a pressure shortens that direction, is S_ijkk n_i n_j. The shear modulus and Poisson's ratio also depend on a second direction at right angles, so the table has their ranges. The squares of the three sound speeds are the eigenvalues of C_ijkl n_j n_l over the density. The directions are those of the conventional cell.

| direction | Young's modulus (GPa) | linear compressibility (1/TPa) | shear modulus (GPa) | Poisson's ratio | sound speeds (km/s) |
| --- | --- | --- | --- | --- | --- |
| [1 0 0] | 40.4 | 14.45 | 7.7 to 8.9 | 0.16 to 0.25 | 1.59, 1.72, 3.96 |
| [0 1 0] | 34.7 | 8.23 | 8.6 to 12.8 | 0.20 to 0.52 | 1.70, 2.09, 4.35 |
| [0 0 1] | 32.3 | 14.32 | 9.0 to 9.7 | 0.19 to 0.35 | 1.73, 1.87, 3.86 |
| [1 1 0] | 28.4 | 11.96 | 8.0 to 15.7 | 0.13 to 0.53 | 1.63, 2.38, 3.86 |
| [1 −1 0] | 35.1 | 8.20 | 8.9 to 12.6 | 0.20 to 0.51 | 1.72, 2.07, 4.37 |
| [1 0 1] | 23.5 | 14.32 | 9.0 to 17.4 | 0.14 to 0.52 | 1.72, 2.40, 3.55 |
| [1 0 −1] | 32.1 | 14.41 | 9.0 to 9.7 | 0.20 to 0.34 | 1.73, 1.86, 3.85 |
| [0 1 1] | 23.6 | 12.48 | 11.4 to 14.2 | 0.28 to 0.42 | 2.06, 2.28, 3.66 |
| [0 1 −1] | 28.8 | 11.82 | 7.9 to 16.0 | 0.14 to 0.52 | 1.62, 2.39, 3.87 |
| [1 1 1] | 23.5 | 13.26 | 10.6 to 14.5 | 0.25 to 0.44 | 2.01, 2.27, 3.60 |
| [1 1 −1] | 23.2 | 12.48 | 11.1 to 14.2 | 0.29 to 0.42 | 2.04, 2.28, 3.66 |
| [1 −1 1] | 23.7 | 12.36 | 11.0 to 14.2 | 0.30 to 0.41 | 2.04, 2.29, 3.67 |
| [1 −1 −1] | 28.7 | 11.95 | 8.2 to 16.1 | 0.14 to 0.52 | 1.65, 2.40, 3.86 |

Over all directions, given as Cartesian unit vectors, Young's modulus runs from 22.2 GPa along (0.64, 0.43, 0.63) to 52.2 GPa along (-0.01, 1.00, 0.00), and the linear compressibility runs from 6.79 per TPa along (0.00, 1.00, 0.01) to 14.50 per TPa along (0.87, 0.00, 0.50). The shear modulus runs from 7.7 to 17.9 GPa, and Poisson's ratio from 0.13 to 0.57.

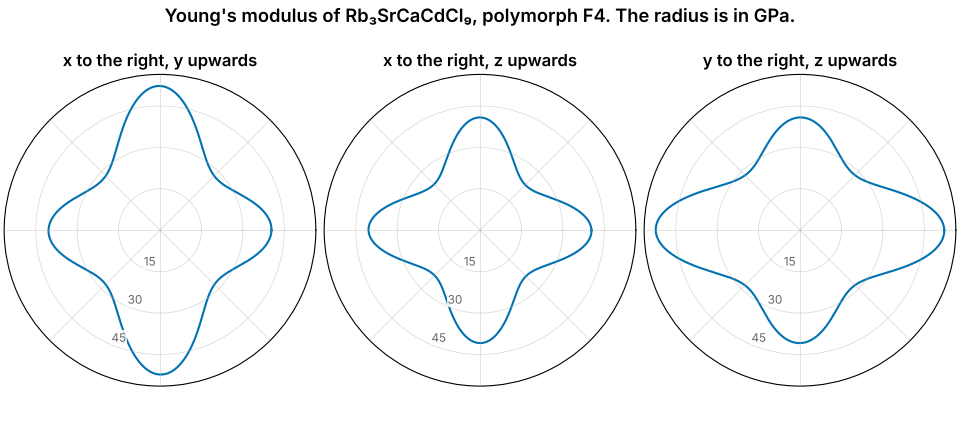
Young's modulus of polymorph F4 along each direction in the three Cartesian planes. An isotropic solid would give three equal circles. Over all directions, in these planes or not, it runs from 22.2 to 52.2 GPa.

### Sound and the Debye temperature

With the standard atomic masses, the cell's 3262.26 u in 1794.65 Å³ make a density ρ of 3.018 g/cm³. In a polycrystal the longitudinal speed is √((K + 4G/3)/ρ) = 3.820 km/s and the transverse √(G/ρ) = 1.955 km/s. With these as v_l and v_t, Debye's mean speed is v = [(2/v_t³ + 1/v_l³)/3]^(−1/3) = 2.190 km/s. Averaging the single crystal's own 1/v³ over directions gives 2.158 km/s instead. With 60 atoms in the cell, Debye's wave number is k_D = (6π² N/V)^(1/3) = 1.2557 per Å, and the Debye temperature is ħ k_D v/k_B = 210 K. It governs the lattice's heat capacity at low temperatures, and ignores the optical branches.

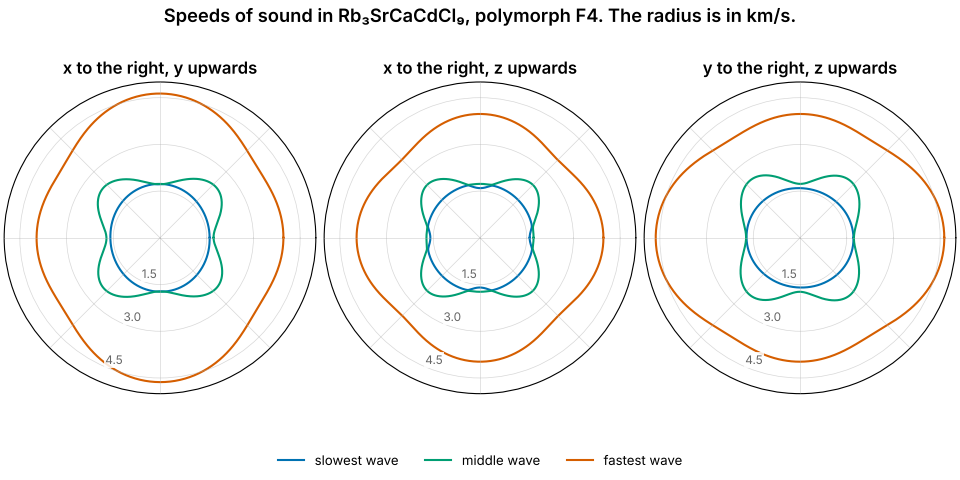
The phase speeds of the three sound waves of polymorph F4 along each direction in the three Cartesian planes. In these planes the slowest falls to 1.59 km/s, and the fastest reaches 4.63 km/s.

For error bars, the working above was repeated on 1,000 tensors. In each, every independent constant was shifted by a Gaussian draw with a standard deviation of 0.13 GPa. The noise in the pressure, 0.02 GPa, was drawn once for all the constants whose indices are both at most 3, and separately for each that has one such index. Half the range that holds the middle 68% of the results gives K = 28.7 ± 0.1 GPa, G = 11.5 ± 0.1 GPa, a Young's modulus of 30.5 ± 0.1 GPa, a Poisson's ratio of 0.323 ± 0.001, a longitudinal speed of 3.820 ± 0.004 km/s, a transverse speed of 1.955 ± 0.005 km/s and a Debye temperature of 210 ± 1 K. These leave out the uncertainty of Hill's mean itself, which the bounds put within ±0.6 GPa for K and ±0.8 GPa for G.

### Films

A film that is held to a substrate has an equal strain e in its plane and no stress on its faces. Its energy per volume is M e², where M is the plane's biaxial modulus, and its strain along the normal is proportional to e. The tensor gives these for the low-index planes:

| plane | biaxial modulus (GPa) | normal strain over e | energy at a misfit of 2% (meV/atom) |
| --- | --- | --- | --- |
| (1 0 0) | 44.7 | -1.00 | 3.3 |
| (0 1 0) | 48.6 | -0.60 | 3.6 |
| (0 0 1) | 64.9 | -0.67 | 4.8 |
| (1 1 0) | 43.9 | -1.03 | 3.3 |
| (1 0 1) | 44.0 | -1.02 | 3.3 |
| (1 0 −1) | 41.8 | -1.14 | 3.1 |
| (1 −1 0) | 40.3 | -0.94 | 3.0 |
| (0 1 1) | 41.3 | -0.90 | 3.1 |
| (0 1 −1) | 41.1 | -0.90 | 3.1 |
| (1 1 1) | 44.9 | -1.00 | 3.4 |
| (1 1 −1) | 40.7 | -1.17 | 3.0 |
| (1 −1 1) | 39.6 | -0.95 | 3.0 |
| (1 −1 −1) | 37.4 | -1.07 | 2.8 |

### How far to trust it

These are the constants of a perfect crystal at 0 K without vibrations. Warming usually softens a crystal, and pores soften a polycrystal much more. No error bar here covers the functional's own error. The cell has no centre of inversion, so a strain may polarise it. These constants are at zero electric field, and the sound speeds leave out the stiffening that such a polarisation would bring.

## Compression and biaxial strain of Rb3SrCaCdCl9, polymorph F4

The elastic constants hold for small strains. These calculations go further, to see how the crystal stiffens under pressure, which of its bonds give way, and what it would cost to hold it to a substrate. They also follow its gap.

This polymorph has several orderings, and the values are for one of them: F4-294, 60 atoms in P1, standing for 46% of the weight at 300 K.

### The set-up

The settings and the unstrained structure are those of the elastic constants: VASP with plane waves up to 600 eV and r²SCAN+rVV10, in a cell of 60 atoms with a 2×2×1 k-mesh. There is no spin polarisation or spin–orbit coupling. Normal stresses first have the finite basis's offset taken off, which the strained cells put at 0.032 GPa, with tension positive, times the unstrained volume over the cell's own. The unstrained cell keeps a stress of 0.016 -0.013 0.003 -0.004 0.003 0.001 GPa, with tension positive and in the order xx, yy, zz, yz, xz, xy. All pressures, stresses and energies here are counted from the unstrained cell's. A gap is the least over the k-mesh and the two k-points at which an earlier k-mesh had its band edges, so an edge that moved elsewhere, or to another k-point that was equivalent before the strain, would be missed. The k-points are in the calculated cell's reciprocal vectors. A relaxation starts from a guess in the open learned potential PET-OMat, as far as that stays near the start, and DFT takes it to forces under 10 meV/Å, or 20 after eight points. One that doesn't get there may end by repeating its best geometry. For each point the listings have VASP's last cycle, its energy in eV and its stress, and then the largest force. The stress is in kbar, in the order xx, yy, zz, xy, yz, zx, and is positive in compression, so a tenth of the mean of the first three is a pressure in GPa. The unstrained cell's last point was:

```
DAV:  14    -0.741764147603E+03   -0.15425E-08   -0.16904E-08  1380   0.633E-04
   1 F= -.74176415E+03 E0= -.74176415E+03  d E =-.255343E-13
  in kB      -0.47961    -0.18950    -0.35497    -0.00874     0.03564    -0.03190
```

The levels, in eV, are:

```
on the mesh  k = 0.5000 0.5000 0.0000  highest filled -0.2723  lowest empty 4.7412
on the mesh  k = 0.0000 0.0000 0.0000  highest filled -0.3403  lowest empty 4.4295
at an edge   k = 0.3333 0.5000 0.0000  highest filled -0.2916  lowest empty 4.6943
at an edge   k = 0.0000 0.0000 0.0000  highest filled -0.3403  lowest empty 4.4294
```

The gap is 4.4294 − (-0.2723) = 4.7017 eV.

### Under pressure

At each pressure the cell and the atoms relax to the least enthalpy, E + PV. The cell keeps its atoms and whatever symmetry it has, so a transition that needs a larger or less symmetric one would not show. Space groups are those found within 0.01 Å.

At a target of 0.50 GPa the points were:

```
point 1
DAV:  17    -0.741722919415E+03    0.24189E-05   -0.30452E-06  1952   0.757E-03
   1 F= -.74172292E+03 E0= -.74172292E+03  d E =-.129807E-31
  in kB       4.25141     4.58404     4.37076    -0.01807     0.03871    -0.02825
  largest force 4.3 meV/Å
point 2
DAV:   9    -0.741719259719E+03   -0.74381E-06   -0.28025E-06  1816   0.801E-03
   1 F= -.74171926E+03 E0= -.74171926E+03  d E =-.113240E-26
  in kB       4.33244     4.66038     4.43055    -0.02380     0.05185    -0.02488
  largest force 5.5 meV/Å
point 3
DAV:   8    -0.741714171502E+03   -0.27197E-05   -0.53407E-06  1912   0.887E-03
   1 F= -.74171417E+03 E0= -.74171417E+03  d E =-.778773E-25
  in kB       4.72694     5.01988     4.85009    -0.00537     0.02878    -0.03056
  largest force 3.6 meV/Å
point 4
DAV:   8    -0.741717252160E+03    0.13696E-06   -0.17564E-06  1504   0.667E-03
   1 F= -.74171725E+03 E0= -.74171725E+03  d E =-.211830E-23
  in kB       4.62587     4.87733     4.77990     0.00345     0.02727    -0.04027
  largest force 4.2 meV/Å
point 5
DAV:  14    -0.741727070524E+03    0.16151E-05   -0.28150E-06  1728   0.785E-03
   1 F= -.74172707E+03 E0= -.74172707E+03  d E =-.423460E-21
  in kB       3.90852     4.30206     3.99922    -0.03727     0.05008    -0.01916
  largest force 8.2 meV/Å
point 6
DAV:  14    -0.741719391643E+03   -0.41372E-06   -0.19868E-06  1568   0.723E-03
   1 F= -.74171939E+03 E0= -.74171939E+03  d E =-.247755E-21
  in kB       4.49939     4.78357     4.62431    -0.00834     0.03519    -0.03371
  largest force 4.1 meV/Å
```

The last point's cell, positions and forces are:

```
  volume of cell :     1764.46
      direct lattice vectors                 reciprocal lattice vectors
    10.380058365  0.000116496  0.000418874     0.096340377 -0.045795822 -0.031996001
     5.182601196 10.902498328  0.000152547    -0.000001024  0.091722585 -0.000133936
     5.189095744  0.022825470 15.591764951    -0.000002588  0.000000333  0.064137282

 POSITION                                       TOTAL-FORCE (eV/Angst)
 -----------------------------------------------------------------------------------
     18.15306     10.87736     13.05085         0.000466     -0.001247      0.000618
     13.00893      0.13331      7.74018         0.000026     -0.001060     -0.000437
      7.75009     10.78413      2.53217         0.000704     -0.000832     -0.000547
     13.57057      8.21930     15.56278         0.000442      0.000070      0.000859
     15.48710      8.25363     12.40028        -0.000857      0.000516      0.001889
      5.26817      8.17657      1.84674        -0.000067      0.000295      0.001226
      7.02393      8.19466      5.02156         0.000400      0.000418     -0.000646
     15.45349      8.23728      8.55435        -0.000577      0.000201     -0.001611
      8.44799      8.19658     10.43472         0.000535     -0.001391      0.000109
      7.78151      5.49371      2.59163         0.000640      0.000620     -0.000386
      7.76113      5.48716     12.94506        -0.000475      0.000443      0.001644
      7.76909      5.40710      7.78456        -0.001165      0.001584     -0.000919
      5.17349      2.77942      7.10633         0.000177      0.000023     -0.000952
     15.64561      2.80512     13.80532        -0.000480     -0.000279      0.001462
      8.44080      2.77456      5.17120        -0.000501      0.000588     -0.001346
      7.02315      2.78286      0.16881         0.000631     -0.000351      0.001085
      7.05987      2.70455     10.37448        -0.000387     -0.000564     -0.000191
      5.29454      2.76724      3.37576         0.000276     -0.000142     -0.001124
     12.93982     10.91677     13.02136        -0.000587     -0.001214      0.000920
     12.92863     10.89647      7.80120        -0.000219     -0.001248     -0.000994
      7.78508      0.17668      2.65640         0.000288     -0.001109      0.000370
     17.47283      8.18410     15.55890        -0.001544      0.000815      0.000879
     10.41450      8.24377     13.58461         0.000556      0.000237     -0.000479
     10.21125      8.21831      3.27131         0.000388      0.000844     -0.000823
     13.68535      8.23111      5.39509        -0.001126     -0.000114     -0.000947
     10.51609      8.17618      7.13899         0.000150      0.000167      0.000395
     12.33973      8.29594     10.42956         0.000710     -0.000462     -0.000001
     12.94928      5.48663      2.63979         0.000232      0.000737     -0.001104
     12.94971      5.64473     12.98124         0.000066      0.001159      0.000524
     12.97645      5.55298      7.89863         0.000935      0.001460     -0.000345
     10.35616      2.73979      8.47160        -0.000147      0.000194     -0.000388
     10.30591      2.79296     12.16594        -0.000847      0.000018      0.001056
     12.23394      2.82027      5.27300        -0.000339     -0.000296     -0.001276
      8.58481      2.77178     15.48375        -0.000461     -0.000516      0.000960
     13.74491      2.79066     10.36660        -0.000103      0.000754     -0.000033
     10.23402      2.76989      1.91455        -0.000080      0.000254      0.000658
      7.77347      2.77020     12.94962        -0.000923     -0.000811      0.001061
     18.13983      8.18674     12.99309        -0.000015      0.000064      0.000701
      7.76136      2.71478      7.78398        -0.000460      0.000349     -0.000617
     12.96597      2.83255      7.82866         0.000343      0.000285     -0.000745
     10.36772      0.08458      5.25825        -0.001628     -0.000197      0.001070
     10.43344     10.91357     15.57838        -0.001233      0.000298      0.000076
     10.09492      0.01802     10.41507         0.004049      0.000054     -0.000251
     15.57139      5.52851     10.43533        -0.000917      0.000107      0.000206
     10.40941      5.55774     15.54759         0.000875      0.000615     -0.000520
      5.17340      5.47289      5.21192         0.002402     -0.000831      0.000004
      5.28851      0.04057      5.24489        -0.001818     -0.000677     -0.000299
     15.54810     10.88121     15.57152        -0.001351     -0.000604     -0.001733
     10.34221     10.90660     10.40777         0.001973     -0.000011     -0.000295
     10.42767      5.55354     10.34448        -0.001776      0.000749     -0.000334
     10.29062      5.52854      0.05407         0.001524      0.000705     -0.000065
     10.31048      5.48296      5.16480         0.002454     -0.000370      0.001737
      7.76079      8.22697      7.72472        -0.000503     -0.000145     -0.000486
     12.96681      8.27899      2.68194        -0.000374      0.000222      0.000399
     12.95382      2.79896     13.05149         0.000194      0.000216      0.000482
      2.59555      2.68868      2.57391        -0.000253     -0.000180     -0.000681
      7.74681      8.14718      2.52219        -0.000232     -0.000155     -0.000081
      7.76536      2.82425      2.65082        -0.000201     -0.000026      0.000216
     12.97395      8.21078      7.89080         0.000268     -0.000267      0.000368
     12.95168      8.27051     13.00118        -0.000058      0.000038     -0.000321
 -----------------------------------------------------------------------------------
    total drift:                                0.003108      0.006299      0.002697
```

The levels, in eV, are:

```
on the mesh  k = 0.5000 0.5000 0.0000  highest filled -0.1381  lowest empty 4.9264
on the mesh  k = 0.0000 0.0000 0.0000  highest filled -0.2172  lowest empty 4.6115
at an edge   k = 0.3333 0.5000 0.0000  highest filled -0.1598  lowest empty 4.8788
at an edge   k = 0.0000 0.0000 0.0000  highest filled -0.2172  lowest empty 4.6114
```

The gap is 4.6114 − (-0.1381) = 4.7495 eV.

At a target of 1.50 GPa the points were:

```
point 1
DAV:  15    -0.741422955602E+03   -0.53605E-06   -0.71938E-06  2160   0.817E-03
   1 F= -.74142296E+03 E0= -.74142296E+03  d E =-.720625E-35
  in kB      13.67969    14.05769    13.80198    -0.03614     0.03152    -0.02827
  largest force 13.5 meV/Å
point 2
DAV:  11    -0.741395046493E+03   -0.31920E-06   -0.38220E-06  1952   0.741E-03
   1 F= -.74139505E+03 E0= -.74139505E+03  d E =-.943448E-11
  in kB      14.57514    14.84544    14.69226    -0.02261     0.02975    -0.03163
  largest force 5.5 meV/Å
```

The last point's cell, positions and forces are:

```
  volume of cell :     1711.46
      direct lattice vectors                 reciprocal lattice vectors
    10.254780032  0.000132012 -0.000349781     0.097514989 -0.046082312 -0.032376277
     5.120054571 10.834439177  0.000187150    -0.000001193  0.092298837 -0.000139209
     5.125320569  0.023299039 15.403930071     0.000002214 -0.000002168  0.064917764

 POSITION                                       TOTAL-FORCE (eV/Angst)
 -----------------------------------------------------------------------------------
     17.90835     10.81505     12.86466         0.001742      0.000729     -0.000008
     12.82560      0.12898      7.67427         0.000063      0.000375      0.000146
      7.66296     10.71732      2.51121        -0.000648      0.000276     -0.000629
     13.44468      8.17378     15.37188        -0.000690     -0.000351     -0.000570
     15.30223      8.19718     12.22478        -0.000637     -0.002091     -0.000068
      5.20231      8.13055      1.78119         0.000874     -0.000205     -0.000246
      6.90607      8.14964      4.95444         0.000333      0.000314     -0.000226
     15.27068      8.18051      8.49325        -0.001368     -0.000905      0.000565
      8.37050      8.14494     10.30625         0.000126     -0.000240     -0.000007
      7.67640      5.45845      2.55886        -0.000767     -0.001381     -0.000527
      7.66729      5.45492     12.80736        -0.000893     -0.000685      0.000094
      7.66087      5.37048      7.68462        -0.000352     -0.000510      0.000538
      5.10596      2.73907      6.99163        -0.000262     -0.000518      0.000246
     15.45355      2.78983     13.66243        -0.000649     -0.000989     -0.000029
      8.37126      2.76154      5.11314        -0.000132     -0.000288     -0.000438
      6.91158      2.75424      0.17035         0.001217     -0.001595     -0.000068
      6.93588      2.71112     10.24578        -0.000533     -0.000156      0.000393
      5.22867      2.73553      3.36622         0.000603     -0.000108      0.000124
      7.66897      0.02290     12.85182         0.000287      0.000146     -0.000152
     12.77711     10.82699      7.71754        -0.000000      0.000274      0.000885
      7.70745      0.17375      2.62593        -0.000833      0.001866      0.000253
     17.23745      8.15138     15.37552        -0.000335      0.000093     -0.000578
     10.28207      8.21050     13.45145         0.000915      0.002320      0.000199
     10.09149      8.15608      3.26124        -0.000971     -0.000535     -0.000689
     13.55080      8.17376      5.33767         0.000674      0.000006      0.001764
     10.38582      8.11992      7.02364         0.001575      0.001252     -0.000058
     12.14754      8.22664     10.30792        -0.000190     -0.000307     -0.000198
     12.81285      5.45162      2.59527        -0.001125     -0.001291     -0.000231
     12.78674      5.60988     12.83079         0.000160     -0.000262      0.000244
     12.82593      5.51351      7.78920        -0.000305     -0.000077     -0.000364
     10.22840      2.73103      8.38779         0.000455      0.001090      0.000331
     10.17826      2.79127     11.98397         0.000297      0.001372      0.000025
     12.06387      2.79334      5.20556        -0.000053     -0.000252      0.000001
      8.50415      2.75355     15.29038         0.000110      0.000684     -0.000103
     13.59715      2.77190     10.24327        -0.000491     -0.001051     -0.000101
     10.11413      2.76593      1.86292        -0.000993      0.000037     -0.000347
      7.67602      2.75206     12.78598        -0.000754      0.000116      0.000551
     17.91973      8.13711     12.83661        -0.000283      0.000354     -0.000519
      7.66326      2.69231      7.69016        -0.000477     -0.000369     -0.000829
     12.80806      2.81517      7.73356         0.000757      0.000187     -0.000512
     10.23960      0.08131      5.19709         0.001609      0.000783     -0.000704
      5.15988      0.02724     15.39874         0.002288      0.001468      0.000772
     10.06880      0.02540     10.29094        -0.001075      0.003427     -0.000371
     15.37844      5.49366     10.31869         0.003848     -0.003883     -0.000289
     10.27160      5.51965     15.34991         0.000513      0.000252     -0.000094
      5.10993      5.43176      5.15417        -0.002167      0.000015      0.001780
      5.19784      0.02314      5.17497         0.000513      0.001751     -0.000247
     15.36015     10.82161     15.39237         0.001076      0.000782     -0.000734
     10.21951     10.84276     10.28772        -0.002480      0.001787     -0.000209
     10.28899      5.51478     10.20520         0.002688     -0.004618     -0.000652
     10.18595      5.49943      0.04318        -0.000405     -0.000644     -0.000750
     10.19964      5.44654      5.10832        -0.000783     -0.001149      0.000495
      7.66186      8.17058      7.62504        -0.000838      0.000552      0.000778
     12.81680      8.22780      2.65739         0.000075      0.000036      0.000680
     12.79026      2.78844     12.89768         0.000376      0.000674      0.001539
      2.56687      2.66944      2.53734         0.000460      0.000298      0.000195
      7.65379      8.09230      2.48273         0.000073      0.000093     -0.000556
      7.67329      2.80990      2.62509         0.000129      0.000889      0.000304
     12.81705      8.16159      7.80663        -0.001441     -0.000302     -0.000065
     12.79285      8.22629     12.84370        -0.000906      0.000466     -0.000736
 -----------------------------------------------------------------------------------
    total drift:                               -0.000321      0.006136      0.002148
```

The levels, in eV, are:

```
on the mesh  k = 0.5000 0.5000 0.0000  highest filled 0.1131  lowest empty 5.2715
on the mesh  k = 0.0000 0.0000 0.0000  highest filled 0.0166  lowest empty 4.9506
at an edge   k = 0.3333 0.5000 0.0000  highest filled 0.0885  lowest empty 5.2224
at an edge   k = 0.0000 0.0000 0.0000  highest filled 0.0165  lowest empty 4.9506
```

The gap is 4.9506 − 0.1131 = 4.8375 eV.

At a target of 2.00 GPa the points were:

```
point 1
DAV:  18    -0.741184476302E+03    0.79868E-06   -0.14929E-06  1816   0.591E-03
   1 F= -.74118448E+03 E0= -.74118448E+03  d E =-.148347E-36
  in kB      18.58601    19.00923    18.71869    -0.04098     0.02829    -0.03275
  largest force 16.6 meV/Å
point 2
DAV:  11    -0.741147977958E+03   -0.10661E-05   -0.68056E-06  2208   0.965E-03
   1 F= -.74114798E+03 E0= -.74114798E+03  d E =-.168921E-34
  in kB      19.53103    19.79898    19.64626    -0.02077     0.02868    -0.03371
  largest force 2.8 meV/Å
```

The last point's cell, positions and forces are:

```
  volume of cell :     1688.74
      direct lattice vectors                 reciprocal lattice vectors
    10.201027315 -0.000141835 -0.000761109     0.098026272 -0.046214982 -0.032545726
     5.092921050 10.803177292 -0.000878153     0.000001277  0.092564748 -0.000132555
     5.097833953  0.021873094 15.323388131     0.000004869  0.000003009  0.065258095

 POSITION                                       TOTAL-FORCE (eV/Angst)
 -----------------------------------------------------------------------------------
     17.81266     10.78441     12.79086         0.002094      0.000111      0.001888
     12.75147      0.12654      7.64043         0.000381      0.000122     -0.001503
      7.62673     10.68655      2.50039        -0.000980      0.000357     -0.000747
     13.38884      8.14896     15.28926         0.000654     -0.000391     -0.000444
     15.22331      8.17365     12.14958         0.000605     -0.001177      0.000385
      5.17306      8.11211      1.75476        -0.000019     -0.000511     -0.000762
      6.85695      8.12733      4.92489        -0.000035      0.000728      0.000331
     15.19099      8.15249      8.46503        -0.000072     -0.000060      0.000173
      8.33686      8.12160     10.25024        -0.000402      0.000556      0.000068
      7.62994      5.44194      2.54374        -0.000867     -0.001057     -0.000101
      7.62894      5.43822     12.74138        -0.000741     -0.000222     -0.000258
      7.61688      5.35264      7.64589        -0.000199      0.000037      0.000439
      5.07708      2.72477      6.94352        -0.000112     -0.000813      0.000159
     15.37256      2.78505     13.60060        -0.000362     -0.001386      0.000195
      8.33999      2.75540      5.08769         0.000057     -0.000116     -0.000024
      6.86671      2.74223      0.16981         0.000556     -0.001675     -0.000275
      6.88730      2.70478     10.19062        -0.000516      0.000094      0.000317
      5.19955      2.72326      3.36032        -0.000111     -0.000107      0.000417
      7.62849      0.02510     12.78431         0.000141      0.000383      0.000325
     12.70951     10.79416      7.67591         0.000062      0.000757      0.000695
      7.66821      0.17282      2.61248        -0.001063      0.000480      0.000499
     17.13681      8.13015     15.29580         0.000257     -0.000054     -0.000327
     10.22648      8.18917     13.39242         0.000415      0.001411     -0.000602
     10.03883      8.12568      3.25564        -0.000251     -0.000414     -0.000344
     13.49217      8.14626      5.31212         0.000915     -0.001059      0.000505
     10.32926      8.09409      6.97408         0.000937      0.001288      0.000731
     12.06760      8.19893     10.25480        -0.001232     -0.000758      0.000068
     12.75294      5.43522      2.57835        -0.001521     -0.000956     -0.000181
     12.71938      5.59212     12.76225         0.000258     -0.000520     -0.000278
     12.75879      5.49454      7.74449         0.000005     -0.000225      0.000238
     10.17344      2.72375      8.35071         0.000437      0.001470     -0.000068
     10.12475      2.78511     11.90727         0.000364      0.001510      0.000445
     11.99162      2.78088      5.17604         0.000167     -0.000331     -0.000378
      8.47077      2.74632     15.20752         0.000401      0.000632      0.000153
     13.53438      2.76052     10.18936        -0.000678     -0.000902     -0.000301
     10.06174      2.76062      1.84251        -0.000708     -0.000290     -0.000567
      7.63534      2.74251     12.71664        -0.001092      0.000456      0.000439
     17.82595      8.11245     12.76850         0.000166     -0.000062     -0.000233
      7.62121      2.68114      7.64881        -0.000590      0.000789     -0.000010
     12.73988      2.80627      7.69234         0.000952     -0.000555     -0.000767
     10.18465      0.07967      5.16802         0.000320      0.000830     -0.000352
      5.11887      0.03252     15.31801        -0.000582      0.000050     -0.000140
     10.03687      0.02743     10.23557         0.000491      0.001947     -0.000345
     15.29798      5.47433     10.26888         0.001783     -0.001854      0.000027
     10.21643      5.50170     15.26728         0.000403     -0.000465     -0.000508
      5.08242      5.41328      5.12849        -0.000571     -0.000589      0.000583
      5.15529      0.01719      5.14523        -0.001132      0.001979      0.000387
     15.27988     10.79164     15.31204         0.000232      0.000154     -0.000411
     10.16457     10.81182     10.23197        -0.000477      0.001517     -0.000423
     10.22998      5.49644     10.14780         0.000429     -0.001771     -0.000246
     10.13886      5.48429      0.04313         0.000430     -0.001239     -0.000408
     10.15192      5.42893      5.08447         0.000402     -0.000331      0.000577
      7.61851      8.14437      7.58191        -0.000484      0.000838      0.000501
     12.75083      8.20435      2.64621        -0.000036     -0.000619      0.000426
     12.72176      2.78133     12.83062         0.000486     -0.000027      0.000549
      2.55402      2.66065      2.52075         0.000296      0.000395     -0.000145
      7.61316      8.06755      2.46494         0.000805     -0.000179     -0.000408
      7.63265      2.80305      2.61372         0.000517      0.001265      0.000148
     12.74865      8.13718      7.76858        -0.001057     -0.000067      0.000483
     12.72534      8.20374     12.77538        -0.000528      0.000626     -0.000595
 -----------------------------------------------------------------------------------
    total drift:                               -0.006071      0.004140      0.001961
```

The levels, in eV, are:

```
on the mesh  k = 0.5000 0.5000 0.0000  highest filled 0.2275  lowest empty 5.4265
on the mesh  k = 0.0000 0.0000 0.0000  highest filled 0.1235  lowest empty 5.1032
at an edge   k = 0.3333 0.5000 0.0000  highest filled 0.2018  lowest empty 5.3767
at an edge   k = 0.0000 0.0000 0.0000  highest filled 0.1236  lowest empty 5.1032
```

The gap is 5.1032 − 0.2275 = 4.8757 eV.

Together, the points are:

| pressure (GPa) | volume (Å³/atom) | energy (meV/atom) | a, b, c (Å) | space group | gap (eV) | Ca–Cl (Å) | Cd–Cl (Å) | Rb–Cl (Å) | Sr–Cl (Å) |
| --- | --- | --- | --- | --- | --- | --- | --- | --- | --- |
| 0.000 | 29.911 | 0.00 | 10.4513, 12.1195, 16.5455 | P1 | 4.702 | 2.7006 | 2.6269 | 3.5159 | 2.8213 |
| 0.498 | 29.408 | 0.75 | 10.3801, 12.0716, 16.4328 | P1 | 4.750 | 2.6879 | 2.6165 | 3.4922 | 2.8083 |
| 1.506 | 28.524 | 6.15 | 10.2548, 11.9833, 16.2359 | P1 | 4.838 | 2.6650 | 2.5974 | 3.4513 | 2.7847 |
| 2.002 | 28.146 | 10.27 | 10.2010, 11.9435, 16.1516 | P1 | 4.876 | 2.6549 | 2.5887 | 3.4334 | 2.7744 |

By 2.00 GPa the crystal's lengths have changed by -2.01% on average, and its mean bond lengths by -1.69% for Ca–Cl, -1.45% for Cd–Cl, -2.35% for Rb–Cl and -1.66% for Sr–Cl. The columns of bonds follow the same pairs of atoms at every pressure, those that at rest are within 1.2 times an atom's nearest distance and under 1 Å longer than the sum of the covalent radii, or else under 1.1 times that sum, counting only a cation's distances to anions.

The Birch–Murnaghan equation of third order is P = (3K/2)(x⁷ − x⁵)[1 + (3/4)(K′ − 4)(x² − 1)], with x = (V₀/V)^(1/3). With V₀ held at 29.911 Å³/atom, a fit to 4 points gives K = 28.0 ± 0.1 GPa and K′ = 5.28 ± 0.16, where the error bars are the standard errors of the fit. It returns the pressures 0.000 0.497 1.507 2.001 GPa, and misses none by more than 0.001. A single crystal under pressure has the same stress everywhere, so K should equal Reuss's bound from the elastic tensor, which is 28.1 GPa.

The parabola through the three points nearest to zero pressure gives the gap a slope of +98.8 ± 0.8 meV/GPa. Against the logarithm of the volume the slope, which is the gap's deformation potential, is -2.79 ± 0.04 eV. The error bar is the largest change as further points join the fit.

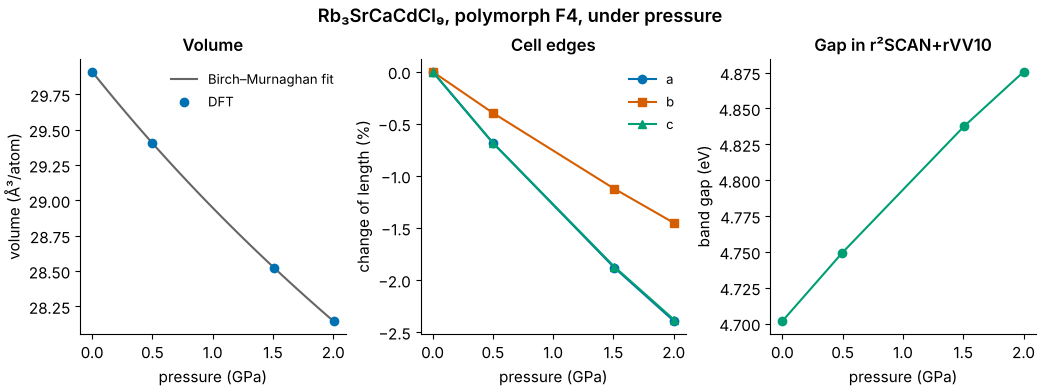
The volume of polymorph F4 against pressure (left), and the change in its cell's edges (middle) and its gap in DFT (right). That is the conventional P1 cell of these runs, whose a, b and c at rest are 10.45, 12.12 and 16.55 Å. At 2.00 GPa the volume is 5.9% smaller than at rest.

### As a strained film

The (0 0 1) planes are the lattice's most widely spaced, with the normal (0.00, 0.00, 1.00), and are the one orientation tried for a film. That plane is stretched or squeezed equally in all directions, as a substrate would hold it, with a positive misfit for a stretch, while the atoms, the thickness and the tilt of the cell's third axis relax. The cell is bulk crystal, with no surface or interface.

At a misfit of -2.0% the points were:

```
point 1
DAV:  18    -0.741376466265E+03   -0.42337E-06   -0.17318E-06  1832   0.649E-03
   1 F= -.74137647E+03 E0= -.74137647E+03  d E =-.696409E-14
  in kB      16.85362    19.13035     6.46897    -0.01216     0.03569    -0.02698
  largest force 97.9 meV/Å
point 2
DAV:  14    -0.741446619656E+03   -0.18817E-05   -0.95931E-06  2176   0.985E-03
   1 F= -.74144662E+03 E0= -.74144662E+03  d E =-.113605E-33
  in kB      13.36951    17.05661     1.70524    -0.01547     0.02293    -0.02829
  largest force 27.0 meV/Å
point 3
DAV:  15    -0.741456131466E+03   -0.11876E-06   -0.11740E-05  2032   0.915E-03
   1 F= -.74145613E+03 E0= -.74145613E+03  d E =-.101390E-29
  in kB      12.10340    15.79212    -0.28871    -0.02084     0.03785    -0.02817
  largest force 8.4 meV/Å
point 4
DAV:  10    -0.741455967073E+03    0.42251E-06   -0.12909E-05  2536   0.104E-02
   1 F= -.74145597E+03 E0= -.74145597E+03  d E =-.698490E-30
  in kB      11.99709    15.73586    -0.53869    -0.01070     0.03796    -0.03071
  largest force 5.2 meV/Å
point 5
DAV:  11    -0.741455712564E+03   -0.15846E-05   -0.10904E-05  2536   0.930E-03
   1 F= -.74145571E+03 E0= -.74145571E+03  d E =-.495684E-30
  in kB      12.07809    15.78019    -0.42905    -0.01253     0.05010    -0.02924
  largest force 17.0 meV/Å
point 6
DAV:  15    -0.741450290172E+03   -0.18644E-05   -0.81441E-06  2272   0.908E-03
   1 F= -.74145029E+03 E0= -.74145029E+03  d E =-.531821E-30
  in kB      12.29956    15.53881    -0.32566    -0.02262     0.10350     0.02663
  largest force 48.0 meV/Å
point 7
DAV:  14    -0.741456899481E+03   -0.21428E-05   -0.62198E-06  2056   0.782E-03
   1 F= -.74145690E+03 E0= -.74145690E+03  d E =-.951042E-30
  in kB      12.15653    15.67992    -0.36804    -0.01954     0.05352    -0.02488
  largest force 14.6 meV/Å
point 8
DAV:  14    -0.741458362797E+03    0.25964E-05   -0.54167E-06  2056   0.665E-03
   1 F= -.74145836E+03 E0= -.74145836E+03  d E =-.661602E-27
  in kB      12.11536    15.28952    -0.37570    -0.03749     0.04282    -0.01377
  largest force 12.8 meV/Å
point 9
DAV:   5    -0.741460567839E+03   -0.10031E-06   -0.38764E-06  1536   0.858E-03
   1 F= -.74146057E+03 E0= -.74146057E+03  d E =-.178870E-32
  in kB      12.05995    14.78291    -0.22247    -0.06601     0.05029    -0.00792
  largest force 15.2 meV/Å
point 10
DAV:  15    -0.741460581313E+03    0.28023E-05   -0.99720E-06  2376   0.100E-02
   1 F= -.74146058E+03 E0= -.74146058E+03  d E =-.588178E-34
  in kB      12.00326    14.72448    -0.27649    -0.06551     0.04969    -0.00782
  largest force 15.1 meV/Å
point 11
DAV:  12    -0.741462426381E+03   -0.52385E-06   -0.41877E-06  1912   0.763E-03
   1 F= -.74146243E+03 E0= -.74146243E+03  d E =-.301363E-35
  in kB      12.09571    14.68657    -0.30969    -0.06290     0.02774    -0.03959
  largest force 10.6 meV/Å
point 12
DAV:  29    -0.741446467926E+03    0.47706E-06   -0.42604E-06  1672   0.809E-03
   1 F= -.74144647E+03 E0= -.74144647E+03  d E =-.479245E-27
  in kB      12.34143    13.89386    -0.32942     0.00502    -0.05326    -0.23280
  largest force 54.0 meV/Å
point 13
DAV:  20    -0.741463105004E+03    0.34562E-06   -0.24548E-06  1912   0.650E-03
   1 F= -.74146311E+03 E0= -.74146311E+03  d E =-.740808E-27
  in kB      12.14258    14.48611    -0.43333    -0.03532     0.02982    -0.03137
  largest force 22.3 meV/Å
point 14
DAV:   5    -0.741461613939E+03   -0.20673E-06   -0.21262E-06  1560   0.617E-03
   1 F= -.74146161E+03 E0= -.74146161E+03  d E =-.446798E-28
  in kB      12.13986    14.10838    -0.47413     0.00514     0.01597    -0.06284
  largest force 22.2 meV/Å
point 15
DAV:  16    -0.741461619241E+03    0.58190E-06   -0.13069E-05  2552   0.117E-02
   1 F= -.74146162E+03 E0= -.74146162E+03  d E =-.258325E-32
  in kB      12.10766    14.07495    -0.50588     0.00529     0.01622    -0.06282
  largest force 22.7 meV/Å
point 16
DAV:  11    -0.741464534206E+03   -0.14782E-05   -0.17293E-05  2600   0.116E-02
   1 F= -.74146453E+03 E0= -.74146453E+03  d E =-.731513E-26
  in kB      12.08879    14.26174    -0.35484    -0.01987     0.04620    -0.00857
  largest force 14.6 meV/Å
point 17
DAV:  17    -0.741443880072E+03   -0.16636E-05   -0.14957E-05  2424   0.124E-02
   1 F= -.74144388E+03 E0= -.74144388E+03  d E =-.547178E-23
  in kB      12.09493    14.39429     0.13305    -0.12432     0.08575    -0.06171
  largest force 43.1 meV/Å
point 18
DAV:   5    -0.741463572976E+03   -0.22059E-06   -0.23307E-06  1536   0.627E-03
   1 F= -.74146357E+03 E0= -.74146357E+03  d E =-.230824E-26
  in kB      12.04504    14.29567    -0.33576    -0.05016     0.04731    -0.00437
  largest force 11.5 meV/Å
```

The last point's cell, positions and forces are:

```
  volume of cell :     1749.06
      direct lattice vectors                 reciprocal lattice vectors
    10.242275944  0.000468443  0.008237458     0.097661872 -0.046538536 -0.031325345
     5.114181021 10.719645281  0.018639779    -0.000004061  0.093289052 -0.000256331
     5.132172681  0.044008048 15.935004983    -0.000050481 -0.000085066  0.062771416

 POSITION                                       TOTAL-FORCE (eV/Angst)
 -----------------------------------------------------------------------------------
     17.71368     10.70785     13.24032        -0.005590      0.001239      0.000339
      2.82309      0.15561      7.88642         0.005669      0.000315     -0.005134
      7.40831     10.58873      2.61073         0.000196     -0.003864      0.005952
     13.35921      8.08593     15.93218        -0.004727      0.000919      0.003599
     15.26196      8.01191     12.68313        -0.000717     -0.001141      0.000928
      5.19656      7.83481      1.90437        -0.002047     -0.003199      0.007042
      6.99742      8.00902      5.17636         0.001876      0.001922      0.000085
     15.27071      8.23967      8.71337         0.001323     -0.000670      0.006311
      8.25398      8.01335     10.68395         0.004047     -0.001118      0.000351
      7.78594      5.39763      2.68674        -0.004124      0.004797      0.001932
      7.59867      5.39653     13.33174        -0.000282      0.000727     -0.002528
      7.76767      5.32549      8.03147         0.004890     -0.000525     -0.000338
      5.15862      2.86587      7.24576         0.002690      0.002050     -0.002273
     15.40831      2.63828     14.10952        -0.000280     -0.002416     -0.001433
      8.30219      2.69317      5.31381         0.000813     -0.000306     -0.002425
      6.95758      2.73637      0.16166        -0.001496      0.000104     -0.001170
      7.00866      2.65508     10.62618         0.002960      0.001915     -0.000854
      5.24961      2.67132      3.41042        -0.003320     -0.002347      0.002024
     12.85767     10.73771     13.38311         0.009927     -0.000375     -0.005795
     12.68539     10.72534      8.05384        -0.001054     -0.000544      0.002834
      7.82710      0.19379      2.69632        -0.002101     -0.001905      0.001097
     17.34322      8.11963     15.92420         0.001475      0.002789     -0.001732
     10.25062      8.22877     13.85720         0.001502      0.005750     -0.001075
     10.07014      8.29510      3.33917        -0.005286     -0.001923     -0.005421
     13.46243      8.15947      5.51402         0.001283     -0.000478     -0.000673
     10.40472      7.96797      7.26145         0.001580      0.001484      0.003603
     12.21811      8.18863     10.67929         0.001954     -0.003199     -0.000993
     12.62651      5.40085      2.75197         0.004247      0.000255     -0.000742
     12.69977      5.57222     13.28927         0.002477      0.001849      0.003674
     12.88909      5.49793      8.11259        -0.000379      0.000229     -0.001956
     10.27319      2.57692      8.66008         0.002130     -0.000664     -0.002060
     10.14023      2.85226     12.40735        -0.001069      0.003520      0.001064
     12.15187      2.82927      5.41696         0.002144     -0.002242     -0.000449
      8.39541      2.74182     15.85214         0.000403      0.001168      0.001132
     13.51712      2.80739     10.61283        -0.000605     -0.002866     -0.000313
     10.11670      2.77766      1.88625        -0.003731     -0.000103     -0.000529
      7.65686      2.71987     13.25672         0.000539     -0.001510      0.000304
     17.86946      8.06004     13.29474         0.000939      0.002451      0.000508
      7.69613      2.67950      7.98975        -0.000947      0.000207     -0.000433
     12.85275      2.81141      8.01369        -0.002019      0.000371      0.000191
     10.30330      0.08923      5.54495         0.001339      0.000535     -0.003361
      5.12125     10.65417      0.10460        -0.004082      0.001222     -0.001314
     15.05424     10.73595     10.77800        -0.003281      0.002241     -0.002164
     15.42748      5.47992     10.56744         0.001218     -0.001599      0.002585
     10.24724      5.47213     15.73605        -0.002883      0.001905      0.003489
      5.05506      5.39749      5.22363        -0.000503     -0.001608     -0.000261
      5.40438      0.09118      5.45630        -0.006630     -0.001454     -0.002929
     10.19730     10.67797      0.13891         0.000318     -0.000806     -0.001987
     10.16530     10.72959     10.80772        -0.001504     -0.000663     -0.004026
     10.34445      5.46078     10.47698         0.000635      0.000116     -0.000709
     15.32403      5.46659     15.88528        -0.004258      0.000755      0.005840
     10.12693      5.43423      5.17827         0.000649     -0.001033      0.010016
      7.69911      8.10825      7.91145         0.000078      0.000764     -0.000468
     12.80398      8.15224      2.76379         0.003115     -0.002302     -0.002628
     12.74976      2.76888     13.33917         0.002000     -0.003986      0.000551
      2.55322      2.63502      2.65686        -0.000114      0.000182     -0.001590
      7.63903      8.00452      2.60518        -0.001793      0.001678     -0.002113
      7.70608      2.78678      2.70358        -0.002436      0.000297     -0.000836
     12.80615      8.10285      8.08646         0.000810      0.000017     -0.000735
     12.77348      8.14719     13.31877         0.002034      0.001074     -0.002003
 -----------------------------------------------------------------------------------
    total drift:                               -0.000642     -0.002900      0.000001
```

The levels, in eV, are:

```
on the mesh  k = 0.5000 0.0000 0.0000  highest filled -0.0848  lowest empty 5.0490
on the mesh  k = 0.0000 0.0000 0.0000  highest filled -0.1409  lowest empty 4.7369
at an edge   k = 0.3333 0.5000 0.0000  highest filled -0.1032  lowest empty 5.0097
at an edge   k = 0.0000 0.0000 0.0000  highest filled -0.1409  lowest empty 4.7368
```

The gap is 4.7368 − (-0.0848) = 4.8216 eV.

At a misfit of +2.0% the points were:

```
point 1
DAV:  19    -0.741488357292E+03    0.12146E-05   -0.39648E-06  1848   0.692E-03
   1 F= -.74148836E+03 E0= -.74148836E+03  d E =-.343736E-27
  in kB     -11.08752   -12.74862     0.43930    -0.00025     0.02629    -0.01479
  largest force 11.2 meV/Å
point 2
DAV:  13    -0.741489561567E+03    0.13390E-05   -0.30673E-06  1744   0.914E-03
   1 F= -.74148956E+03 E0= -.74148956E+03  d E =-.156067E-26
  in kB     -11.31093   -12.98266    -0.30071    -0.00443     0.03708    -0.03190
  largest force 3.2 meV/Å
```

The last point's cell, positions and forces are:

```
  volume of cell :     1843.36
      direct lattice vectors                 reciprocal lattice vectors
    10.660329618  0.000486096  0.000669880     0.093809792 -0.044746178 -0.032178356
     5.322923796 11.157178575  0.003147365    -0.000004077  0.089630384 -0.000158156
     5.329580312  0.027590974 15.498996790    -0.000004054 -0.000016267  0.064521728

 POSITION                                       TOTAL-FORCE (eV/Angst)
 -----------------------------------------------------------------------------------
     18.68413     11.12525     13.02285         0.001402      0.000110      0.000129
      2.71980      0.13692      7.65921         0.000558      0.001115      0.000024
      7.94103     11.05009      2.49206        -0.000080      0.000825     -0.000151
     13.91485      8.41230     15.47503         0.000955     -0.000075     -0.000352
     15.90083      8.45493     12.35613         0.000066     -0.000574      0.000030
      5.39064      8.37264      1.88264        -0.000464      0.000456     -0.000117
      7.20174      8.40154      4.98465        -0.000443     -0.000658      0.000002
     15.88352      8.43612      8.46489        -0.000031     -0.000515     -0.000417
      8.72812      8.41723     10.38075         0.002543      0.000338      0.000555
      7.97855      5.63260      2.56997        -0.000045     -0.000863      0.000212
      7.98305      5.62969     12.84469        -0.000006     -0.000091     -0.000078
      7.98407      5.55055      7.72275        -0.000844     -0.000749      0.000099
      5.31530      2.86666      7.08906         0.000132      0.000151      0.000570
     16.08298      2.88606     13.67919         0.000093     -0.000110     -0.000634
      8.65611      2.85263      5.12066         0.000197     -0.000237      0.000602
      7.21439      2.84294      0.17929         0.000161     -0.000092     -0.000142
      7.26004      2.76099     10.31587        -0.000370     -0.000757     -0.000195
      5.42575      2.83748      3.31447        -0.000243     -0.000697      0.000436
     13.28479     11.16951     12.95378        -0.000258      0.000530      0.000993
     13.28633     11.16894      7.74200        -0.000429      0.001470     -0.000239
      7.97135      0.16024      2.66671        -0.000423     -0.000054      0.000401
     17.88273      8.36458     15.46499        -0.000688     -0.000282     -0.000472
     10.71285      8.41172     13.48012        -0.000624      0.000251      0.000357
     10.46396      8.41710      3.21151         0.000725     -0.000618     -0.000800
     14.06619      8.41096      5.37464         0.000223      0.000306     -0.000320
     10.82018      8.37078      7.14678        -0.000126      0.001359      0.000196
     12.70698      8.50634     10.36763        -0.002704      0.001362     -0.000336
     13.28016      5.61526      2.64123        -0.001397     -0.000526      0.000113
     13.31089      5.76843     12.90575         0.000671     -0.000662     -0.000072
     13.33008      5.67696      7.88265         0.000965     -0.000833      0.000265
     10.63076      2.81572      8.39046        -0.000028     -0.000275     -0.000400
     10.59907      2.84343     12.15118        -0.000291      0.000499      0.000085
     12.51113      2.88665      5.24692         0.000619     -0.000214      0.000341
      8.85305      2.85251     15.39971        -0.000658      0.000240     -0.000158
     14.15708      2.82951     10.29996         0.000707      0.000614     -0.000552
     10.49442      2.82949      1.94139         0.000586     -0.000613      0.000050
      7.99828      2.85589     12.88338         0.000054      0.001146     -0.000090
     18.63504      8.38519     12.92269        -0.000093      0.000333     -0.000265
      7.96931      2.79962      7.73310        -0.000361      0.000249     -0.000457
     13.31479      2.89088      7.77962         0.000578     -0.001335     -0.000145
     10.62100      0.09137      5.21759         0.000404      0.001299      0.001164
     10.74438     11.16077     15.47533        -0.000190      0.001086     -0.000399
     15.61261     11.17428     10.34923         0.000301      0.001262     -0.000004
     15.96828      5.64844     10.36795         0.000823     -0.002159     -0.000734
     10.73827      5.68349     15.48775        -0.000455      0.000541     -0.000569
      5.34670      5.61432      5.15848        -0.000725     -0.002760      0.000339
      5.45157      0.05715      5.21977        -0.000468      0.002167      0.000893
     15.94534     11.13067     15.48283        -0.000443      0.001570     -0.001267
     10.66173     11.16074     10.34257        -0.000198      0.002225      0.000494
     10.71891      5.70900     10.30974        -0.000096     -0.002649     -0.000158
     10.52627      5.66651      0.06612         0.000773     -0.003078      0.000192
     10.57145      5.60277      5.12381        -0.000806     -0.000396      0.000888
      7.98860      8.43218      7.68447        -0.000557      0.000079      0.001046
     13.29228      8.46015      2.66431        -0.000133     -0.000144     -0.000630
     13.32235      2.84757     12.97104         0.000982      0.000648      0.000364
      2.64923      2.76122      2.56344        -0.000672     -0.000304      0.000191
      7.93559      8.35258      2.51177        -0.000008      0.000770     -0.000109
      7.96245      2.87212      2.63232         0.000685      0.000106     -0.000021
     13.34186      8.38841      7.84111         0.000419     -0.000771      0.000161
     13.30687      8.45473     12.92785        -0.000266     -0.000017     -0.000913
 -----------------------------------------------------------------------------------
    total drift:                               -0.001376     -0.001596     -0.002041
```

The levels, in eV, are:

```
on the mesh  k = 0.5000 0.5000 0.0000  highest filled -0.4214  lowest empty 4.3981
on the mesh  k = 0.0000 0.0000 0.0000  highest filled -0.4501  lowest empty 4.1040
at an edge   k = 0.3333 0.5000 0.0000  highest filled -0.4394  lowest empty 4.3540
at an edge   k = 0.0000 0.0000 0.0000  highest filled -0.4502  lowest empty 4.1041
```

The gap is 4.1040 − (-0.4214) = 4.5254 eV.

The stress that the unstrained cell keeps does work on any strain, which would favour one sign. So the strain energy is the energy less V₀ σ₀:ε, where ε is the whole strain of the relaxed cell. Together, the points are:

| misfit (%) | energy (meV/atom) | strain energy (meV/atom) | from the elastic tensor (meV/atom) | mean tension in the plane (GPa) | strain along the normal (%) | space group | gap (eV) |
| --- | --- | --- | --- | --- | --- | --- | --- |
| -2.0 | 5.01 | 5.01 | 4.85 | -1.351 | 1.48 | P1 | 4.822 |
| 0.0 | 0.00 | 0.00 | 0.00 | 0.000 | 0.00 | P1 | 4.702 |
| 2.0 | 4.58 | 4.58 | 4.85 | 1.182 | -1.27 | P1 | 4.525 |

The elastic tensor gives this plane a biaxial modulus M of 64.9 GPa, an energy of M e² per volume, and a strain along the normal of -0.67 e. The strain energies depart from that as the response stops being linear.

A strain can split a band edge or change which band it is, so the gap's slope is given for each side, from the unstrained point and the nearest other. For each 1% by which the misfit rises it is -60 meV when squeezed and -88 meV when stretched.

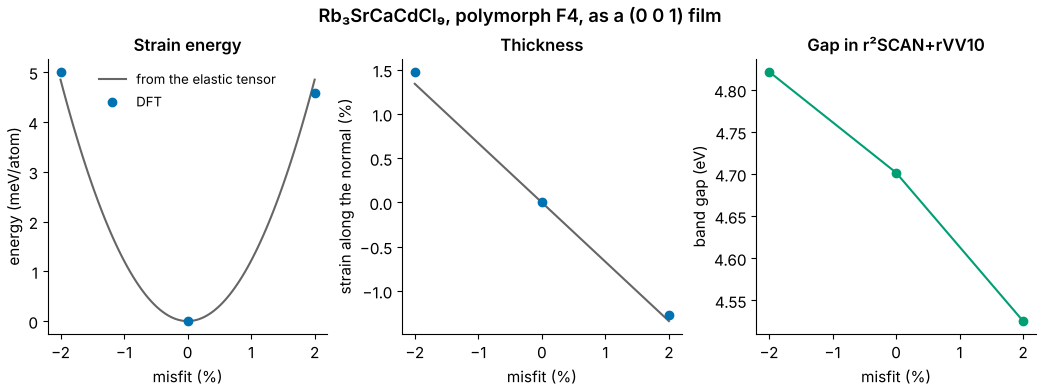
The strain energy of polymorph F4 when its (0 0 1) plane is stretched or squeezed equally in all directions (left), and its strain along the normal (middle) and its gap in DFT (right). The grey lines are what the elastic tensor predicts.

### How far to trust it

The error bars are those of the fits, and leave out the functional's error and the effect of temperature. These runs follow this polymorph alone, in its own cell and symmetry, so they would miss most transitions. These gaps are those of r²SCAN+rVV10, which are usually too small, so their changes mean more than their sizes.

## Ideal strength of Rb3SrCaCdCl9, polymorph F4

The ideal strength is the highest stress that a perfect crystal bears before it gives way. A real one fails at its flaws far sooner, but the ideal strength sets the limit, and shows which bonds go first and whether shear or tension is the easier way to fail.

This polymorph has several orderings, and the values are for one of them: F4-294, 60 atoms in P1, standing for 46% of the weight at 300 K.

The settings and the unstrained structure are those of the elastic constants: VASP with plane waves up to 600 eV and r²SCAN+rVV10, in a cell of 60 atoms with a 2×2×1 k-mesh. There is no spin polarisation or spin–orbit coupling. A load is applied in steps, each to the last one's relaxed cell. One strain is imposed, and the other five and the atoms relax until those stresses match the unstrained cell's, to forces under 10 meV/Å, or 20 after eight points. A relaxation starts from a guess in the open learned potential PET-OMat, where that stays near the start. That guess could break a bond too soon, so where the stress falls by over 3% straight after its highest, the step is done again without it. A load ends once its stress has fallen by about 2% from its highest, or after twelve steps, or at a step that doesn't settle. So only the first peak is found, which may be a slip or a change of structure rather than a fracture. The first pull is across the most widely spaced planes. The shear slides the most widely spaced planes along their shortest repeat, in one sense only. The cell keeps whatever symmetry the load leaves it, so a weaker way of failing that breaks that symmetry, or needs a larger cell, would be missed. The numbers of k-points and of points in the Fourier grids stay as they were, so along a stretch the k-mesh gets finer and the grids coarser.

For each point the listings have VASP's last cycle, its energy in eV and its stress, and then the largest force. The stress is in kbar, in the order xx, yy, zz, xy, yz, zx, and is positive in compression. In the tables it is multiplied by −0.1 and resolved on the load. It is the true stress, and the strain is the engineering one. Normal stresses first have the finite basis's offset taken off, which is 0.032 GPa, with tension positive, times the unstrained volume over the cell's own. The unstrained cell keeps a stress of 0.016 -0.013 0.003 -0.004 0.003 0.001 GPa, with tension positive and in the order xx, yy, zz, yz, xz, xy. Indices are the conventional cell's, and Cartesian directions refer to the frame that has x along a and y in the plane of a and b. The unstrained cell's last point was:

```
DAV:  14    -0.741764147603E+03   -0.15425E-08   -0.16904E-08  1380   0.633E-04
   1 F= -.74176415E+03 E0= -.74176415E+03  d E =-.255343E-13
  in kB      -0.47961    -0.18950    -0.35497    -0.00874     0.03564    -0.03190
```

Gaps are followed on the k-mesh alone, whose points are in the calculated cell's reciprocal vectors, so the true one may be smaller.

The levels, in eV, are:

```
on the mesh  k = 0.5000 0.5000 0.0000  highest filled -0.2723  lowest empty 4.7412
on the mesh  k = 0.0000 0.0000 0.0000  highest filled -0.3403  lowest empty 4.4295
```

The gap is 4.4295 − (-0.2723) = 4.7018 eV.

### The pull along [−1 0 2]

In Cartesian axes the pull is along (0.00, 0.00, 1.00). Each step adds a strain of 4% to the last cell.

Step 1:

```
point 1
DAV:  15    -0.741280560070E+03   -0.27278E-06   -0.17944E-06  1824   0.627E-03
   1 F= -.74128056E+03 E0= -.74128056E+03  d E =-.543275E-36
  in kB      -6.04647    -5.76879   -20.44109    -0.00744     0.01390    -0.04081
  largest force 172.6 meV/Å
point 2
DAV:  17    -0.741421935055E+03   -0.73551E-06   -0.45228E-06  1848   0.866E-03
   1 F= -.74142194E+03 E0= -.74142194E+03  d E =-.164941E-37
  in kB      -0.00614     0.19094   -14.93382    -0.02160     0.03641    -0.01391
  largest force 17.3 meV/Å
point 3
DAV:  22    -0.741423674276E+03    0.21361E-05   -0.91603E-06  2056   0.726E-03
   1 F= -.74142367E+03 E0= -.74142367E+03  d E =-.427184E-34
  in kB      -0.41804    -0.18588   -14.90694    -0.02688     0.04176    -0.02465
  largest force 10.4 meV/Å
point 4
DAV:  11    -0.741424067044E+03    0.21775E-05   -0.20475E-05  2944   0.105E-02
   1 F= -.74142407E+03 E0= -.74142407E+03  d E =-.163314E-33
  in kB      -0.53653    -0.25684   -15.07658    -0.01994     0.03549    -0.03553
  largest force 12.9 meV/Å
point 5
DAV:  15    -0.741416358549E+03   -0.18793E-05   -0.17718E-05  2624   0.129E-02
   1 F= -.74141636E+03 E0= -.74141636E+03  d E =-.194333E-32
  in kB      -0.91222    -0.50832   -15.56494     0.03025     0.01012    -0.07174
  largest force 20.1 meV/Å
point 6
DAV:  11    -0.741419773823E+03   -0.81613E-06   -0.38350E-06  1816   0.823E-03
   1 F= -.74141977E+03 E0= -.74141977E+03  d E =-.216274E-33
  in kB      -0.63915    -0.26461   -15.35177     0.01563     0.02139    -0.04774
  largest force 26.5 meV/Å
point 7
DAV:   5    -0.741390093842E+03   -0.58582E-06   -0.27992E-06  1536   0.772E-03
   1 F= -.74139009E+03 E0= -.74139009E+03  d E =-.145739E-12
  in kB       1.25952     1.23928   -13.76485    -0.10707     0.11950     0.16402
  largest force 82.1 meV/Å
point 8
DAV:  19    -0.741419779510E+03   -0.11904E-05   -0.11066E-05  2336   0.664E-03
   1 F= -.74141978E+03 E0= -.74141978E+03  d E =-.530327E-11
  in kB      -0.58972    -0.25033   -15.33126     0.01548     0.02294    -0.04456
  largest force 23.7 meV/Å
point 9
DAV:  12    -0.741425227998E+03   -0.28890E-05   -0.24661E-05  2696   0.112E-02
   1 F= -.74142523E+03 E0= -.74142523E+03  d E =-.109214E-38
  in kB      -0.45587    -0.22613   -14.97417     0.01364     0.06056    -0.00975
  largest force 19.1 meV/Å
point 10
DAV:  21    -0.741414322237E+03   -0.11698E-05   -0.29911E-06  1800   0.707E-03
   1 F= -.74141432E+03 E0= -.74141432E+03  d E =-.132407E-31
  in kB      -0.13994    -0.18081   -14.24064    -0.04737     0.08961     0.06393
  largest force 44.0 meV/Å
point 11
DAV:  14    -0.741425186213E+03    0.21380E-05   -0.13438E-05  2448   0.114E-02
   1 F= -.74142519E+03 E0= -.74142519E+03  d E =-.107145E-33
  in kB      -0.34435    -0.08192   -14.70971    -0.03119     0.04867    -0.03212
  largest force 19.8 meV/Å
point 12
DAV:  15    -0.741421216220E+03    0.84892E-06   -0.72193E-06  1920   0.699E-03
   1 F= -.74142122E+03 E0= -.74142122E+03  d E =-.122744E-31
  in kB      -0.52756    -0.27818   -14.53148    -0.01389     0.03647     0.00099
  largest force 19.8 meV/Å
point 13
DAV:  10    -0.741424470313E+03    0.87901E-07   -0.18213E-05  2936   0.128E-02
   1 F= -.74142447E+03 E0= -.74142447E+03  d E =-.594266E-11
  in kB      -0.46383    -0.19244   -14.63003    -0.02027     0.04206    -0.01988
  largest force 16.0 meV/Å
point 14
DAV:   5    -0.741418201477E+03   -0.47669E-06   -0.25595E-06  1536   0.703E-03
   1 F= -.74141820E+03 E0= -.74141820E+03  d E =-.288112E-37
  in kB      -0.13957    -0.10835   -14.96061    -0.04610     0.05514    -0.04071
  largest force 27.7 meV/Å
point 15
DAV:  18    -0.741424476736E+03    0.13816E-05   -0.61172E-06  2064   0.831E-03
   1 F= -.74142448E+03 E0= -.74142448E+03  d E =-.260819E-13
  in kB      -0.45866    -0.20164   -14.63609    -0.01763     0.04399    -0.01964
  largest force 10.5 meV/Å
point 16
DAV:  18    -0.741426748954E+03    0.25396E-05   -0.87997E-06  2112   0.874E-03
   1 F= -.74142675E+03 E0= -.74142675E+03  d E =-.288471E-11
  in kB      -0.46055    -0.16865   -14.82188    -0.01319     0.03636    -0.02693
  largest force 7.5 meV/Å
```

The last point's cell, positions and forces are:

```
  volume of cell :     1837.62
      direct lattice vectors                 reciprocal lattice vectors
    10.395449676 -0.003000980  0.008479287     0.096207620 -0.046090658 -0.030637928
     5.187013316 10.825698300  0.002175462     0.000026753  0.092359998 -0.000111022
     5.209359538  0.018121725 16.330896810    -0.000049956  0.000011628  0.061249547

 POSITION                                       TOTAL-FORCE (eV/Angst)
 -----------------------------------------------------------------------------------
     18.22657     10.78684     13.75981         0.001078      0.001156      0.000307
      2.80411      0.14351      8.03063         0.000838      0.001234      0.000362
      7.66495     10.68341      2.63434         0.000487      0.001281      0.000417
     13.50223      8.13929     16.31270         0.000894     -0.003574     -0.000495
     15.50833      8.22517     13.04370        -0.000324      0.001344     -0.000160
      5.29304      8.00243      2.02011         0.001187     -0.003520     -0.000882
      7.14016      8.08559      5.31036         0.002526      0.000116      0.001058
     15.46404      8.25885      8.85530        -0.001388      0.001807     -0.002620
      8.32305      8.13581     10.93729        -0.005512     -0.001423      0.001317
      7.90284      5.44632      2.75563         0.007367     -0.000958      0.000936
      7.76810      5.43324     13.51801         0.000177     -0.000916      0.000677
      7.86525      5.36711      8.24264        -0.001452     -0.001516      0.003302
      5.22018      2.85725      7.48352        -0.001573      0.000326     -0.000459
     15.67084      2.75599     14.46881        -0.001466     -0.000629     -0.000314
      8.37151      2.69131      5.43812        -0.001374      0.000944      0.001215
      7.12134      2.83787      0.14450        -0.001590      0.003744     -0.001100
      7.18246      2.63721     10.88415        -0.000663     -0.002343      0.000735
      5.32306      2.80310      3.48312         0.000897      0.001757      0.000740
     12.93700     10.81557     13.67014         0.001655      0.001114      0.002907
     12.87507     10.81387      8.19883        -0.002591      0.001226      0.000253
      7.73418      0.19240      2.69502         0.003870      0.000205     -0.002181
     17.65133      8.06526     16.29357         0.000746      0.000237     -0.000125
     10.43964      8.16193     14.14984        -0.000244     -0.002187      0.001187
     10.22281      8.24571      3.39872         0.000960      0.004407     -0.001213
     13.59140      8.24023      5.61082        -0.002173      0.001824     -0.000415
     10.54080      8.08077      7.48814        -0.002327     -0.003333     -0.001814
     12.46130      8.24849     10.91436        -0.000141      0.004506      0.000383
     12.82028      5.44354      2.82484         0.002802     -0.000532      0.001576
     12.98469      5.61058     13.56308        -0.000449     -0.000980     -0.005932
     13.02599      5.53548      8.30327        -0.000901     -0.001223      0.000189
     10.40735      2.62099      8.83322        -0.000237     -0.002755      0.002039
     10.32042      2.73539     12.79375        -0.000480     -0.002703      0.000975
     12.39748      2.82718      5.53764         0.000089     -0.000325      0.000366
      8.49416      2.74526     16.23784        -0.001712     -0.000939      0.000290
     13.67479      2.79365     10.86009        -0.001473      0.001441     -0.000144
     10.24821      2.69536      2.04481         0.001192      0.000593      0.001092
      7.78054      2.73551     13.58472        -0.000071      0.002170     -0.002127
     18.16615      8.11650     13.61405         0.001234     -0.000023     -0.000119
      7.79918      2.69826      8.17021         0.000101      0.001070      0.000067
     13.02290      2.81834      8.20529        -0.000472     -0.001083     -0.000010
     10.45272      0.08156      5.62834         0.002606      0.003017      0.001770
     10.49979     10.76683     16.32487         0.004062     -0.000452      0.000482
     15.06561     10.82336     10.93422         0.002241     -0.002702     -0.000868
     15.60763      5.54548     10.89525         0.000026      0.000015      0.000080
     10.42268      5.53746     16.21411        -0.002650     -0.000876      0.001091
      5.11177      5.45851      5.43881        -0.002140      0.000028      0.001587
      5.44351      0.09407      5.53364         0.001339      0.000500     -0.000731
     15.60309     10.78246     16.29314         0.003197      0.000193     -0.002480
     10.33297     10.81209     10.91926        -0.002581      0.000890      0.000121
     10.46104      5.48754     10.83240        -0.000224     -0.001844     -0.000100
     10.27583      5.44732      0.10272        -0.001141     -0.001695     -0.000534
     10.28608      5.45310      5.35348        -0.001192      0.000928     -0.002604
      7.79343      8.17511      8.11011         0.000718     -0.000645     -0.000289
     12.98320      8.22427      2.79276        -0.000056      0.001879     -0.001489
     12.98799      2.77162     13.66114        -0.000445      0.000687      0.000898
      2.60434      2.66033      2.70834         0.000261     -0.000371      0.000946
      7.76625      8.08015      2.68549        -0.000958      0.000602      0.000145
      7.78556      2.80372      2.75331        -0.001560     -0.000163     -0.001606
     12.97802      8.15959      8.24288        -0.000210     -0.000607      0.001275
     12.98221      8.19798     13.63728        -0.000783     -0.000924      0.000029
 -----------------------------------------------------------------------------------
    total drift:                               -0.001634     -0.003336      0.007856
```

The levels, in eV, are:

```
on the mesh  k = 0.5000 0.0000 0.0000  highest filled -0.4471  lowest empty 4.5460
on the mesh  k = 0.0000 0.0000 0.0000  highest filled -0.4800  lowest empty 4.2274
```

The gap is 4.2274 − (-0.4471) = 4.6745 eV.

Step 2:

```
point 1
DAV:  19    -0.740388763211E+03   -0.20017E-05   -0.20870E-05  2664   0.804E-03
   1 F= -.74038876E+03 E0= -.74038876E+03  d E =-.118933E-36
  in kB      -5.42833    -5.47238   -29.81348    -0.01959    -0.02763    -0.05407
  largest force 117.9 meV/Å
point 2
DAV:  15    -0.740509002091E+03   -0.14249E-05   -0.74489E-06  2168   0.103E-02
   1 F= -.74050900E+03 E0= -.74050900E+03  d E =-.662672E-15
  in kB       0.12426     0.26741   -25.12457    -0.01203     0.01504     0.01880
  largest force 54.4 meV/Å
point 3
DAV:   5    -0.740519096908E+03   -0.32668E-06   -0.23971E-06  1536   0.654E-03
   1 F= -.74051910E+03 E0= -.74051910E+03  d E =-.238861E-13
  in kB       0.79070     0.89744   -22.62241    -0.02981    -0.02904     0.05060
  largest force 93.6 meV/Å
point 4
DAV:  20    -0.740556247376E+03   -0.30895E-06   -0.18141E-05  2808   0.848E-03
   1 F= -.74055625E+03 E0= -.74055625E+03  d E =-.282624E-38
  in kB       0.05773     0.13444   -22.33811    -0.06087     0.04763    -0.14186
  largest force 89.9 meV/Å
point 5
DAV:  18    -0.740572361854E+03    0.53446E-06   -0.30686E-06  1744   0.746E-03
   1 F= -.74057236E+03 E0= -.74057236E+03  d E =-.574601E-32
  in kB      -1.12865    -0.93412   -21.40446    -0.04123     0.04643     0.07097
  largest force 165.2 meV/Å
point 6
DAV:  21    -0.740554856938E+03    0.14879E-07   -0.23571E-05  3128   0.108E-02
   1 F= -.74055486E+03 E0= -.74055486E+03  d E =-.186057E-37
  in kB      -1.12544    -1.36789   -21.85086     0.03344     0.12282     0.27142
  largest force 219.0 meV/Å
point 7
DAV:  15    -0.740582505665E+03   -0.12844E-05   -0.95648E-06  2368   0.960E-03
   1 F= -.74058251E+03 E0= -.74058251E+03  d E =-.771165E-34
  in kB      -0.58402    -0.18680   -21.76166    -0.00160     0.05831    -0.12169
  largest force 57.9 meV/Å
point 8
DAV:  19    -0.740582521799E+03    0.14131E-05   -0.60310E-06  1800   0.807E-03
   1 F= -.74058252E+03 E0= -.74058252E+03  d E =-.181759E-13
  in kB      -0.56132    -0.16731   -21.74327    -0.00394     0.05665    -0.11833
  largest force 57.0 meV/Å
point 9
DAV:  14    -0.740592870172E+03    0.20898E-05   -0.11193E-05  2352   0.902E-03
   1 F= -.74059287E+03 E0= -.74059287E+03  d E =-.622219E-42
  in kB      -0.38325    -0.22996   -20.87843    -0.00191     0.00130    -0.02191
  largest force 14.5 meV/Å
point 10
DAV:  14    -0.740598270857E+03    0.53644E-06   -0.67709E-06  2048   0.850E-03
   1 F= -.74059827E+03 E0= -.74059827E+03  d E =-.485907E-37
  in kB      -0.47266    -0.68964   -19.72173     0.01193    -0.03874     0.05661
  largest force 60.7 meV/Å
point 11
DAV:  14    -0.740605626705E+03    0.21842E-06   -0.49630E-06  2008   0.779E-03
   1 F= -.74060563E+03 E0= -.74060563E+03  d E =-.718836E-37
  in kB      -0.53884    -0.42680   -19.81621     0.00979     0.01314    -0.01064
  largest force 31.6 meV/Å
point 12
DAV:  14    -0.740613875016E+03   -0.12928E-05   -0.14429E-05  2584   0.106E-02
   1 F= -.74061388E+03 E0= -.74061388E+03  d E =-.221268E-35
  in kB      -0.49674    -0.14076   -19.64640     0.00087     0.10154    -0.09053
  largest force 29.8 meV/Å
point 13
DAV:  14    -0.740616846731E+03   -0.23610E-05   -0.10017E-05  2496   0.894E-03
   1 F= -.74061685E+03 E0= -.74061685E+03  d E =-.421398E-34
  in kB      -0.53510     0.03052   -19.40019    -0.00411     0.18951    -0.16131
  largest force 53.5 meV/Å
point 14
DAV:   5    -0.740617694467E+03   -0.59181E-06   -0.23317E-06  1536   0.792E-03
   1 F= -.74061769E+03 E0= -.74061769E+03  d E =-.628307E-12
  in kB      -0.50744     0.42925   -19.03799     0.01705     0.25452    -0.15107
  largest force 143.6 meV/Å
point 15
DAV:  14    -0.740629240105E+03   -0.25381E-06   -0.10983E-06  1656   0.505E-03
   1 F= -.74062924E+03 E0= -.74062924E+03  d E =-.164636E-36
  in kB      -0.36339     0.35542   -19.04860    -0.03148     0.20748    -0.14899
  largest force 93.6 meV/Å
point 16
DAV:  15    -0.740640835322E+03    0.22246E-06   -0.34224E-06  1952   0.795E-03
   1 F= -.74064084E+03 E0= -.74064084E+03  d E =-.750418E-39
  in kB      -0.50712    -0.35694   -18.76504    -0.02952     0.18819    -0.13708
  largest force 61.6 meV/Å
point 17
DAV:  29    -0.740635864130E+03   -0.76587E-07   -0.55164E-06  1816   0.721E-03
   1 F= -.74063586E+03 E0= -.74063586E+03  d E =-.417092E-38
  in kB      -0.48597    -0.42585   -18.22714     0.03848     0.03685     0.04292
  largest force 96.3 meV/Å
point 18
DAV:  15    -0.740617501158E+03   -0.21680E-05   -0.43265E-06  1992   0.692E-03
   1 F= -.74061750E+03 E0= -.74061750E+03  d E =-.908733E-33
  in kB      -0.86404    -1.03372   -17.75670     0.05164     0.03051     0.13639
  largest force 69.5 meV/Å
point 19
DAV:  18    -0.740643574882E+03   -0.10641E-05   -0.52042E-06  1912   0.834E-03
   1 F= -.74064357E+03 E0= -.74064357E+03  d E =-.546074E-33
  in kB      -0.51170    -0.27967   -18.35433     0.01575    -0.01266    -0.01420
  largest force 33.4 meV/Å
```

The last point's cell, positions and forces are:

```
  volume of cell :     1858.56
      direct lattice vectors                 reciprocal lattice vectors
    10.314363707  0.023587830  0.032851107     0.097155343 -0.047345643 -0.029793994
     5.173849982 10.624111850 -0.011352541    -0.000215859  0.094230758  0.000114010
     5.207889934 -0.008633783 16.996147086    -0.000187931  0.000154454  0.058894528

 POSITION                                       TOTAL-FORCE (eV/Angst)
 -----------------------------------------------------------------------------------
     18.56547     10.58938     14.48050        -0.015186      0.001760     -0.008019
      3.12617      0.14505      8.39672        -0.002997     -0.000559     -0.000025
      7.04367     10.42267      3.19104        -0.016482     -0.010220      0.016824
      8.22825      8.29721      0.01587        -0.008657     -0.009181     -0.014169
     15.50120      8.43491     13.75212        -0.002599     -0.007709      0.006121
      5.27226      7.56809      2.18826        -0.003583     -0.006738     -0.002483
      7.10701      7.67812      5.74492        -0.000346     -0.002346     -0.000122
     15.37015      8.15392      8.97404         0.001910     -0.004230     -0.002250
      8.18326      7.99452     11.44127        -0.004055      0.007257     -0.000012
      8.08065      5.36925      2.98566        -0.004656     -0.002188     -0.012326
      7.71908      5.24605     14.03946         0.011266      0.003634     -0.000160
      8.37482      5.26097      8.87829        -0.002765     -0.004937     -0.002778
      5.30220      3.17577      7.97748        -0.001918      0.006149      0.012297
     15.60073      2.76364     15.23794         0.001681      0.007464     -0.000562
      8.29492      2.52000      5.80782         0.005863      0.003643      0.008537
     12.25006      3.19503     16.96560         0.014200     -0.004736     -0.008831
      7.28078      2.60778     11.37605        -0.000676     -0.002893      0.005369
      5.33721      2.80840      3.47406        -0.000032      0.000312     -0.001005
     12.47059     10.48761     13.92682         0.013392      0.003485      0.001408
      7.46507      0.02997      8.62131         0.005068     -0.000633      0.007062
      7.62742      0.25948      2.17092         0.002277      0.000141     -0.000454
     17.66042      7.77310     16.94090         0.007326     -0.000921     -0.005166
     10.47824      7.53973     14.70085         0.007486      0.018344     -0.021467
     10.09103      8.38182      3.50904         0.005486     -0.002864     -0.007731
     13.46106      8.32171      5.69573         0.000894      0.004080      0.000564
     10.46834      8.04634      7.45204         0.003592     -0.008334      0.008388
     12.40077      7.96525     11.07918         0.001048     -0.002393      0.004928
     12.64573      5.33806      2.92354        -0.012017      0.004875      0.012082
     13.37799      5.58535     13.90861        -0.012308      0.001971      0.002251
     12.73265      5.45254      8.31622         0.001570      0.000462     -0.002577
     10.45546      2.21739      9.14997        -0.000422      0.007541     -0.002819
     10.30052      2.33859     13.57387         0.000396      0.008146      0.003733
     12.56947      2.74372      5.78768         0.000583     -0.001675      0.008498
      8.32798      2.28963     16.94481         0.004471      0.012723     -0.001580
     13.53048      2.88934     11.29463        -0.007947     -0.001456      0.002969
     10.17178      2.70021      2.03659        -0.005815     -0.006336     -0.002084
      7.69640      2.55522     14.15554         0.000648     -0.006274     -0.000267
     18.15219      7.96054     14.20903        -0.002594      0.004036     -0.002141
      7.86873      2.68514      8.53375         0.000678      0.004223      0.001097
     13.01600      2.80448      8.56324         0.000854      0.004042     -0.001701
     10.50273      0.07393      6.30005         0.001967      0.000110     -0.009973
      5.42585     10.43695      0.01023        -0.004931      0.004709      0.004975
     14.73377     10.50726     11.31525         0.010705     -0.001514     -0.004982
     15.60686      5.59346     11.30689        -0.003041     -0.009473     -0.001481
      4.56284      5.30097      0.00391        -0.002886     -0.003589      0.001834
      4.77659      5.36356      5.55743        -0.009603     -0.000450     -0.000744
      5.53971      0.33239      5.85084         0.000567      0.001491     -0.002808
     15.82693     10.62158     16.57899         0.001064     -0.008345     -0.008962
     10.31890     10.61649     11.24142         0.001608     -0.002833     -0.000342
     10.44691      5.29087     11.53414         0.007518     -0.010571     -0.006105
      9.99502      5.44624      0.14099        -0.004937      0.005942      0.010502
     10.22199      5.30616      5.60746         0.001372      0.002013      0.006243
      7.87064      7.98770      8.52823        -0.001240     -0.004326     -0.000539
     12.86149      8.16220      2.87716        -0.005076     -0.009726      0.004993
     13.02859      2.76741     14.16729         0.000374     -0.000491     -0.001492
      2.55511      2.48899      2.84467         0.011641      0.028852     -0.012272
      7.60757      7.92727      3.17485         0.004743     -0.016175     -0.002176
      7.69177      2.82063      2.52123         0.001174      0.011245      0.005112
     12.80022      8.03103      8.49292        -0.003084     -0.006578     -0.004517
     13.01443      8.03702     14.49465         0.006430      0.002045      0.021335
 -----------------------------------------------------------------------------------
    total drift:                               -0.001386      0.004926     -0.005275
```

The levels, in eV, are:

```
on the mesh  k = 0.5000 0.0000 0.0000  highest filled -0.4069  lowest empty 4.4529
on the mesh  k = 0.0000 0.0000 0.0000  highest filled -0.4601  lowest empty 4.1268
```

The gap is 4.1268 − (-0.4069) = 4.5337 eV.

Step 3:

```
point 1
DAV:  18    -0.739795852499E+03   -0.15151E-05   -0.11464E-05  2472   0.821E-03
   1 F= -.73979585E+03 E0= -.73979585E+03  d E =-.315813E-28
  in kB      -0.04543     0.09169   -19.64781     0.05862    -0.14351    -0.01402
  largest force 48.2 meV/Å
point 2
DAV:  16    -0.739806929599E+03    0.51087E-06   -0.29237E-05  3056   0.139E-02
   1 F= -.73980693E+03 E0= -.73980693E+03  d E =-.223021E-29
  in kB      -0.59740    -0.13427   -19.96751    -0.01837     0.05240    -0.04206
  largest force 18.3 meV/Å
point 3
DAV:  13    -0.739808350689E+03    0.47460E-06   -0.26197E-06  1704   0.661E-03
   1 F= -.73980835E+03 E0= -.73980835E+03  d E =-.104616E-28
  in kB      -0.50880    -0.12805   -19.86095    -0.02011     0.06653    -0.03107
  largest force 11.3 meV/Å
point 4
DAV:  12    -0.739808324966E+03   -0.17304E-06   -0.16784E-05  2440   0.116E-02
   1 F= -.73980832E+03 E0= -.73980832E+03  d E =-.105006E-27
  in kB      -0.46797    -0.16594   -19.88395    -0.01069     0.05506    -0.02652
  largest force 9.1 meV/Å
point 5
DAV:  12    -0.739807680334E+03   -0.80094E-06   -0.43298E-06  1872   0.810E-03
   1 F= -.73980768E+03 E0= -.73980768E+03  d E =-.580334E-26
  in kB      -0.34604    -0.19716   -19.91831     0.01042     0.03477    -0.00945
  largest force 13.1 meV/Å
point 6
DAV:  14    -0.739807666872E+03    0.37533E-06   -0.11048E-05  2392   0.112E-02
   1 F= -.73980767E+03 E0= -.73980767E+03  d E =-.196937E-11
  in kB      -0.34179    -0.19068   -19.91938     0.01044     0.03305    -0.01277
  largest force 13.8 meV/Å
point 7
DAV:  13    -0.739808983683E+03   -0.14895E-05   -0.23918E-05  2800   0.130E-02
   1 F= -.73980898E+03 E0= -.73980898E+03  d E =-.190293E-36
  in kB      -0.44801    -0.14293   -19.94222    -0.01171     0.04202    -0.03076
  largest force 6.0 meV/Å
point 8
DAV:  14    -0.739808973589E+03   -0.20169E-07   -0.39827E-06  1928   0.603E-03
   1 F= -.73980897E+03 E0= -.73980897E+03  d E =-.214051E-23
  in kB      -0.53218    -0.15359   -19.94521    -0.02102     0.04244    -0.05055
  largest force 9.8 meV/Å
```

The last point's cell, positions and forces are:

```
  volume of cell :     1880.39
      direct lattice vectors                 reciprocal lattice vectors
    10.193683026  0.027831240  0.030677393     0.098317746 -0.048171281 -0.028661968
     5.118099787 10.460198176 -0.023763661    -0.000261975  0.095729127  0.000203111
     5.140979836 -0.023430957 17.674231316    -0.000171004  0.000212323  0.056629569

 POSITION                                       TOTAL-FORCE (eV/Angst)
 -----------------------------------------------------------------------------------
     18.45663     10.42586     15.00364         0.002284     -0.001652      0.001080
      3.21085      0.13737      8.78930         0.000521      0.000539      0.001221
      6.71062     10.24046      3.46728         0.000526      0.003461     -0.003376
     13.23300      8.15432     17.57218        -0.002795      0.007229      0.000075
     15.32306      8.41482     14.34591         0.000529     -0.000598     -0.001676
      5.22955      7.35056      2.25370         0.000950     -0.000379     -0.000457
      7.07924      7.44304      6.04358        -0.000189      0.000734      0.000934
     15.13490      7.98440      9.19656         0.002086      0.000659     -0.001391
      7.91086      7.95927     11.88964         0.001157      0.000681     -0.000368
      8.06946      5.28399      3.08262         0.006570      0.000526     -0.000514
      7.58806      5.12985     14.52327        -0.001239     -0.001358     -0.000486
      8.40644      5.19575      9.55453         0.000291      0.000058     -0.002729
      5.27284      3.38871      8.58184         0.000062     -0.001380     -0.000249
     15.42927      2.75349     15.93348         0.003424      0.000935     -0.003110
      8.20674      2.55546      6.40116         0.001430      0.000563     -0.001095
     12.14077      3.29991     17.47295        -0.000343      0.000073      0.003356
      7.24318      2.50442     11.94366         0.003091     -0.000911     -0.000796
      5.36986      2.75783      3.55693        -0.000970      0.001531      0.001475
     12.24005     10.27345     14.42205        -0.002302      0.001259     -0.002652
      7.28244      0.01264      9.06889         0.003023      0.000797     -0.000158
      7.51771      0.27708      1.90908        -0.002768      0.001392      0.001969
     17.50637      7.64438     17.51843        -0.001104     -0.002319     -0.001467
     10.36031      7.25839     15.13030        -0.000505     -0.002666     -0.000973
      9.90764      8.42495      3.52287        -0.001717     -0.005874      0.002655
     13.26539      8.32116      5.67827        -0.001606      0.001558      0.002710
     10.33139      7.92042      7.63586        -0.000451      0.001737     -0.001884
     12.18977      7.74048     11.43715         0.003141     -0.000754      0.001228
     12.44214      5.24749      3.06355        -0.007644     -0.001156     -0.001008
     13.33714      5.52288     14.28407        -0.000489     -0.000098      0.000883
     12.47846      5.35512      8.39096        -0.001097     -0.002063     -0.003771
     10.37906      2.04804      9.57142         0.000781      0.000001     -0.001162
     10.20169      2.21788     14.23493        -0.000899     -0.000925      0.000673
     12.61927      2.60475      6.02243         0.000596     -0.002753      0.003254
      3.08022      2.22824      0.00405         0.001987     -0.001753     -0.001082
     13.29392      2.85827     11.73685         0.002158     -0.001729      0.000295
     10.07731      2.64034      2.04014        -0.001810      0.006710      0.006979
      7.59324      2.45622     14.76389         0.000158     -0.000462      0.000474
     17.93234      7.83198     14.71333         0.001914      0.001058      0.000689
      7.80540      2.65715      9.06683        -0.002720      0.000348      0.000766
     12.88406      2.77323      8.93313        -0.001967      0.000472     -0.000450
     10.37110      0.06477      6.63833        -0.000660      0.000699     -0.000162
      5.35968     10.28066     -0.00536        -0.000308     -0.003709     -0.001258
     14.58980     10.25201     11.75813        -0.001279     -0.000575     -0.000368
     15.52409      5.43986     11.66080        -0.000486     -0.000685     -0.000128
      9.57515      5.22204     17.61396         0.001986     -0.000618      0.000246
      4.63092      5.26526      5.80774        -0.003017      0.000004      0.001548
      5.55156      0.38678      6.15205         0.000232      0.000206      0.001736
     15.65011     10.44666     17.05408        -0.000416      0.000313      0.000887
     10.16640     10.43258     11.70769         0.000559      0.000593      0.000941
     10.30396      5.13840     12.22203         0.000103      0.001120     -0.002115
      9.90106      5.40995      0.21648         0.000553      0.000880     -0.001677
     10.13131      5.20341      5.77385        -0.000822      0.001436     -0.002629
      7.79262      7.83160      8.89244        -0.000297     -0.000072      0.000255
     12.69832      8.08589      2.89581        -0.001335     -0.001407      0.001057
     12.94780      2.74649     14.65808         0.001212     -0.000485     -0.001406
      2.56331      2.38458      2.97724        -0.001629      0.000501     -0.000428
      7.44046      7.78651      3.48255         0.001981      0.000626      0.003381
      7.56074      2.83565      2.28176         0.001804     -0.002191     -0.003293
     12.53504      7.86595      8.90544         0.000399     -0.001339      0.003910
     12.87515      7.87824     15.10297        -0.002645      0.001214     -0.000359
 -----------------------------------------------------------------------------------
    total drift:                                0.001261      0.002839     -0.004876
```

The levels, in eV, are:

```
on the mesh  k = 0.0000 0.5000 0.0000  highest filled -0.4221  lowest empty 4.2431
on the mesh  k = 0.0000 0.0000 0.0000  highest filled -0.4266  lowest empty 4.0642
```

The gap is 4.0642 − (-0.4221) = 4.4863 eV.

Step 4:

```
point 1
DAV:  15    -0.738574181281E+03    0.41003E-06   -0.79718E-06  2040   0.922E-03
   1 F= -.73857418E+03 E0= -.73857418E+03  d E =-.145598E-28
  in kB      -5.54545    -5.43682   -32.19526    -0.07510    -0.10614    -0.24601
  largest force 457.9 meV/Å
point 2
DAV:  17    -0.738778895322E+03   -0.18255E-05   -0.76602E-06  2120   0.968E-03
   1 F= -.73877890E+03 E0= -.73877890E+03  d E =-.133440E-33
  in kB      -1.32745    -1.13072   -24.12534    -0.04429    -0.01941    -0.08248
  largest force 214.2 meV/Å
point 3
DAV:   5    -0.738827916374E+03   -0.29033E-06   -0.26193E-06  1536   0.705E-03
   1 F= -.73882792E+03 E0= -.73882792E+03  d E =-.463995E-32
  in kB      -0.17214     0.00904   -22.36788     0.03792     0.08354    -0.02534
  largest force 149.0 meV/Å
point 4
DAV:  15    -0.738830184920E+03   -0.14317E-05   -0.17796E-05  2792   0.133E-02
   1 F= -.73883018E+03 E0= -.73883018E+03  d E =-.243955E-26
  in kB      -0.40150    -0.18480   -21.80757    -0.01576     0.10164     0.15161
  largest force 173.4 meV/Å
point 5
DAV:  31    -0.738842945209E+03    0.20771E-06   -0.40487E-06  1648   0.634E-03
   1 F= -.73884295E+03 E0= -.73884295E+03  d E =-.432864E-31
  in kB      -0.53814    -0.07801   -22.10419     0.01222     0.03495    -0.01833
  largest force 48.1 meV/Å
point 6
DAV:  11    -0.738851964484E+03   -0.26134E-05   -0.11666E-05  2560   0.118E-02
   1 F= -.73885196E+03 E0= -.73885196E+03  d E =-.124492E-30
  in kB      -0.59400    -0.10899   -21.62479     0.00847     0.02840     0.03306
  largest force 54.7 meV/Å
point 7
DAV:  13    -0.738863213892E+03   -0.29894E-06   -0.27075E-05  2960   0.106E-02
   1 F= -.73886321E+03 E0= -.73886321E+03  d E =-.235080E-28
  in kB      -0.63602    -0.20688   -20.94128    -0.00480     0.02769     0.05884
  largest force 39.8 meV/Å
point 8
DAV:  11    -0.738878200841E+03   -0.52225E-06   -0.24132E-05  3232   0.131E-02
   1 F= -.73887820E+03 E0= -.73887820E+03  d E =-.104396E-28
  in kB      -0.52765    -0.32074   -20.20655    -0.04660     0.00910     0.00338
  largest force 104.0 meV/Å
point 9
DAV:  27    -0.738884297144E+03    0.82589E-06   -0.27161E-06  1512   0.582E-03
   1 F= -.73888430E+03 E0= -.73888430E+03  d E =-.965102E-29
  in kB      -0.40382    -0.26085   -18.99381    -0.06444     0.02545    -0.05847
  largest force 81.9 meV/Å
point 10
DAV:  14    -0.738867478668E+03   -0.14536E-05   -0.13924E-05  2448   0.929E-03
   1 F= -.73886748E+03 E0= -.73886748E+03  d E =-.110536E-25
  in kB      -0.41028    -0.17955   -19.25895    -0.07894    -0.20989     0.05535
  largest force 329.3 meV/Å
point 11
DAV:  13    -0.738890100618E+03    0.96625E-07   -0.22222E-05  3368   0.137E-02
   1 F= -.73889010E+03 E0= -.73889010E+03  d E =-.560444E-30
  in kB      -0.28315     0.09563   -18.96948    -0.02250    -0.00066     0.00460
  largest force 40.6 meV/Å
point 12
DAV:  13    -0.738890036347E+03   -0.93524E-06   -0.47555E-06  1832   0.779E-03
   1 F= -.73889004E+03 E0= -.73889004E+03  d E =-.279975E-31
  in kB      -0.54407    -0.04111   -19.23212     0.00536    -0.04075     0.07254
  largest force 98.4 meV/Å
point 13
DAV:  11    -0.738893412117E+03   -0.25194E-05   -0.27546E-05  3392   0.138E-02
   1 F= -.73889341E+03 E0= -.73889341E+03  d E =-.318362E-31
  in kB      -0.47600    -0.04289   -19.39259    -0.01725    -0.00433    -0.04324
  largest force 74.8 meV/Å
point 14
DAV:  17    -0.738889132353E+03   -0.12814E-06   -0.19461E-05  2888   0.102E-02
   1 F= -.73888913E+03 E0= -.73888913E+03  d E =-.638276E-34
  in kB      -0.52161    -0.36306   -19.31228    -0.05740     0.07609    -0.07677
  largest force 111.3 meV/Å
point 15
DAV:  13    -0.738896323798E+03    0.80533E-06   -0.22891E-05  3112   0.140E-02
   1 F= -.73889632E+03 E0= -.73889632E+03  d E =-.849493E-33
  in kB      -0.40849    -0.12946   -19.29902    -0.01908     0.03217     0.01183
  largest force 27.3 meV/Å
point 16
DAV:  14    -0.738897445515E+03    0.26946E-05   -0.51187E-06  1984   0.661E-03
   1 F= -.73889745E+03 E0= -.73889745E+03  d E =-.104860E-34
  in kB      -0.46556    -0.21798   -19.20000    -0.01116     0.07472    -0.04639
  largest force 49.1 meV/Å
point 17
DAV:  17    -0.738897439273E+03   -0.53809E-06   -0.45492E-06  1792   0.882E-03
   1 F= -.73889744E+03 E0= -.73889744E+03  d E =-.489479E-39
  in kB      -0.46875    -0.21811   -19.20068    -0.01452     0.06839    -0.04333
  largest force 50.3 meV/Å
point 18
DAV:  13    -0.738900135993E+03    0.45471E-06   -0.18917E-05  2632   0.864E-03
   1 F= -.73890014E+03 E0= -.73890014E+03  d E =-.660287E-33
  in kB      -0.44971    -0.14896   -19.06154    -0.02196     0.01781    -0.02670
  largest force 23.6 meV/Å
point 19
DAV:  18    -0.738898416401E+03   -0.26130E-05   -0.26579E-06  1616   0.731E-03
   1 F= -.73889842E+03 E0= -.73889842E+03  d E =-.289103E-33
  in kB      -0.51666     0.00136   -18.64053    -0.01761    -0.08118     0.03194
  largest force 140.0 meV/Å
```

The last point's cell, positions and forces are:

```
  volume of cell :     1902.49
      direct lattice vectors                 reciprocal lattice vectors
    10.016660426  0.024078774  0.022448665     0.100012740 -0.048721074 -0.027641122
     5.025823897 10.354463061 -0.066355581    -0.000233644  0.096693562  0.000537506
     5.035008420 -0.089986529 18.376577750    -0.000123018  0.000408666  0.054452803

 POSITION                                       TOTAL-FORCE (eV/Angst)
 -----------------------------------------------------------------------------------
     18.16199     10.29383     15.62567         0.000067      0.000970     -0.003805
      3.26654      0.06575      9.15619         0.002101     -0.000397     -0.001672
      6.52056     10.09793      3.88377        -0.016029      0.033385      0.022457
     12.92197      7.98052     18.00477        -0.000668      0.006148     -0.004343
     14.98192      8.45774     14.83137         0.001391     -0.000078      0.007599
      5.20368      7.43803      2.02799        -0.014872     -0.008625     -0.017764
      7.00851      7.30862      6.27373         0.001091      0.002260      0.009907
     14.83099      7.78880      9.34147        -0.006359     -0.003520      0.000857
      7.52768      8.06058     12.22335         0.002012     -0.000284     -0.005224
      7.64491      5.15259      3.33312         0.000309      0.005733     -0.000298
      7.25277      5.10227     14.48559         0.031602      0.002429      0.022022
      8.30625      5.12962     10.10277        -0.003179      0.004804      0.010158
      5.20393      3.45048      9.01152        -0.005386      0.007621      0.019604
     15.36884      2.85268     16.61989         0.016466      0.002036     -0.020148
      8.08412      2.56553      6.77241        -0.006502      0.000865      0.029186
     12.07231      3.26751     18.23567        -0.007729     -0.000330     -0.000969
      7.17990      2.29984     12.21905        -0.002023     -0.011080     -0.107133
      5.37284      2.47843      3.92100        -0.013759     -0.015727      0.009052
     11.89101     10.16375     14.85521        -0.000441      0.005657      0.003921
     12.18290     10.31317      9.30324         0.000383      0.002986      0.003857
      7.39904      0.22182      1.71631        -0.002865     -0.005762     -0.005412
     17.12514      7.36864     17.99323         0.003800     -0.002399      0.000291
     10.10895      6.96508     15.51817        -0.004677      0.005799     -0.004068
      9.66460      8.16793      3.30250         0.005283     -0.022643     -0.012583
     13.02434      8.28286      5.59656         0.000622      0.009425      0.008827
     10.18023      7.74503      7.83023         0.011389     -0.003672      0.003793
     12.01436      7.63773     11.84002         0.000628     -0.000639      0.000158
     12.36094      5.18291      3.27774         0.001543     -0.020968      0.003667
     13.14665      5.44074     14.64883        -0.002548      0.004889     -0.002099
     12.12845      5.20345      8.87985         0.000963      0.011164      0.004111
     10.23037      1.89039      9.96730         0.002574      0.000821     -0.004683
      9.97658      2.43559     15.13047        -0.024720      0.005712     -0.005129
     12.44481      2.54934      6.40426        -0.000822      0.003396      0.037242
      3.12726      2.08501      0.56039        -0.010630     -0.001195      0.014340
     13.04755      2.70188     12.29348         0.002184     -0.002487     -0.002601
      9.86671      2.64431      2.41251         0.012388      0.004671      0.003962
      7.33388      2.45909     14.86585         0.012764      0.021436      0.137722
     17.54010      7.71736     15.18035         0.001648     -0.008672     -0.005245
      7.71150      2.62102      9.41811         0.006467     -0.009831     -0.035584
     12.70198      2.66892      9.37199         0.003302     -0.004144     -0.013128
     10.14117      0.00765      6.99044         0.015472      0.008334     -0.014076
      0.38777      0.02725      0.07154        -0.004774      0.000692     -0.006891
     14.48944      9.97277     12.05232        -0.007027      0.009834      0.000658
     15.17448      5.42613     11.97375        -0.020015     -0.017925     -0.060248
      9.36346      4.99063     18.22571         0.009063      0.020949     -0.003032
      4.50546      5.19385      6.16518         0.000665      0.002104     -0.013289
      5.49535      0.30506      6.43978         0.003056     -0.002790      0.006622
     15.29146     10.27755     17.63006         0.009957     -0.009869     -0.003922
      9.94962     10.24296     12.07501        -0.005085      0.003002     -0.000595
     10.25670      4.97471     12.69141        -0.007625     -0.008012      0.006027
      9.65628      5.42194      0.57541        -0.001905     -0.000705      0.010458
      9.93162      5.13049      5.83151         0.013705     -0.008968     -0.016974
      7.66882      7.67513      9.18290         0.001884      0.001154     -0.002461
     12.51558      7.99935      2.83535        -0.001658      0.007575     -0.012758
     12.81833      2.72818     15.35864        -0.000384     -0.003788      0.005358
      2.55382      2.29745      3.34457        -0.000739      0.018014     -0.004225
      7.18056      7.67222      3.66739         0.007742     -0.023627     -0.007611
      7.33993      2.70922      2.36445         0.001316     -0.000079      0.004323
     12.22719      7.71814      9.31692        -0.002036     -0.013185      0.015902
     12.57756      7.75348     15.55625        -0.009378     -0.002466     -0.004111
 -----------------------------------------------------------------------------------
    total drift:                               -0.001486     -0.004909     -0.012510
```

The levels, in eV, are:

```
on the mesh  k = 0.5000 0.0000 0.0000  highest filled -0.4574  lowest empty 4.3620
on the mesh  k = 0.0000 0.0000 0.0000  highest filled -0.4890  lowest empty 4.0140
```

The gap is 4.0140 − (-0.4574) = 4.4714 eV.

The table follows the longest of each kind of bond that the unstrained crystal has, which are the contacts within 1.2 times an atom's nearest distance and under 1 Å longer than the sum of the covalent radii, or else under 1.1 times that sum, counting only a cation's distances to anions. Together, the steps are:

| strain (%) | stress (GPa) | energy (meV/atom) | volume (Å³/atom) | space group | gap on the mesh (eV) | longest Ca–Cl (Å) | longest Cd–Cl (Å) | longest Rb–Cl (Å) | longest Sr–Cl (Å) |
| --- | --- | --- | --- | --- | --- | --- | --- | --- | --- |
| 0.00 | 0.003 | 0.00 | 29.911 | P1 | 4.702 | 2.772 | 2.699 | 3.893 | 2.860 |
| 4.00 | 1.451 | 5.62 | 30.627 | P1 | 4.675 | 2.791 | 2.773 | 4.156 | 2.891 |
| 8.16 | 1.804 | 18.68 | 30.976 | P1 | 4.534 | 2.904 | 3.471 | 5.084 | 2.985 |
| 12.49 | 1.964 | 32.59 | 31.340 | P1 | 4.486 | 2.992 | 4.179 | 5.585 | 3.098 |
| 16.99 | 1.834 | 47.76 | 31.708 | P1 | 4.471 | 4.180 | 4.473 | 5.956 | 3.291 |

At step 4 the atoms were still moving when the relaxation stopped, with a force of 140 meV/Å, so that row is no relaxed state. In the relaxed steps the other five stresses stay within 0.010 GPa of the unstrained cell's. The first step's rise in stress over its strain is 36.2 GPa, where the elastic tensor, calculated separately, gives 40.9 for a very small one. The work of a step is the mean of stress times volume at its two ends, times its logarithmic strain, summed over the components. Up to step 3 that comes to 32.1 meV per atom, against a rise in energy of 32.6.

The stress was at its highest in the last relaxed step, and the next step did not settle, so that stress, 1.96 GPa at a strain of 12.5%, is only a lower bound on this path's strength. By the last relaxed step a new bond has formed, Rb–Cl, from 4.24 Å at rest to 3.30, so the structure is rearranging and not only stretching. A contact that was no bond at rest counts as a new one once it comes from beyond 1.25 to within 1.15 times its atom's nearest distance at rest, or from beyond 1.5 to within 1.2, if it is then under 1 Å longer than the sum of the covalent radii.

### The shear on (0 0 −1) along [−1 0 0]

In Cartesian axes the plane's normal is (0.00, 0.00, -1.00), and the side that it faces slides along (1.00, 0.00, 0.00). Each step adds a strain of 5.3% to the last cell.

Step 1:

```
point 1
DAV:  16    -0.741658618706E+03    0.28858E-05   -0.63751E-06  2152   0.950E-03
   1 F= -.74165862E+03 E0= -.74165862E+03  d E =-.238041E-16
  in kB      -0.36826    -0.43825    -0.26564    -0.04708    -0.00683     2.38404
  largest force 33.3 meV/Å
point 2
DAV:  13    -0.741671351060E+03   -0.65652E-06   -0.91546E-06  2144   0.907E-03
   1 F= -.74167135E+03 E0= -.74167135E+03  d E =-.476736E-12
  in kB      -0.62307    -0.22760    -0.54154    -0.00534     0.05346     2.61318
  largest force 16.4 meV/Å
point 3
DAV:   5    -0.741671177578E+03    0.55625E-07   -0.26859E-06  1536   0.785E-03
   1 F= -.74167118E+03 E0= -.74167118E+03  d E =-.399533E-14
  in kB      -0.44396    -0.10603    -0.24462     0.00867     0.00471     2.90484
  largest force 16.4 meV/Å
point 4
DAV:  11    -0.741672925255E+03    0.18521E-05   -0.52487E-06  1936   0.773E-03
   1 F= -.74167293E+03 E0= -.74167293E+03  d E =-.102874E-11
  in kB      -0.45364    -0.17649    -0.35984    -0.01028     0.04809     2.85517
  largest force 7.4 meV/Å
point 5
DAV:  11    -0.741672841853E+03    0.15667E-05   -0.26408E-05  2672   0.120E-02
   1 F= -.74167284E+03 E0= -.74167284E+03  d E =-.340420E-40
  in kB      -0.48976    -0.14927    -0.33626    -0.01439     0.02228     2.77396
  largest force 5.3 meV/Å
```

The last point's cell, positions and forces are:

```
  volume of cell :     1792.02
      direct lattice vectors                 reciprocal lattice vectors
    10.465901024 -0.017900010  0.000675345     0.095472020 -0.045659606 -0.026685032
     5.206654649 10.890436219 -0.006115504     0.000156924  0.091748617 -0.000079190
     4.393915189  0.006044241 15.709929715    -0.000004043  0.000037678  0.063655125

 POSITION                                       TOTAL-FORCE (eV/Angst)
 -----------------------------------------------------------------------------------
     17.43912     10.84653     12.87405        -0.000352      0.000194     -0.000537
      2.41076      0.11425      7.94137        -0.001278      0.001188     -0.000114
      7.59857     10.76049      2.30448        -0.001018     -0.001065     -0.001288
     12.82944      8.03344     15.68302        -0.001108      0.003484     -0.001317
     14.88785      8.10153     12.52433        -0.000586      0.001837     -0.001259
      5.17776      8.03844      1.84252         0.000442      0.000846      0.000063
      6.90267      8.36789      5.02223        -0.000952     -0.000705      0.001126
     15.12230      8.36674      8.60617         0.001161     -0.000445      0.000558
      7.92129      8.00683     10.55016         0.000059     -0.000691     -0.001709
      7.64937      5.47772      2.63838         0.000186      0.000957      0.000813
      7.00614      5.47766     13.16033        -0.002355     -0.000860     -0.000333
      7.35582      5.38147      7.90381         0.000081     -0.001407      0.001186
      4.79680      2.86923      7.10593         0.001415      0.000965     -0.000392
     15.04057      2.62091     13.87697         0.000262      0.000575      0.000858
      8.21526      2.91017      5.24987         0.000219     -0.003361      0.000336
      7.13566      2.60313      0.13476        -0.003086      0.002151     -0.000350
      6.58972      2.57273     10.43326        -0.000676     -0.000046     -0.000641
      5.20362      2.56630      3.29799        -0.000617      0.001244      0.001282
     12.44499     10.88618     13.21218        -0.001117     -0.000055     -0.000034
     12.49179     10.85437      7.71027         0.001031      0.000761      0.002350
      7.97708      0.17151      2.83851         0.002030     -0.000235      0.002524
     16.86823      8.39273     15.65802        -0.000386     -0.001965      0.000188
      9.76344      8.36987     13.64360        -0.000997     -0.001614      0.001047
     10.15035      8.28700      3.21149        -0.000357     -0.003577      0.002570
     13.50549      8.02392      5.48035        -0.000145      0.002669     -0.000743
     10.16300      8.03436      7.17795         0.000752      0.002394     -0.000226
     11.89426      8.38041     10.47559        -0.001444     -0.000641     -0.000445
     12.89802      5.46349      2.70061        -0.000051      0.000269      0.000627
     12.26338      5.62303     13.04204         0.002289     -0.000473      0.000358
     12.62851      5.52215      8.01198        -0.000077     -0.000626     -0.000186
     10.01531      2.57673      8.47615        -0.000565     -0.001160      0.001555
      9.66562      2.91462     12.28887         0.001100     -0.000553     -0.000610
     12.08249      2.61316      5.28188         0.000791      0.000213      0.001406
      7.83578      2.87817     15.64792         0.000284      0.000200     -0.001241
     13.31308      2.86100     10.47996         0.001391     -0.000265     -0.001379
     10.18995      2.94478      1.92758         0.003480     -0.001409     -0.000879
      7.12417      2.75265     13.07923        -0.000576      0.000071      0.000617
     17.55159      8.16394     13.07543         0.000355     -0.003802     -0.000431
      7.37387      2.68655      7.83605        -0.000933      0.000817     -0.000850
     12.67658      2.79616      7.89355         0.000282      0.001240     -0.000305
     10.00447      0.06802      5.64544        -0.002503     -0.000486      0.000451
     15.39318     10.86888      0.12217        -0.001153      0.000878      0.003560
      9.43394      0.01063     10.63130         0.000551      0.000126      0.003836
     15.24865      5.51942     10.38134         0.004080     -0.000608     -0.002973
      9.84175      5.52273     15.51933         0.003223      0.000203     -0.002701
      5.17279      5.43171      5.03624         0.001856     -0.000794     -0.003024
      9.93949     10.87730      5.35965        -0.000606      0.000856      0.000854
     10.26911     10.84903      0.15085        -0.005169      0.000912      0.000569
      9.72531     10.86286     10.74917        -0.003022     -0.000656      0.003222
     10.07816      5.52249     10.27919         0.001405      0.000595     -0.001182
     14.97011      5.56122     15.59160         0.002283     -0.000032     -0.003388
     10.29634      5.45241      5.06499         0.001168      0.001961     -0.001811
      7.38992      8.20076      7.80458         0.000183     -0.000337      0.000198
     12.95901      8.26623      2.73081        -0.001439     -0.003739      0.000003
     12.33399      2.77287     13.12220         0.000709      0.003155     -0.000152
      2.45816      2.67355      2.57619        -0.000255      0.001272     -0.001184
      7.65749      8.13698      2.50418        -0.001589     -0.002821     -0.001307
      7.71790      2.79574      2.68129         0.000488      0.002696      0.001784
     12.62567      8.18287      7.93517        -0.000014      0.000541     -0.001959
     12.33302      8.24845     13.10210         0.000868     -0.000836      0.001008
 -----------------------------------------------------------------------------------
    total drift:                                0.006220      0.004039     -0.001400
```

The levels, in eV, are:

```
on the mesh  k = 0.5000 0.0000 0.0000  highest filled -0.2446  lowest empty 4.7295
on the mesh  k = 0.0000 0.0000 0.0000  highest filled -0.2674  lowest empty 4.4326
```

The gap is 4.4326 − (-0.2446) = 4.6772 eV.

Step 2:

```
point 1
DAV:  17    -0.741417657977E+03    0.26189E-05   -0.93717E-06  2160   0.113E-02
   1 F= -.74141766E+03 E0= -.74141766E+03  d E =-.393874E-33
  in kB      -0.33885    -0.44620    -0.15961    -0.02112    -0.03356     5.88540
  largest force 17.3 meV/Å
point 2
DAV:  12    -0.741420333300E+03   -0.81961E-06   -0.18311E-05  2752   0.107E-02
   1 F= -.74142033E+03 E0= -.74142033E+03  d E =-.443143E-28
  in kB      -0.51180    -0.19019    -0.37660    -0.01495     0.03398     5.82542
  largest force 9.3 meV/Å
point 3
DAV:   9    -0.741420180852E+03   -0.82408E-06   -0.16536E-05  2464   0.115E-02
   1 F= -.74142018E+03 E0= -.74142018E+03  d E =-.599156E-28
  in kB      -0.48385    -0.18155    -0.36695    -0.01082     0.03887     5.77283
  largest force 2.2 meV/Å
```

The last point's cell, positions and forces are:

```
  volume of cell :     1784.36
      direct lattice vectors                 reciprocal lattice vectors
    10.462295957 -0.026824943  0.000698092     0.095465574 -0.045705515 -0.021679418
     5.195877110 10.861230338 -0.018023436     0.000235775  0.091957859  0.000030095
     3.554836017 -0.014247168 15.683798977    -0.000003978  0.000107710  0.063761062

 POSITION                                       TOTAL-FORCE (eV/Angst)
 -----------------------------------------------------------------------------------
     16.70812     10.79577     12.72794         0.000006      0.000642      0.001010
      2.03111      0.09661      7.99417        -0.000484      0.000198      0.000353
      7.39828     10.72841      2.24208        -0.000351     -0.000012      0.000268
      8.45682      7.96752     -0.00877         0.000334      0.000511      0.000011
     14.18968      7.98000     12.48070         0.000112      0.001747     -0.001223
      5.04802      7.95722      1.77294         0.000303      0.000734     -0.000186
      6.63485      8.40046      4.97870        -0.000743     -0.000189      0.000171
     14.65630      8.39574      8.61684         0.000063      0.000283      0.000215
      7.33808      7.88432     10.55834         0.000099      0.000567      0.000326
      7.47458      5.45744      2.63674         0.000358     -0.000510     -0.000180
      6.28655      5.44699     13.16746        -0.000505     -0.000534     -0.000568
      6.89667      5.34242      7.91342        -0.000728     -0.000576      0.000688
      4.37363      2.89593      7.05001         0.000012     -0.001215     -0.000044
     14.33473      2.49929     13.85250        -0.000028     -0.000544     -0.000166
      7.93906      2.96788      5.26600         0.000997      0.000334      0.000857
      7.13120      2.51657      0.09625        -0.000246      0.000998     -0.000696
      6.02918      2.47242     10.38306         0.000092     -0.000277     -0.000013
      5.06488      2.41001      3.25271        -0.000168      0.000765      0.001211
     11.82756     10.83821     13.22077        -0.000353      0.000754     -0.000133
     12.01676     10.80023      7.59556         0.000024      0.000346      0.000634
      7.97466      0.17430      2.86755        -0.001101      0.000225      0.000107
     16.02063      8.45724     15.59784        -0.000163     -0.000360     -0.000100
      9.05393      8.41540     13.61959        -0.000034     -0.000067      0.000620
     10.00166      8.32953      3.20214        -0.000760     -0.000635     -0.000227
     13.19866      7.91072      5.49203         0.000360     -0.000040      0.000659
      9.71934      7.94718      7.13299        -0.000172     -0.000833      0.000628
     11.30358      8.39287     10.42654        -0.000819      0.000020     -0.000089
     12.76617      5.44519      2.70644         0.000345     -0.000857     -0.000371
     11.54462      5.59111     13.03118         0.000550     -0.000070     -0.000692
     12.16820      5.48762      7.99529         0.000764     -0.000501     -0.000048
      9.57958      2.48172      8.47536        -0.000025      0.000133      0.000573
      8.97109      2.97611     12.27786        -0.000095      0.000724     -0.000499
     11.77511      2.50060      5.23768        -0.000025     -0.000630      0.000290
      7.00685      2.91009     15.66725         0.000102     -0.000272     -0.000468
     12.76677      2.89396     10.49494        -0.000246     -0.000464      0.000076
     10.05790      3.05020      1.90410         0.000249     -0.001522     -0.000776
      6.43409      2.71937     13.06668        -0.000127      0.000668     -0.000397
     16.83983      8.12660     13.04306        -0.000158      0.000087     -0.000293
      6.93717      2.64975      7.80713         0.000187      0.000249      0.000030
     12.25396      2.76460      7.88066         0.000228     -0.000988     -0.000095
      9.63968      0.05060      5.78786        -0.000138      0.000233     -0.002003
     10.01195     -0.01531      0.16632         0.000879      0.000940      0.000347
      8.75452     -0.00284     10.66364         0.000556      0.001457      0.000817
     14.78963      5.48094     10.27976        -0.000279     -0.000556      0.000820
      9.09668      5.47569     15.39063        -0.000319      0.000337     -0.000187
      5.00414      5.37504      4.92749        -0.000148     -0.000461      0.000806
      9.41091     10.81295      5.36921        -0.000036      0.000165     -0.000512
     10.18815     10.84727      0.36154         0.000991      0.001363     -0.001141
      9.08532     10.81131     10.87458         0.000273     -0.000111     -0.000368
      9.59171      5.48647     10.18036        -0.000189     -0.000844     -0.000360
     14.22418      5.54708     15.44390        -0.000858     -0.000698      0.000692
     10.12903      5.44032      4.96330         0.000238     -0.000581      0.000378
      6.94326      8.16046      7.79569        -0.000213     -0.000715      0.000583
     12.83525      8.24890      2.72204         0.000835     -0.001847     -0.000832
     11.63374      2.74002     13.08560        -0.000071      0.001084     -0.000803
      2.30656      2.66608      2.56270         0.000242     -0.000112     -0.000149
      7.50861      8.11124      2.47342         0.000546     -0.000436     -0.000154
      7.59311      2.77590      2.67652        -0.000134      0.000771      0.000225
     12.17249      8.14888      7.90190        -0.000198      0.000142      0.000232
     11.63851      8.21507     13.07730         0.000162      0.000982      0.000145
 -----------------------------------------------------------------------------------
    total drift:                                0.003744      0.003431     -0.002917
```

The levels, in eV, are:

```
on the mesh  k = 0.0000 0.0000 0.0000  highest filled -0.1415  lowest empty 4.4184
```

The gap is 4.4184 − (-0.1415) = 4.5599 eV.

Step 3:

```
point 1
DAV:  16    -0.740968903068E+03   -0.36220E-06   -0.22105E-06  1824   0.741E-03
   1 F= -.74096890E+03 E0= -.74096890E+03  d E =-.258233E-15
  in kB      -0.48662    -0.49580    -0.34659    -0.00956     0.01884     9.55137
  largest force 14.9 meV/Å
point 2
DAV:  11    -0.740970117107E+03   -0.18590E-05   -0.28487E-06  1856   0.690E-03
   1 F= -.74097012E+03 E0= -.74097012E+03  d E =-.754576E-12
  in kB      -0.43849    -0.14184    -0.33491    -0.01364     0.03080     9.47217
  largest force 4.0 meV/Å
```

The last point's cell, positions and forces are:

```
  volume of cell :     1772.31
      direct lattice vectors                 reciprocal lattice vectors
    10.434470867 -0.031730674  0.000715944     0.095698404 -0.045688628 -0.016682584
     5.177933235 10.854915775 -0.025551449     0.000279732  0.091990978  0.000107599
     2.711155080 -0.026520309 15.624971306    -0.000003928  0.000152526  0.064001058

 POSITION                                       TOTAL-FORCE (eV/Angst)
 -----------------------------------------------------------------------------------
     15.95965     10.77803     12.62403        -0.000490      0.001838      0.001317
      1.64475      0.08473      8.00168         0.000086      0.000616      0.001029
      7.22994     10.71714      2.19120         0.000905      0.000349      0.000439
      8.48081      7.93174      0.01438         0.000290      0.001511     -0.000261
     13.46597      7.91398     12.38884        -0.000469     -0.000786     -0.002509
      4.92320      7.90958      1.69493        -0.000298     -0.000610      0.000799
      6.31277      8.42938      4.92685         0.001198      0.000518      0.000146
     14.15652      8.43604      8.62690        -0.000095     -0.000199     -0.000766
      6.75078      7.81174     10.54656        -0.000800     -0.000806      0.001196
      7.31184      5.45170      2.62779         0.002029     -0.000904     -0.001077
      5.55838      5.43456     13.12665        -0.002350     -0.001446      0.001418
      6.44115      5.32567      7.89446         0.002056     -0.001308     -0.000046
      3.94997      2.92917      6.97256        -0.000782      0.001327      0.000647
     13.59477      2.40146     13.81797        -0.000472     -0.000561     -0.000973
      7.66104      3.01540      5.27476         0.003322     -0.000122     -0.001189
      7.08244      2.46296      0.05808        -0.001253      0.000479      0.000034
      5.43447      2.40043     10.30895        -0.000024      0.000106     -0.000316
      4.91169      2.32513      3.25055         0.001158      0.000640     -0.000072
      5.98578     -0.03017     13.21979        -0.000748      0.000664      0.000865
     11.54212     10.78120      7.49712        -0.000307     -0.001138      0.000217
      7.86780      0.17581      2.86776        -0.003436      0.001890     -0.000454
     15.11717      8.49881     15.50586        -0.000727      0.000228     -0.000425
      8.33088      8.46355     13.59394        -0.000646     -0.000030      0.000086
      9.83219      8.37032      3.23010        -0.000412      0.001070      0.000768
     12.86628      7.84774      5.49342        -0.000793     -0.000914      0.000347
      9.26489      7.88859      7.06731         0.001288      0.000230     -0.000494
     10.66771      8.42335     10.35967        -0.000745      0.000754      0.000305
     12.59641      5.43723      2.69991        -0.000193     -0.001061     -0.002136
     10.82202      5.58022     12.99285        -0.000707      0.000482      0.000673
     11.69677      5.46906      7.95208        -0.000114     -0.000145      0.000423
      9.12416      2.41501      8.47977         0.000987      0.000013      0.000917
      8.25579      3.04351     12.22686        -0.000804     -0.000350     -0.000188
     11.42325      2.41079      5.17976        -0.000095     -0.000085     -0.000000
      3.45064      2.98066      0.02943        -0.001751      0.000327     -0.000281
     12.18075      2.93425     10.48932        -0.000121      0.000160      0.001392
      9.90188      3.10810      1.86950         0.000538     -0.003219     -0.001510
      5.72749      2.70357     13.02625        -0.001212     -0.000017     -0.000440
     16.09690      8.11318     12.98792         0.000616     -0.000249     -0.000237
      6.49389      2.63123      7.76725         0.001050     -0.000305     -0.000115
     11.80675      2.74328      7.84681        -0.001144      0.000478     -0.000466
      9.24947      0.03979      5.86671         0.000924      0.000294     -0.000758
      9.86042     -0.00999      0.18312         0.001122      0.000426     -0.000820
      8.06269     -0.00741     10.65104         0.000541      0.000290     -0.000461
     14.28339      5.46185     10.17293         0.001442     -0.001748     -0.001804
      8.32974      5.45377     15.25355        -0.003025     -0.001152      0.000992
      4.82390      5.34483      4.84418         0.000322      0.001198     -0.000869
      8.95147     10.78769      5.35410        -0.000541     -0.000756     -0.000821
      4.92674      0.00372      0.51793         0.000878      0.000998      0.002046
      8.42892     10.79930     10.94630         0.000040      0.001158      0.001675
      9.09077      5.47181     10.08044         0.002436     -0.001009     -0.001972
     13.44712      5.53036     15.31316         0.000442     -0.002188      0.001751
      9.93229      5.43962      4.88477         0.000554      0.001929      0.001493
      6.48602      8.14786      7.76868         0.000840     -0.000324      0.000087
     12.68825      8.24212      2.70660        -0.000937      0.000193     -0.000106
     10.90685      2.72586     13.02838        -0.000331      0.000817      0.000356
      2.15845      2.66008      2.55018        -0.001131     -0.000216      0.001288
      7.36103      8.10451      2.44503         0.001689      0.001355      0.001266
      7.44325      2.76957      2.66707         0.001006     -0.001228     -0.001248
     11.69829      8.13789      7.85854        -0.000615     -0.000411     -0.000669
     10.92537      8.20722     13.03034        -0.000192      0.000948     -0.000493
 -----------------------------------------------------------------------------------
    total drift:                                0.003504      0.001294      0.000995
```

The levels, in eV, are:

```
on the mesh  k = 0.0000 0.0000 0.0000  highest filled 0.0170  lowest empty 4.4060
```

The gap is 4.4060 − 0.0170 = 4.3890 eV.

Step 4:

```
point 1
DAV:   5    -0.740297497552E+03   -0.47310E-06   -0.18872E-06  1536   0.673E-03
   1 F= -.74029750E+03 E0= -.74029750E+03  d E =-.589638E-20
  in kB      -0.44205    -0.52119    -0.24010     0.00010     0.02196    13.50265
  largest force 12.2 meV/Å
point 2
DAV:   5    -0.740297497551E+03   -0.47308E-06   -0.18872E-06  1536   0.673E-03
   1 F= -.74029750E+03 E0= -.74029750E+03  d E =-.589585E-20
  in kB      -0.44205    -0.52119    -0.24010     0.00010     0.02196    13.50265
  largest force 12.2 meV/Å
point 3
DAV:   5    -0.740297497551E+03   -0.47274E-06   -0.18873E-06  1536   0.673E-03
   1 F= -.74029750E+03 E0= -.74029750E+03  d E =-.589563E-20
  in kB      -0.44205    -0.52119    -0.24010     0.00010     0.02196    13.50265
  largest force 12.2 meV/Å
point 4
DAV:  17    -0.740297499959E+03   -0.31365E-06   -0.18654E-05  2880   0.869E-03
   1 F= -.74029750E+03 E0= -.74029750E+03  d E =-.395668E-20
  in kB      -0.42788    -0.50735    -0.22487    -0.00061     0.02251    13.50224
  largest force 12.8 meV/Å
point 5
DAV:  10    -0.740298167797E+03   -0.22899E-06   -0.15963E-06  1740   0.583E-03
   1 F= -.74029817E+03 E0= -.74029817E+03  d E =-.324165E-17
  in kB      -0.50131    -0.22859    -0.38808    -0.01095     0.03740    13.42186
  largest force 2.4 meV/Å
```

The last point's cell, positions and forces are:

```
  volume of cell :     1757.70
      direct lattice vectors                 reciprocal lattice vectors
    10.388274300 -0.036954797  0.000727780     0.096100902 -0.045622039 -0.011650168
     5.150962083 10.858034586 -0.030349954     0.000327063  0.091943004  0.000164962
     1.869529744 -0.034562230 15.556882982    -0.000003858  0.000181506  0.064281096

 POSITION                                       TOTAL-FORCE (eV/Angst)
 -----------------------------------------------------------------------------------
     15.18523     10.76817     12.52033         0.000032      0.000316     -0.000455
      1.25348      0.07897      7.99502         0.000237      0.000272      0.000176
      7.06304     10.71843      2.13901        -0.001565     -0.000340     -0.000105
      8.49025      7.89270      0.03719        -0.000164     -0.000419      0.000897
     12.71806      7.85384     12.28899         0.000152     -0.000802     -0.001722
      4.80604      7.87195      1.60907        -0.000726      0.000035      0.001187
      5.95298      8.46431      4.87256        -0.001030      0.001714      0.001349
     13.62510      8.48361      8.64399         0.000818     -0.000108     -0.001509
      6.15232      7.74955     10.52929         0.001475      0.000191      0.000278
      7.14794      5.44879      2.61756         0.000319     -0.000127      0.000066
      4.82658      5.42746     13.07732         0.000303     -0.000561     -0.000853
      5.99340      5.32041      7.86549         0.001268      0.000347     -0.000189
      3.52598      2.97821      6.88408        -0.001546      0.001168      0.000871
     12.82651      2.30489     13.78272         0.000099     -0.002108     -0.000181
      7.38134      3.06358      5.28612         0.001589     -0.000516      0.000254
      7.01408      2.40310      0.01938        -0.000116     -0.000526     -0.000723
      4.81493      2.34578     10.22778         0.000148     -0.000909      0.000453
      4.75664      2.25111      3.26193        -0.000291      0.000007      0.000267
      5.32122     -0.03538     13.19040        -0.000111     -0.000535      0.000114
     11.05108     10.78070      7.41553        -0.000004     -0.000624     -0.000125
      7.75013      0.18020      2.86821        -0.000372      0.000418      0.000214
     14.19062      8.53651     15.41090        -0.000428      0.000450     -0.000452
      7.59144      8.51714     13.56928         0.000208      0.000733      0.001014
      9.64557      8.42354      3.26417        -0.001191     -0.000144      0.000909
     12.52491      7.80670      5.49673        -0.000443     -0.000301     -0.000106
      8.80277      7.84733      6.98384         0.001160      0.000979     -0.000939
      9.99797      8.46309     10.29037        -0.000590     -0.000411     -0.000234
     12.41865      5.43708      2.69558        -0.001518      0.000444      0.000156
     10.08175      5.57092     12.94924        -0.001062     -0.000469      0.000904
     11.21120      5.45865      7.90326         0.000230      0.001137      0.000034
      8.65006      2.35253      8.49713         0.000057     -0.000452      0.000540
      7.52374      3.10776     12.15419         0.000788     -0.000039      0.000181
     11.04707      2.33049      5.11944         0.000364     -0.000138     -0.000015
      3.43501      3.04275      0.07886        -0.000371      0.000674     -0.000020
     11.57345      2.98563     10.47953        -0.000124      0.000761      0.000731
      9.73755      3.16742      1.82538        -0.000239     -0.000387     -0.001182
      5.00941      2.69269     12.98296         0.000321     -0.000658     -0.000092
     15.32725      8.10570     12.92731         0.000109     -0.000070     -0.000438
      6.04273      2.62384      7.73019         0.000363     -0.000010      0.000215
     11.34132      2.72881      7.81095         0.000153      0.000704      0.000384
      8.83416      0.03692      5.93290         0.000254      0.000245      0.000202
      9.70848     -0.00471      0.18992         0.000064      0.001107     -0.000351
      7.35353     -0.01711     10.62371         0.000255      0.000859      0.000175
     13.75859      5.44965     10.06692         0.001253     -0.000870     -0.001448
      7.55790      5.43835     15.12612         0.000047     -0.000327     -0.000509
      4.65619      5.31967      4.76701        -0.001677      0.001122      0.000162
      8.49944     10.78033      5.33282        -0.000462     -0.000105      0.000277
      4.84739      0.00679      0.62059         0.000211      0.000321     -0.000073
      7.75163     10.80344     10.99273        -0.000049      0.000411      0.000482
      8.59170      5.45983      9.98486         0.000191     -0.001018      0.000708
     12.66111      5.51301     15.19020         0.000920     -0.000983     -0.000994
      9.72430      5.44670      4.80865         0.000562      0.000230      0.000759
      6.01917      8.14846      7.73784         0.000678      0.000310      0.000177
     12.53696      8.24433      2.69901        -0.000890     -0.000267     -0.000575
     10.15803      2.71235     12.96245         0.000215     -0.000295      0.000249
      2.01440      2.65829      2.54531        -0.000104      0.000229      0.000285
      7.21175      8.10788      2.41297        -0.000228     -0.000225      0.000054
      7.28914      2.76420      2.65792         0.000130      0.000313     -0.000353
     11.20683      8.13837      7.80744         0.000091     -0.000301     -0.001100
     10.19034      8.20470     12.97599         0.000236     -0.000449      0.000020
 -----------------------------------------------------------------------------------
    total drift:                               -0.001931     -0.005850     -0.006268
```

The levels, in eV, are:

```
on the mesh  k = 0.0000 0.0000 0.0000  highest filled 0.1840  lowest empty 4.3884
```

The gap is 4.3884 − 0.1840 = 4.2044 eV.

Step 5:

```
point 1
DAV:  16    -0.739413993057E+03    0.71137E-07   -0.17381E-05  2800   0.101E-02
   1 F= -.73941399E+03 E0= -.73941399E+03  d E =-.298490E-33
  in kB      -0.55635    -0.58311    -0.33399    -0.02330     0.02602    16.71915
  largest force 23.1 meV/Å
point 2
DAV:  11    -0.739416130192E+03    0.25717E-05   -0.14144E-06  1752   0.618E-03
   1 F= -.73941613E+03 E0= -.73941613E+03  d E =-.140300E-34
  in kB      -0.48274    -0.17461    -0.36062    -0.01335     0.03238    16.57821
  largest force 31.0 meV/Å
point 3
DAV:  14    -0.739414727772E+03    0.34003E-06   -0.40620E-06  1968   0.790E-03
   1 F= -.73941473E+03 E0= -.73941473E+03  d E =-.359178E-32
  in kB      -0.32307     0.48457    -0.40611    -0.01512     0.05083    16.04447
  largest force 38.5 meV/Å
point 4
DAV:  13    -0.739418732783E+03   -0.74036E-06   -0.41648E-06  2048   0.653E-03
   1 F= -.73941873E+03 E0= -.73941873E+03  d E =-.810536E-30
  in kB      -0.19619     0.91314    -0.41424     0.00763     0.04906    15.58471
  largest force 49.5 meV/Å
point 5
DAV:  18    -0.739430148919E+03   -0.56079E-06   -0.13696E-06  1520   0.625E-03
   1 F= -.73943015E+03 E0= -.73943015E+03  d E =-.183841E-25
  in kB      -0.29476     0.69213    -0.43586    -0.00070     0.02995    15.21983
  largest force 37.5 meV/Å
point 6
DAV:  19    -0.739449802705E+03    0.93163E-06   -0.65756E-06  1728   0.607E-03
   1 F= -.73944980E+03 E0= -.73944980E+03  d E =-.268660E-22
  in kB      -0.25996     0.06830    -0.67362    -0.02963     0.01576    14.42962
  largest force 41.1 meV/Å
point 7
DAV:  18    -0.739450177043E+03   -0.72615E-06   -0.81459E-06  2024   0.855E-03
   1 F= -.73945018E+03 E0= -.73945018E+03  d E =-.117913E-22
  in kB      -0.08246    -0.65850    -0.59321    -0.04767    -0.00416    14.16503
  largest force 108.0 meV/Å
point 8
DAV:  23    -0.739454347828E+03   -0.57871E-06   -0.87488E-06  2104   0.871E-03
   1 F= -.73945435E+03 E0= -.73945435E+03  d E =-.330730E-21
  in kB      -0.65059    -0.55080    -0.52500    -0.01727     0.00964    14.53777
  largest force 48.6 meV/Å
point 9
DAV:  13    -0.739457988642E+03   -0.13932E-05   -0.59362E-06  1976   0.766E-03
   1 F= -.73945799E+03 E0= -.73945799E+03  d E =-.315533E-21
  in kB      -0.65666    -0.80437    -0.25138    -0.02649    -0.00305    14.32745
  largest force 33.4 meV/Å
point 10
DAV:  10    -0.739460973584E+03   -0.16404E-05   -0.12450E-05  2576   0.117E-02
   1 F= -.73946097E+03 E0= -.73946097E+03  d E =-.337905E-21
  in kB      -0.45806    -0.46235    -0.34821    -0.04976     0.00828    14.31543
  largest force 24.8 meV/Å
point 11
DAV:   5    -0.739445713571E+03   -0.25630E-06   -0.25034E-06  1536   0.647E-03
   1 F= -.73944571E+03 E0= -.73944571E+03  d E =-.103973E-25
  in kB      -0.36398     0.02381    -0.77167    -0.10519     0.01776    14.30802
  largest force 91.8 meV/Å
point 12
DAV:  15    -0.739460980517E+03    0.12791E-07   -0.28748E-05  3024   0.151E-02
   1 F= -.73946098E+03 E0= -.73946098E+03  d E =-.319215E-35
  in kB      -0.49830    -0.51753    -0.38873    -0.05145     0.00731    14.31461
  largest force 26.3 meV/Å
point 13
DAV:  10    -0.739462119990E+03   -0.25598E-05   -0.14823E-05  2688   0.119E-02
   1 F= -.73946212E+03 E0= -.73946212E+03  d E =-.582305E-27
  in kB      -0.48076    -0.15019    -0.34896    -0.01182     0.03293    14.30452
  largest force 9.7 meV/Å
point 14
DAV:  16    -0.739419782309E+03    0.13607E-06   -0.73775E-06  2016   0.104E-02
   1 F= -.73941978E+03 E0= -.73941978E+03  d E =-.286545E-21
  in kB      -0.69557     1.47173    -0.42238     0.17351     0.15471    14.09801
  largest force 139.5 meV/Å
point 15
DAV:  14    -0.739461532749E+03   -0.84372E-07   -0.30363E-06  1936   0.653E-03
   1 F= -.73946153E+03 E0= -.73946153E+03  d E =-.124304E-21
  in kB      -0.54975    -0.01526    -0.40424     0.00995     0.05370    14.26623
  largest force 22.0 meV/Å
point 16
DAV:  10    -0.739462223454E+03   -0.94049E-07   -0.11395E-05  2496   0.103E-02
   1 F= -.73946222E+03 E0= -.73946222E+03  d E =-.142605E-21
  in kB      -0.49794    -0.17523    -0.36395    -0.01654     0.03620    14.29205
  largest force 6.1 meV/Å
```

The last point's cell, positions and forces are:

```
  volume of cell :     1750.29
      direct lattice vectors                 reciprocal lattice vectors
    10.347312454 -0.079793904  0.000751378     0.096295764 -0.045148464 -0.006560349
     5.087138886 10.855396555 -0.035754126     0.000707821  0.091789130  0.000229036
     1.035868604 -0.046730514 15.526546791    -0.000003030  0.000213554  0.064406666

 POSITION                                       TOTAL-FORCE (eV/Angst)
 -----------------------------------------------------------------------------------
     14.40914     10.71354     12.53156        -0.002498     -0.000021     -0.000406
      0.74089      0.06415      7.98381         0.004124      0.001049      0.001227
      6.97234     10.71772      2.07646        -0.002471      0.000947      0.002227
      9.76207      7.78815     15.42568        -0.003335      0.002183      0.001042
     11.99809      7.84315     12.25358        -0.002434     -0.002993      0.000215
      4.94952      7.83070      1.45221        -0.001852      0.000093     -0.001510
      4.91813      8.52923      4.88856         0.000376     -0.002465     -0.004055
     12.89406      8.48007      8.68659         0.003157     -0.000210     -0.000598
      5.44204      7.75233     10.54395         0.000423     -0.001332     -0.000670
      7.09286      5.40171      2.54250        -0.002246      0.000174      0.000760
      4.11594      5.41393     13.04714        -0.001016     -0.001654     -0.000223
      5.36879      5.30364      7.91509         0.003842     -0.000962     -0.000265
      3.02634      2.99092      6.72640         0.001833      0.001481      0.002670
     12.07896      2.21122     13.75845        -0.001223      0.000134     -0.001194
      7.13546      3.14455      5.35425        -0.000544     -0.001918      0.000299
      8.07997      2.30675     15.51211        -0.001273      0.000638      0.001278
      4.15782      2.33171     10.19297         0.000392     -0.000159     -0.002320
      4.70682      2.13327      3.28562        -0.002373      0.003040      0.000686
      4.64944     -0.04927     13.17385        -0.000626      0.000448     -0.001358
     10.33607     10.77058      7.42554         0.004005      0.000564     -0.001321
      7.72859      0.19491      2.87126        -0.004920      0.001206      0.000344
     12.40038      8.49146     -0.01700        -0.001065     -0.001243      0.001272
      6.90304      8.50796     13.55949        -0.000629      0.000627     -0.000909
      9.49822      8.44996      3.23250         0.002282      0.000031      0.001097
     11.83227      7.79905      5.55809         0.001269     -0.004221      0.002706
      8.08422      7.74826      6.86767         0.004049      0.000544     -0.001722
      9.24752      8.45193     10.21060         0.002983      0.000370     -0.004349
     12.40616      5.42237      2.79462        -0.000918     -0.001287     -0.002907
      9.40753      5.52583     12.86685        -0.000860     -0.000669      0.001344
     10.55720      5.40208      7.90744         0.003717     -0.000788     -0.000276
      8.06106      2.27582      8.57026         0.002891     -0.001091      0.000928
      6.80202      3.13168     12.14578        -0.002028     -0.001363     -0.001903
     10.59378      2.16014      5.04446         0.005318      0.002543      0.001702
      3.43658      3.09307      0.14892        -0.003591     -0.002250     -0.001419
     10.94045      2.92439     10.44433         0.000244      0.001283      0.000675
      9.70540      3.19869      1.78649        -0.003380     -0.000363      0.001878
      4.30016      2.66830     12.99152        -0.000639     -0.000624     -0.000269
     14.57898      8.05713     12.97248        -0.000756     -0.000422     -0.000260
      5.47970      2.61017      7.73874         0.000008     -0.000409      0.000103
     10.78633      2.67206      7.74833         0.001811     -0.000040      0.001111
      8.21150      0.04987      6.07158        -0.000004      0.003457      0.004697
      9.67323      0.01657      0.19238        -0.003564      0.000634      0.001045
      6.66665     -0.03503     10.62985        -0.001200      0.001450     -0.000697
     13.07672      5.43001     10.05975         0.000121     -0.001976     -0.001430
      6.83642      5.33578     14.98364        -0.001046      0.000434      0.002090
      4.67584      5.20579      4.71011        -0.001950     -0.000607     -0.000053
      7.88210     10.65132      5.29622         0.003054      0.003838      0.001512
      4.93418     -0.02572      0.69229        -0.001164      0.000455     -0.000405
      7.01740     10.79676     11.00524         0.001079      0.000998      0.000474
      7.92972      5.42583      9.93862         0.004588     -0.002133     -0.002783
     12.00151      5.42038     15.19314        -0.002697      0.001940     -0.000937
      9.57735      5.45088      4.71130         0.000378     -0.000954     -0.000014
      5.29925      8.14462      7.73560         0.001100      0.000692     -0.000735
     12.81621      8.22283      2.91093         0.002841      0.000243     -0.002136
      9.44185      2.67304     12.89860        -0.002067     -0.000964     -0.000733
      1.97008      2.66031      2.63632         0.000322     -0.000071     -0.000177
      7.34010      8.08165      2.03829         0.001552      0.000195     -0.000495
      7.24847      2.75428      2.67854        -0.001040      0.001097      0.000278
     10.48605      8.10677      7.77349        -0.001578      0.000667      0.004159
      9.46228      8.17666     12.85054        -0.000770     -0.000266      0.000710
 -----------------------------------------------------------------------------------
    total drift:                               -0.001047     -0.002881     -0.000820
```

The levels, in eV, are:

```
on the mesh  k = 0.0000 0.0000 0.0000  highest filled 0.3136  lowest empty 4.3594
```

The gap is 4.3594 − 0.3136 = 4.0458 eV.

Step 6:

```
point 1
DAV:  15    -0.738369608379E+03    0.28761E-05   -0.13195E-05  2312   0.109E-02
   1 F= -.73836961E+03 E0= -.73836961E+03  d E =-.715053E-34
  in kB       0.41755     0.29631     0.57069    -0.00013     0.08728    23.18030
  largest force 236.8 meV/Å
point 2
DAV:   5    -0.738536067768E+03   -0.41203E-06   -0.20913E-06  1536   0.709E-03
   1 F= -.73853607E+03 E0= -.73853607E+03  d E =-.330406E-33
  in kB      -0.20770    -0.21965    -0.30741    -0.06181     0.11227    17.70728
  largest force 55.5 meV/Å
point 3
DAV:  16    -0.738536077759E+03    0.95938E-06   -0.32632E-06  1800   0.859E-03
   1 F= -.73853608E+03 E0= -.73853608E+03  d E =-.181260E-34
  in kB      -0.23134    -0.24397    -0.33365    -0.06086     0.11141    17.70702
  largest force 55.6 meV/Å
point 4
DAV:  17    -0.738548055904E+03    0.65927E-06   -0.29200E-05  3112   0.121E-02
   1 F= -.73854806E+03 E0= -.73854806E+03  d E =-.483718E-32
  in kB      -0.48588    -0.13782    -0.31297     0.03638     0.03856    17.16485
  largest force 39.2 meV/Å
point 5
DAV:  18    -0.738544620457E+03    0.12828E-05   -0.46504E-06  1848   0.803E-03
   1 F= -.73854462E+03 E0= -.73854462E+03  d E =-.129156E-28
  in kB      -1.05282    -0.21518    -0.60513     0.13087    -0.01775    16.13115
  largest force 74.9 meV/Å
point 6
DAV:  14    -0.738551353487E+03   -0.10169E-05   -0.81940E-06  2072   0.878E-03
   1 F= -.73855135E+03 E0= -.73855135E+03  d E =-.436177E-28
  in kB      -0.85557    -0.44012    -0.67547    -0.01463     0.03583    16.94422
  largest force 57.0 meV/Å
point 7
DAV:  10    -0.738551037741E+03   -0.11169E-05   -0.77171E-06  2304   0.783E-03
   1 F= -.73855104E+03 E0= -.73855104E+03  d E =-.111463E-27
  in kB      -0.48474    -0.12443    -0.32683     0.01084    -0.00506    17.10721
  largest force 15.8 meV/Å
point 8
DAV:  10    -0.738551440235E+03   -0.44693E-06   -0.41356E-06  1880   0.718E-03
   1 F= -.73855144E+03 E0= -.73855144E+03  d E =-.115360E-26
  in kB      -0.53401    -0.16787    -0.36857     0.00841     0.00608    17.15047
  largest force 19.3 meV/Å
point 9
DAV:   5    -0.738542412206E+03   -0.32836E-06   -0.20779E-06  1536   0.674E-03
   1 F= -.73854241E+03 E0= -.73854241E+03  d E =-.198931E-28
  in kB      -0.60607    -0.21298    -0.32023     0.00264     0.02276    17.22848
  largest force 42.1 meV/Å
point 10
DAV:  15    -0.738551442102E+03    0.27659E-05   -0.76619E-06  2120   0.977E-03
   1 F= -.73855144E+03 E0= -.73855144E+03  d E =-.140399E-42
  in kB      -0.56652    -0.19501    -0.39684     0.00847     0.00518    17.15302
  largest force 14.1 meV/Å
point 11
DAV:  15    -0.738555573999E+03    0.27758E-07   -0.34108E-06  1680   0.847E-03
   1 F= -.73855557E+03 E0= -.73855557E+03  d E =-.497095E-11
  in kB      -0.50105    -0.20189    -0.38965    -0.00613     0.05223    16.89551
  largest force 16.6 meV/Å
point 12
DAV:  19    -0.738558329080E+03    0.44649E-06   -0.77895E-06  1824   0.862E-03
   1 F= -.73855833E+03 E0= -.73855833E+03  d E =-.790191E-33
  in kB      -0.46242    -0.20235    -0.38546    -0.00768     0.04633    16.62376
  largest force 20.2 meV/Å
point 13
DAV:  19    -0.738560824907E+03    0.14281E-05   -0.96828E-07  1576   0.501E-03
   1 F= -.73856082E+03 E0= -.73856082E+03  d E =-.310338E-24
  in kB      -0.35493    -0.21622    -0.35071     0.02133    -0.01190    15.95350
  largest force 72.6 meV/Å
point 14
DAV:  12    -0.738560053207E+03   -0.89523E-06   -0.90920E-06  2368   0.929E-03
   1 F= -.73856005E+03 E0= -.73856005E+03  d E =-.338586E-27
  in kB      -0.58835    -0.31724    -0.46618    -0.02157     0.02894    16.56472
  largest force 40.4 meV/Å
point 15
DAV:  11    -0.738559005282E+03   -0.86555E-06   -0.36343E-06  1896   0.685E-03
   1 F= -.73855901E+03 E0= -.73855901E+03  d E =-.139335E-27
  in kB      -0.46306    -0.18163    -0.37860    -0.01051     0.02906    16.63594
  largest force 17.7 meV/Å
```

The last point's cell, positions and forces are:

```
  volume of cell :     1736.16
      direct lattice vectors                 reciprocal lattice vectors
    10.294738771 -0.083217605  0.000714070     0.096773098 -0.045029503 -0.001412997
     5.059757383 10.874920530 -0.031047382     0.000740521  0.091610811  0.000230109
     0.206748841 -0.040478073 15.449737044    -0.000002985  0.000186180  0.064726548

 POSITION                                       TOTAL-FORCE (eV/Angst)
 -----------------------------------------------------------------------------------
     13.60792     10.72587     12.44124        -0.003759     -0.000445      0.001246
      0.30385      0.05668      7.98329         0.002690      0.000234      0.001337
      6.89838     10.77787      2.03465         0.000891     -0.002584      0.000860
      9.00552      7.81950     15.35496         0.001536      0.001060     -0.000336
     11.22371      7.82700     12.18059        -0.000525     -0.002688      0.001013
      4.87901      7.80358      1.55428        -0.000782     -0.001491      0.002207
      4.56738      8.63616      4.93503         0.000074     -0.000250      0.004089
     12.30884      8.54074      8.75909         0.002657     -0.000960      0.001717
      4.85085      7.69522     10.57599         0.002241     -0.000270      0.001328
      7.10072      5.39829      2.43701         0.006147     -0.000299     -0.001276
      3.35536      5.42634     13.02693         0.003417      0.000527     -0.001304
      4.83719      5.30568      7.86845        -0.000745     -0.000544      0.002102
      2.63751      3.01267      6.40033         0.002236      0.000214      0.003004
     11.27220      2.16595     13.66868         0.001022     -0.003048     -0.005855
      6.97872      3.26475      5.37899        -0.001819     -0.000316     -0.000091
      7.22720      2.31585     15.37548        -0.004345      0.000254     -0.003306
      3.45073      2.31557     10.03903        -0.001959     -0.000203     -0.000811
      4.68512      2.14812      3.28893        -0.004979     -0.000142      0.000532
      3.92443     -0.03181     13.11244         0.004004     -0.001211     -0.000133
      9.79594     10.77505      7.34428        -0.002426      0.000631      0.002527
      7.61021      0.20242      2.83974        -0.000848     -0.000688     -0.001408
     12.35442      8.51352     -0.01365        -0.000476     -0.001086     -0.000673
      6.14351      8.56950     13.60571         0.000856      0.003164      0.001884
      9.34492      8.51861      3.26870         0.000394      0.001656     -0.000485
     11.54722      7.79512      5.60649         0.001093      0.001797      0.000978
      7.60878      7.66702      6.81389         0.001310     -0.002437      0.003317
      8.53101      8.49414     10.14379        -0.001392     -0.000663      0.001889
     12.26648      5.44240      2.83252        -0.003593      0.000139      0.001484
      8.62083      5.53843     12.83186        -0.006189      0.002067      0.003375
     10.11154      5.38422      7.82160         0.007312      0.000418     -0.002492
      7.50116      2.20266      8.57462        -0.000747     -0.001666     -0.003955
      6.02025      3.19553     12.01275        -0.000777     -0.000946     -0.005350
     10.17049      2.01881      4.98525         0.002313      0.002674      0.000153
      3.38345      3.13023      0.21865         0.001632      0.001462     -0.001284
     10.27121      2.99951     10.38772        -0.001247      0.003371     -0.000468
      9.66900      3.16069      1.75375        -0.006099     -0.002056     -0.004424
      3.55513      2.68245     12.96438        -0.001268      0.000567      0.000963
     13.78618      8.07525     12.93671        -0.000166      0.000411      0.000398
      4.95725      2.61223      7.68282        -0.002449      0.000506     -0.002336
     10.31243      2.65023      7.66949        -0.000903     -0.000798     -0.000569
      7.71305      0.06583      6.06388         0.004306      0.001689      0.004714
      9.58225      0.04828      0.21139        -0.006545     -0.002598     -0.002919
      5.90998     -0.02979     10.58073         0.002910      0.000572      0.000134
     12.49676      5.44774     10.02078         0.005867     -0.002687     -0.007043
      6.02576      5.34768     14.90130         0.006712      0.000353     -0.010007
      4.69731      5.34298      4.57317        -0.012427     -0.007079      0.010388
      7.35427     10.54510      5.28479         0.009205      0.009189     -0.001115
      4.89694      0.03207      0.72345        -0.000145     -0.001303     -0.000669
      6.29392     10.83090     11.04373         0.005599     -0.003048     -0.002122
      7.46013      5.38712      9.79223        -0.003282      0.003331      0.005099
     11.19006      5.37542     15.13077        -0.003284      0.008068     -0.003244
      9.44069      5.45597      4.63866        -0.005481     -0.005703      0.000200
      4.77732      8.15384      7.77761        -0.000956     -0.000382      0.001851
     12.59525      8.25349      2.93331        -0.000671     -0.000521     -0.000629
      8.64974      2.67829     12.78662        -0.002094      0.000450      0.000733
      1.92622      2.67212      2.81459         0.002881     -0.000226      0.002644
      7.28847      8.14222      1.91604         0.002189      0.002203     -0.000834
      7.21500      2.77219      2.69506         0.005344      0.000970      0.001182
      9.98848      8.11519      7.69802        -0.001768     -0.000369      0.001593
      8.68916      8.19264     12.77271        -0.002693      0.000728      0.000195
 -----------------------------------------------------------------------------------
    total drift:                                0.001393      0.002024     -0.000348
```

The levels, in eV, are:

```
on the mesh  k = 0.0000 0.0000 0.0000  highest filled 0.4759  lowest empty 4.3832
```

The gap is 4.3832 − 0.4759 = 3.9073 eV.

Step 7:

```
point 1
DAV:  15    -0.737338559347E+03    0.18616E-05   -0.17900E-05  2864   0.139E-02
   1 F= -.73733856E+03 E0= -.73733856E+03  d E =-.375717E-34
  in kB       0.86140     0.38089     0.99396     0.14470     0.13237    25.57670
  largest force 287.5 meV/Å
point 2
DAV:  18    -0.737554666065E+03   -0.50414E-06   -0.18241E-05  2488   0.107E-02
   1 F= -.73755467E+03 E0= -.73755467E+03  d E =-.183370E-37
  in kB      -0.26201    -0.15079    -0.17721    -0.05423     0.07226    19.28638
  largest force 64.6 meV/Å
point 3
DAV:  15    -0.737615096994E+03    0.22204E-05   -0.11986E-05  2496   0.131E-02
   1 F= -.73761510E+03 E0= -.73761510E+03  d E =-.128920E-34
  in kB      -0.46272    -0.19506    -0.09626     0.13199     0.09924    17.37513
  largest force 93.8 meV/Å
point 4
DAV:   5    -0.737674749557E+03   -0.56479E-06   -0.23065E-06  1536   0.728E-03
   1 F= -.73767475E+03 E0= -.73767475E+03  d E =-.457036E-19
  in kB      -0.35036    -0.24548     0.37546     0.22871     0.11861    15.12876
  largest force 230.8 meV/Å
point 5
DAV:  24    -0.737675035340E+03    0.16262E-05   -0.13364E-06  1536   0.595E-03
   1 F= -.73767504E+03 E0= -.73767504E+03  d E =-.917354E-16
  in kB      -0.23410    -0.13191     0.49450     0.22404     0.11395    15.12634
  largest force 231.1 meV/Å
point 6
DAV:  14    -0.737747036460E+03    0.17036E-05   -0.29446E-05  3008   0.111E-02
   1 F= -.73774704E+03 E0= -.73774704E+03  d E =-.106204E-20
  in kB      -0.14648    -0.43689    -0.03092     0.11488     0.11358    14.52626
  largest force 132.0 meV/Å
point 7
DAV:  17    -0.737814622051E+03    0.42672E-06   -0.44674E-06  1944   0.796E-03
   1 F= -.73781462E+03 E0= -.73781462E+03  d E =-.961699E-19
  in kB       0.15263    -0.42981    -0.22122     0.10919     0.11642    13.74750
  largest force 139.1 meV/Å
point 8
DAV:  11    -0.737883289057E+03   -0.10363E-06   -0.17249E-05  2960   0.121E-02
   1 F= -.73788329E+03 E0= -.73788329E+03  d E =-.562073E-16
  in kB       0.41300    -0.33728    -0.30186     0.09601     0.13955    13.01335
  largest force 138.8 meV/Å
point 9
DAV:  19    -0.737972815013E+03   -0.35244E-06   -0.23136E-05  2512   0.118E-02
   1 F= -.73797282E+03 E0= -.73797282E+03  d E =-.746432E-14
  in kB      -0.23980    -0.28504    -0.82775    -0.03071     0.09438    12.31150
  largest force 112.4 meV/Å
point 10
DAV:  17    -0.738073710921E+03    0.28192E-05   -0.27944E-05  2632   0.106E-02
   1 F= -.73807371E+03 E0= -.73807371E+03  d E =-.654796E-12
  in kB      -0.46453    -0.08902    -0.55949    -0.11516     0.09616    11.57620
  largest force 130.8 meV/Å
point 11
DAV:  17    -0.738165782520E+03    0.30195E-06   -0.51777E-06  1968   0.793E-03
   1 F= -.73816578E+03 E0= -.73816578E+03  d E =-.459674E-39
  in kB      -1.09249    -0.14274    -0.67758    -0.10410     0.09338    10.88328
  largest force 174.7 meV/Å
point 12
DAV:  18    -0.738247048096E+03    0.14657E-05   -0.54816E-06  1800   0.860E-03
   1 F= -.73824705E+03 E0= -.73824705E+03  d E =-.314187E-36
  in kB      -0.82719    -0.32956    -0.36328    -0.12236     0.00649    10.43136
  largest force 159.3 meV/Å
point 13
DAV:  21    -0.738337316536E+03   -0.38421E-06   -0.17201E-05  2696   0.119E-02
   1 F= -.73833732E+03 E0= -.73833732E+03  d E =-.105012E-31
  in kB      -0.32171    -0.38718    -0.44861    -0.09520    -0.08138     9.79092
  largest force 123.2 meV/Å
point 14
DAV:  18    -0.738414579845E+03   -0.15974E-05   -0.26853E-05  2936   0.105E-02
   1 F= -.73841458E+03 E0= -.73841458E+03  d E =-.139193E-27
  in kB       0.67885    -0.02555     0.69691    -0.10511    -0.03271     9.64103
  largest force 142.1 meV/Å
point 15
DAV:  15    -0.738414595800E+03    0.12317E-05   -0.40095E-06  1984   0.793E-03
   1 F= -.73841460E+03 E0= -.73841460E+03  d E =-.569842E-11
  in kB       0.66171    -0.06245     0.67067    -0.10900    -0.03555     9.64264
  largest force 141.8 meV/Å
point 16
DAV:  17    -0.738493323506E+03    0.26784E-05   -0.73533E-06  2056   0.873E-03
   1 F= -.73849332E+03 E0= -.73849332E+03  d E =-.902442E-11
  in kB      -0.24451    -0.36212    -0.14152    -0.07421    -0.03305     9.21280
  largest force 101.7 meV/Å
point 17
DAV:  17    -0.738563404121E+03   -0.21542E-05   -0.24131E-05  2272   0.115E-02
   1 F= -.73856340E+03 E0= -.73856340E+03  d E =-.619175E-11
  in kB      -0.46935    -0.33398    -0.47353    -0.05782    -0.05767     8.88908
  largest force 114.8 meV/Å
point 18
DAV:  14    -0.738629980481E+03    0.20235E-05   -0.27721E-05  2872   0.136E-02
   1 F= -.73862998E+03 E0= -.73862998E+03  d E =-.828970E-33
  in kB      -0.65463    -0.43993    -0.78670    -0.04173    -0.08444     8.70087
  largest force 122.1 meV/Å
point 19
DAV:   5    -0.738708473649E+03   -0.64974E-07   -0.21799E-06  1536   0.663E-03
   1 F= -.73870847E+03 E0= -.73870847E+03  d E =-.927792E-42
  in kB      -0.66084    -0.47484    -0.98445    -0.06258    -0.11364     8.59395
  largest force 111.7 meV/Å
point 20
DAV:  18    -0.738708473940E+03   -0.99164E-06   -0.50437E-06  1840   0.755E-03
   1 F= -.73870847E+03 E0= -.73870847E+03  d E =-.121988E-40
  in kB      -0.65582    -0.47018    -0.97946    -0.06265    -0.11447     8.59323
  largest force 111.6 meV/Å
point 21
DAV:   5    -0.738808087130E+03   -0.68056E-06   -0.20338E-06  1536   0.670E-03
   1 F= -.73880809E+03 E0= -.73880809E+03  d E =-.111122E-13
  in kB      -0.13011    -0.29023    -0.67042    -0.11078    -0.08266     8.71447
  largest force 145.1 meV/Å
```

The last point's cell, positions and forces are:

```
  volume of cell :     1796.16
      direct lattice vectors                 reciprocal lattice vectors
    10.550338092 -0.083776121  0.000765404     0.094423845 -0.045283949  0.003655273
     5.186923762 10.812325746 -0.039525332     0.000731602  0.092137317  0.000340225
    -0.632597003 -0.052899028 15.686041708    -0.000002764  0.000234375  0.063751625

 POSITION                                       TOTAL-FORCE (eV/Angst)
 -----------------------------------------------------------------------------------
     13.12259     10.63993     12.63146        -0.000113     -0.000708     -0.004225
      9.54763     -0.03497      7.97901        -0.002641     -0.004932     -0.009049
      7.44562     10.67538      2.33383         0.012381     -0.001091      0.014384
      8.46526      7.83906     15.51787        -0.003248      0.002825     -0.006726
     10.63871      7.72696     12.66456        -0.001154      0.004395      0.009102
      5.36968      7.78351      1.82971         0.010953      0.003631      0.005009
      4.38043      8.36741      5.16984        -0.007229     -0.022286      0.013001
     11.49785      8.30265      9.32956        -0.013826     -0.005133      0.013142
      4.01776      7.66943     10.64413        -0.004935     -0.005220     -0.007828
      7.81260      5.40618      2.37901         0.023286      0.019114     -0.006476
      2.70004      5.37579     13.33763         0.000080      0.000231      0.001479
      3.93525      5.22979      7.97533        -0.030012     -0.006639     -0.012164
      3.66858      2.47194      5.58457         0.034195     -0.010369     -0.005283
     10.68457      2.34995     13.67847        -0.004906      0.007781     -0.007103
      7.59109      3.47574      5.61897         0.061096     -0.071038     -0.110801
      6.96327      2.31264     15.45995         0.030956      0.003154      0.016045
      2.45653      2.26322     10.36946        -0.014346      0.011838      0.014077
      5.53517      2.45876      2.87511         0.002426      0.018297     -0.036200
      3.01924     -0.04818     13.41888        -0.008204     -0.000141     -0.004877
      9.16882     10.60242      7.75800        -0.036306     -0.002024      0.024537
      8.28408      0.23544      2.88245         0.012069      0.007377      0.031993
     13.01710      8.43264      0.03963         0.012260      0.007125      0.000316
      5.40377      8.41002     13.79916        -0.001909     -0.002723     -0.006446
     10.10407      8.46526      3.08766         0.023947      0.010564     -0.013854
     11.64991      8.03496      5.95589        -0.024827      0.019205      0.013379
      7.40823      7.43477      6.78260         0.009832     -0.006525     -0.019926
      7.82036      8.46238     10.47447         0.001962     -0.010231     -0.012318
     12.94889      5.41691      2.97173         0.016553      0.001371      0.018114
      7.85944      5.48991     12.98256        -0.004471     -0.001638     -0.010001
      9.97126      5.29488      7.88855        -0.028737      0.001372      0.007328
      6.53395      2.19667      8.74844        -0.017589      0.029824     -0.055578
      5.26624      3.03755     12.22364        -0.002636     -0.010106      0.011862
     10.82937      2.38707      5.40871         0.080923      0.042086      0.058952
      3.53987      2.94999      0.18702        -0.024738     -0.002400      0.000242
      9.47315      2.94599     10.33592        -0.020722     -0.017658     -0.012662
     10.45138      3.02288      1.79555         0.016253      0.003234      0.024012
      2.78146      2.63496     13.20101        -0.007015      0.001476      0.004902
     13.31175      7.99917     13.09441        -0.000472     -0.000427      0.000060
      3.98112      2.53866      8.18355        -0.035813     -0.001235     -0.012549
      9.16120      2.66277      7.61382         0.005796     -0.000513     -0.025788
      6.33994      0.52892      5.55935        -0.033737     -0.020997     -0.035550
     10.30771      0.01665      0.16453         0.010482      0.007697      0.007654
     10.29565     10.70593     10.92149        -0.001096      0.005453      0.006973
     11.78835      5.30017     10.47793        -0.036184     -0.004617      0.015847
      5.36037      5.28218     15.25543         0.000578     -0.011733      0.006759
      5.31634      5.36394      4.68740         0.026056     -0.016139      0.005543
      6.72064     10.42418      5.65658        -0.019223     -0.009333     -0.001478
      5.36808      0.01930      0.57342         0.009784      0.005091     -0.016754
      5.47467     10.69812     11.05621        -0.003815     -0.003964     -0.005767
      6.77239      5.49960      9.75400        -0.025265      0.001226      0.004648
     10.65917      5.39541     15.35726         0.001904     -0.000800      0.011513
     10.06819      5.42820      4.66141         0.015777      0.016216      0.001393
     13.92669      8.01363      7.84002        -0.026161     -0.002836      0.000871
     13.13483      8.22416      2.95495         0.015817      0.008460      0.000112
      8.01411      2.66674     12.76622        -0.002213     -0.000720      0.009108
      2.50317      2.65705      2.94977         0.012991      0.003882      0.019411
      7.83188      8.09574      1.98951         0.014578      0.001763      0.000338
      7.98081      2.77155      2.33860         0.006254      0.009462      0.046231
      9.62540      7.96571      7.71780        -0.022631      0.001872      0.019357
      7.97732      8.11213     12.97341        -0.003014     -0.001846      0.001711
 -----------------------------------------------------------------------------------
    total drift:                                0.007865      0.000425      0.000284
```

The levels, in eV, are:

```
on the mesh  k = 0.0000 0.0000 0.0000  highest filled 0.3428  lowest empty 4.1510
```

The gap is 4.1510 − 0.3428 = 3.8082 eV.

The table follows the longest of each kind of bond that the unstrained crystal has, which are the contacts within 1.2 times an atom's nearest distance and under 1 Å longer than the sum of the covalent radii, or else under 1.1 times that sum, counting only a cation's distances to anions. Together, the steps are:

| strain (%) | stress (GPa) | energy (meV/atom) | volume (Å³/atom) | space group | gap on the mesh (eV) | longest Ca–Cl (Å) | longest Cd–Cl (Å) | longest Rb–Cl (Å) | longest Sr–Cl (Å) |
| --- | --- | --- | --- | --- | --- | --- | --- | --- | --- |
| 0.00 | -0.003 | 0.00 | 29.911 | P1 | 4.702 | 2.772 | 2.699 | 3.893 | 2.860 |
| 5.34 | 0.277 | 1.52 | 29.867 | P1 | 4.677 | 2.763 | 2.684 | 4.394 | 2.854 |
| 10.67 | 0.577 | 5.73 | 29.739 | P1 | 4.560 | 2.755 | 2.684 | 4.651 | 2.881 |
| 15.96 | 0.947 | 13.23 | 29.538 | P1 | 4.389 | 2.779 | 2.720 | 4.883 | 2.912 |
| 21.17 | 1.342 | 24.43 | 29.295 | P1 | 4.204 | 2.821 | 2.786 | 5.120 | 2.952 |
| 26.35 | 1.429 | 38.37 | 29.171 | P1 | 4.046 | 2.952 | 3.767 | 5.649 | 3.341 |
| 31.47 | 1.664 | 53.42 | 28.936 | P1 | 3.907 | 3.134 | 4.094 | 5.965 | 3.278 |
| 37.63 | 0.871 | 49.27 | 29.936 | P1 | 3.808 | 5.456 | 4.701 | 7.340 | 4.220 |

At step 7 the atoms were still moving when the relaxation stopped, with a force of 145 meV/Å, so that row is no relaxed state. In the relaxed steps the other five stresses stay within 0.005 GPa of the unstrained cell's. The first step's rise in stress over its strain is 5.3 GPa, where the elastic tensor, calculated separately, gives 7.7 for a very small one. The work of a step is the mean of stress times volume at its two ends, times its logarithmic strain, summed over the components. Up to step 6 that comes to 52.7 meV per atom, against a rise in energy of 53.4.

The stress was at its highest in the last relaxed step, and the next step did not settle, so that stress, 1.66 GPa at a strain of 31.5%, is only a lower bound on this path's strength. By the last relaxed step a new bond has formed, Rb–Cl, from 4.25 Å at rest to 3.19, so the structure is rearranging and not only stretching. A contact that was no bond at rest counts as a new one once it comes from beyond 1.25 to within 1.15 times its atom's nearest distance at rest, or from beyond 1.5 to within 1.2, if it is then under 1 Å longer than the sum of the covalent radii.

### All the loads

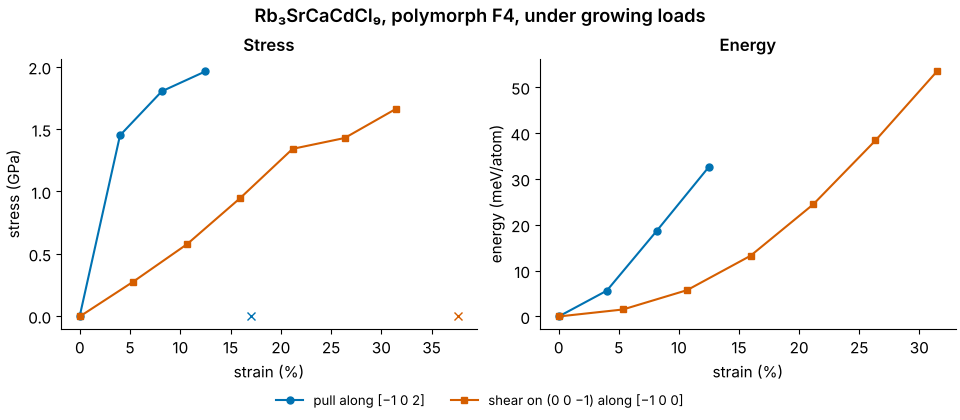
The stress (left) and the energy (right) of polymorph F4 along each load, with the other strains and the atoms relaxed at every step. A curve that ends without a peak gives only a lower bound on its strength. A cross at zero stress marks the strain of a further step, which isn't drawn since its atoms didn't settle.

In the pull along [−1 0 2], step 2 stopped short of the limits, with a force of 33 meV/Å. In the pull along [−1 0 2], the atoms were still moving when the last step stopped, with a force of 140 meV/Å. By then one Rb–Cl contact had come from 4.24 Å at rest to a bond's 3.27, so the structure may have been changing into another. In the shear on (0 0 −1) along [−1 0 0], the atoms were still moving when the last step stopped, with a force of 145 meV/Å. By then the volume had changed by +3.5% in that step and one Rb–Cl contact had come from 4.45 Å at rest to a bond's 3.14, so the structure may have been changing into another. These strengths are for a perfect crystal at 0 K, with its symmetry kept, and along these loads alone. The weakest direction may be another, and vibrations and flaws would lower them all. Their ranges come from the steps' size alone, and leave out the k-mesh and the functional's error.
